# Simulated properties of BaSrHgPbO4, polymorph F1 (part 1 of 2)

The nominal charges in BaSrHgPbO4 are Ba +2, Sr +2, Hg +2, Pb +2 and O -2. A structure search gave the polymorphs and their orderings their names. “The learned potential” is the interatomic potential of that search. PET-MAD and PET-OMat are open learned potentials, and are named wherever they're used. Our DFT code, like VASP, is a plane-wave DFT code. These logs supplement a report on the compound, whose other calculations supply the inputs that aren't derived here.

F1-1, one ordering of polymorph F1, as relaxed in r²SCAN+rVV10 with no U, in fractional coordinates:
Cm; a 13.810, b 3.810, c 6.268, α 90.0, β 111.0, γ 90.0
Ba 2a 0.362 0.000 0.051
Sr 2a 0.127 0.000 0.226
Hg 2a 0.127 0.500 0.713
Pb 2a 0.382 0.500 0.567
O 2a 0.052 0.500 0.378
O 2a 0.206 0.500 0.050
O 2a 0.455 0.500 0.929
O 2a 0.288 0.000 0.584
Ba has 6 O at 2.56–2.87 Å; Sr has 6 O at 2.43–2.63 Å; Hg has 2 O at 1.98–2.00 Å; Pb has 3 O at 2.13–2.33 Å.
By those neighbours, the Ba polyhedra share edges with one another and form chains; the Sr polyhedra share edges with one another and form chains; no two Hg share an anion; the Pb polyhedra share corners with one another and form chains. All the bonds between cations and anions together form a three-dimensional network.

A calculation below may use another cell or other axes, or relax the structure again.

## Elastic constants of BaSrHgPbO4, polymorph F1

The elastic tensor says how hard the crystal is to deform in each way, and so whether it is mechanically stable, how stiff a polycrystal or a film of it would be, and how fast sound travels in it. It is found here by straining the cell a little, relaxing the atoms and reading the stress.

The values are for this polymorph's structure F1-1.

### The set-up

The calculations are in VASP, with the projector augmented-wave method, plane waves up to 600 eV and r²SCAN+rVV10. The cell has 8 atoms, and its k-mesh is 5×3×3, centred on Γ. There is no spin polarisation or spin–orbit coupling. Every distorted cell keeps that mesh and the same Fourier grids, of which the finer is 60×90×108, so that the errors of the grids cancel between cells. VASP calculates one fixed geometry at a time, which is called a point, and a quasi-Newton optimiser outside it moves the atoms between points, with a first guess at the curvatures that it corrects as it goes. The first point of a run starts from rough orbitals in PBE.

These settings move the minimum a little, so the cell was relaxed again, from where an earlier relaxation had ended, and then the atoms alone. The points' volumes were 153.97, 157.05, 153.99, 153.99 and 153.99 Å³. The second is a deliberate change, which tests the stress against the energy. A soft crystal's stress depends strongly on where its atoms sit, so the limit on forces is 3 meV/Å, or 6 after eight points. VASP's input for the last of these points was:

```
ENCUT = 600
PREC = Normal
LASPH = True
GGA_COMPAT = False
LMAXMIX = 6
LREAL = False
ISIF = 2
ALGO = Normal
EDIFF = 4e-07
NELM = 100
NELMIN = 5
NBANDS = 49
ISMEAR = 0
SIGMA = 0.03
NGXF = 60
NGYF = 90
NGZF = 108
NGX = 24
NGY = 40
NGZ = 48
AMIX = 0.4
AMIX_MAG = 0.6
BMIX_MAG = 0.3
AMIN = 0.1
METAGGA = R2SCAN
LUSE_VDW = True
IVDW_NL = 2
BPARAM = 11.95
CPARAM = 0.0093
```

At the first point the electrons settled in these cycles, whose columns are the step, the energy in eV, its change, the change of the band energy, the number of evaluations, and the residuals of the orbitals and of the density:

```
DAV:   1    -0.190143768943E+03   -0.19014E+03   -0.21366E+00  3536   0.158E+01    0.157E+01
DAV:   2    -0.190070101997E+03    0.73667E-01   -0.31564E-01  3864   0.810E+00    0.895E+00
DAV:   3    -0.190064509500E+03    0.55925E-02   -0.99269E-02  3784   0.404E+00    0.501E-01
DAV:   4    -0.190064248260E+03    0.26124E-03   -0.13196E-02  3856   0.133E+00    0.515E-01
DAV:   5    -0.190064348743E+03   -0.10048E-03   -0.17176E-03  4048   0.370E-01    0.381E-01
DAV:   6    -0.190064452038E+03   -0.10330E-03   -0.71241E-04  4264   0.339E-01    0.939E-02
DAV:   7    -0.190064358928E+03    0.93111E-04   -0.23925E-04  3728   0.225E-01    0.815E-02
DAV:   8    -0.190064360686E+03   -0.17581E-05   -0.10980E-04  3920   0.714E-02    0.255E-02
DAV:   9    -0.190064360644E+03    0.41497E-07   -0.52384E-06  3520   0.272E-02    0.751E-03
DAV:  10    -0.190064360552E+03    0.92256E-07   -0.46739E-07  1880   0.907E-03
```

For each point the next listing has VASP's last cycle, its energy in eV and its stress, and then the largest force. The stress is in kbar, in the order xx, yy, zz, xy, yz, zx, and is positive in compression. Below, stresses are multiplied by −0.1, to be in GPa and positive in tension, and are put in the order xx, yy, zz, yz, xz, xy.

```
point 1
DAV:  10    -0.190064360552E+03    0.92256E-07   -0.46739E-07  1880   0.907E-03
   1 F= -.19006436E+03 E0= -.19006436E+03  d E =-.405247-141
  in kB      -1.01922    -0.83954    -1.03515    -0.00000     0.00000     0.09665
  largest force 3.9 meV/Å
point 2
DAV:  13    -0.190056085296E+03   -0.77236E-07   -0.12470E-07  1840   0.717E-03
   1 F= -.19005609E+03 E0= -.19005609E+03  d E =-.179573E-85
  in kB      -8.04988    -8.57518    -9.10808    -0.00000     0.00000     0.08956
  largest force 28.4 meV/Å
point 3
DAV:  12    -0.190064398527E+03    0.39467E-06   -0.43321E-07  1840   0.127E-02
   1 F= -.19006440E+03 E0= -.19006440E+03  d E =-.384335-127
  in kB      -1.27477    -1.19749    -1.29318     0.00000     0.00000    -0.00477
  largest force 3.4 meV/Å
point 4
DAV:   5    -0.190064398598E+03   -0.24484E-08   -0.45406E-08  1616   0.337E-03
   1 F= -.19006440E+03 E0= -.19006440E+03  d E =-.158536-126
  in kB      -1.23692    -1.16070    -1.25214     0.00000    -0.00000     0.00337
  largest force 2.2 meV/Å
point 5
DAV:   5    -0.190064398616E+03   -0.95697E-08   -0.17957E-08  1312   0.216E-03
   1 F= -.19006440E+03 E0= -.19006440E+03  d E =-.507437-126
  in kB      -1.25092    -1.17449    -1.26364     0.00000    -0.00000     0.00486
  largest force 1.6 meV/Å
```

The last point's cell, and its atoms' positions in Å and forces in eV/Å, follow. The atoms are in the order 4 O, 1 Sr, 1 Ba, 1 Hg and 1 Pb.

```
  volume of cell :      153.99
      direct lattice vectors                 reciprocal lattice vectors
    -0.000000000  3.811973585  0.000000000    -0.072422318  0.262331304 -0.027750028
     2.241974618 -0.000000000 -5.851129202     0.000085894  0.000000000 -0.170874269
    -6.902619666 -1.905986793 -0.003469769    -0.144844635  0.000000000 -0.055500056

 POSITION                                       TOTAL-FORCE (eV/Angst)
 -----------------------------------------------------------------------------------
      0.13527      1.90599     -2.21572        -0.000748      0.000000      0.000420
     -2.73785      1.90599     -0.29340         0.001187      0.000000      0.000429
     -4.19943      1.90599     -5.44000        -0.000072      0.000000      0.000289
     -2.67365     -0.00000     -3.42063         0.000080     -0.000000     -0.000267
     -1.24077     -0.00000     -1.32775         0.000737      0.000000      0.001112
     -4.88369     -0.00000     -0.30000        -0.000898     -0.000000     -0.000843
     -0.14775      1.90599     -4.17654         0.001201     -0.000000     -0.000692
     -4.00850      1.90599     -3.31886        -0.001486      0.000000     -0.000450
 -----------------------------------------------------------------------------------
    total drift:                                0.001563     -0.001229     -0.003385
```

This is the unstrained structure of polymorph F1. Reduced by its symmetry, with the conventional cell in Å and degrees and one atom of each site, it is:

```
Cm; a 13.805, b 3.812, c 6.266, α 90.0, β 110.9, γ 90.0
Ba 2a 0.638 0.000 0.949
Sr 2a 0.873 0.000 0.773
Hg 2a 0.873 0.500 0.286
Pb 2a 0.618 0.500 0.433
O 2a 0.948 0.500 0.621
O 2a 0.794 0.500 0.950
O 2a 0.545 0.500 0.071
O 2a 0.711 0.000 0.416
Ba has 6 O at 2.56–2.87 Å; Sr has 6 O at 2.44–2.64 Å; Hg has 2 O at 1.98–2.00 Å; Pb has 3 O at 2.13–2.33 Å.
```

Tensors and directions refer to the frame that has x along a and y along b. In it the conventional cell's vectors, in Å, are:

```
a = 13.8052 0.0000 0.0069
b = 0.0000 3.8120 0.0000
c = -2.2420 0.0000 5.8511
```

### The strained cells

Hooke's law in Voigt's notation is σ = C ε, where the indices 1 to 6 stand for xx, yy, zz, yz, xz and xy, and a shear is the engineering strain, twice the tensor's entry. The symmetry of this cell leaves 13 independent constants. Each strain gives six stresses, and 4 strains fix them all. Each is taken with both signs, and half the difference of the two stresses is used, which cancels the stress at rest and the term of second order. In each run the first point has the atoms carried along by the strain, and the later ones relax them at a fixed cell. The last geometry is calculated again, from its own orbitals, since the stress settles later than the energy. The forces' change between such repeats is their noise, and can take them a little over the limit.

Strain 1 is ε₁ = 1%.

```
point 1
DAV:  10    -0.190059730321E+03    0.14465E-06   -0.41359E-07  1872   0.932E-03
   1 F= -.19005973E+03 E0= -.19005973E+03  d E =-.220169-139
  in kB     -10.81958    -6.51595    -6.07653     0.00000     0.00000    -1.16327
  largest force 81.1 meV/Å
point 2
DAV:  10    -0.190060789547E+03   -0.13021E-06   -0.15651E-06  2832   0.115E-02
   1 F= -.19006079E+03 E0= -.19006079E+03  d E =-.563057-124
  in kB      -8.59524    -4.37456    -4.98841     0.00000     0.00000    -2.30401
  largest force 6.9 meV/Å
point 3
DAV:   6    -0.190060797602E+03    0.25964E-06   -0.34192E-06  3584   0.212E-02
   1 F= -.19006080E+03 E0= -.19006080E+03  d E =-.457181-118
  in kB      -8.59244    -4.41305    -5.10244     0.00000     0.00000    -2.25314
  largest force 2.2 meV/Å
point 4
DAV:   5    -0.190060797770E+03   -0.74488E-08   -0.45174E-08  1366   0.338E-03
   1 F= -.19006080E+03 E0= -.19006080E+03  d E =-.267674-115
  in kB      -8.60900    -4.42723    -5.12047     0.00000     0.00000    -2.25392
  largest force 1.9 meV/Å
```

The last point's cell, positions and forces are:

```
  volume of cell :      155.53
      direct lattice vectors                 reciprocal lattice vectors
     0.000000000  3.811973600 -0.000000000    -0.071705264  0.262331303 -0.027750027
     2.264394300  0.000000000 -5.851129200     0.000085044 -0.000000000 -0.170874269
    -6.971645900 -1.905986800 -0.003469800    -0.143410529  0.000000000 -0.055500054

 POSITION                                       TOTAL-FORCE (eV/Angst)
 -----------------------------------------------------------------------------------
      0.12265      1.90599     -2.20990        -0.001268      0.000000      0.001348
     -2.76573      1.90599     -0.28898        -0.000371     -0.000000      0.000273
     -4.22704      1.90599     -5.44889         0.001007     -0.000000     -0.000944
     -2.70106     -0.00000     -3.41903        -0.000138     -0.000000     -0.000290
     -1.25355      0.00000     -1.31889        -0.000084     -0.000000      0.000244
     -4.93406      0.00000     -0.30919         0.000580     -0.000000     -0.000142
     -0.15821      1.90599     -4.17089         0.001240      0.000000     -0.000343
     -4.03691      1.90599     -3.32713        -0.000965      0.000000     -0.000147
 -----------------------------------------------------------------------------------
    total drift:                               -0.000114      0.000308     -0.000291
```

Strain 1 reversed is ε₁ = −1%.

```
point 1
DAV:  10    -0.190059655233E+03    0.48265E-07   -0.44702E-07  1864   0.894E-03
   1 F= -.19005966E+03 E0= -.19005966E+03  d E =-.407315E-22
  in kB       8.59338     4.54540     3.80578     0.00000     0.00000     1.24753
  largest force 81.5 meV/Å
point 2
DAV:  10    -0.190060686344E+03   -0.27875E-06   -0.19993E-06  2944   0.125E-02
   1 F= -.19006069E+03 E0= -.19006069E+03  d E =-.315996E-16
  in kB       6.39319     2.47507     2.80464     0.00000     0.00000     2.45497
  largest force 6.4 meV/Å
point 3
DAV:   8    -0.190060707502E+03   -0.48853E-07   -0.60082E-07  2384   0.868E-03
   1 F= -.19006071E+03 E0= -.19006071E+03  d E =-.984704E-15
  in kB       6.46321     2.38389     2.99781     0.00000     0.00000     2.39810
  largest force 1.8 meV/Å
point 4
DAV:   8    -0.190060691936E+03   -0.29686E-08   -0.20012E-07  1736   0.616E-03
   1 F= -.19006069E+03 E0= -.19006069E+03  d E =-.994152E-14
  in kB       6.57482     2.43476     3.14873     0.00000     0.00000     2.32483
  largest force 4.6 meV/Å
point 5
DAV:  14    -0.190060703876E+03    0.28376E-09   -0.90681E-09  1264   0.139E-03
   1 F= -.19006070E+03 E0= -.19006070E+03  d E =-.128198E-12
  in kB       6.50595     2.41551     3.05461     0.00000     0.00000     2.35950
  largest force 1.5 meV/Å
point 6
DAV:  14    -0.190060708500E+03    0.13642E-08   -0.88974E-09  1250   0.150E-03
   1 F= -.19006071E+03 E0= -.19006071E+03  d E =-.489311E-12
  in kB       6.42328     2.38925     2.94383     0.00000     0.00000     2.42609
  largest force 1.4 meV/Å
point 7
DAV:  14    -0.190060708489E+03    0.91313E-09   -0.55059E-10  1210   0.277E-04
   1 F= -.19006071E+03 E0= -.19006071E+03  d E =-.100638E-11
  in kB       6.42849     2.39520     2.94910     0.00000     0.00000     2.42616
  largest force 1.6 meV/Å
```

The last point's cell, positions and forces are:

```
  volume of cell :      152.45
      direct lattice vectors                 reciprocal lattice vectors
     0.000000000  3.811973600 -0.000000000    -0.073153856  0.262331303 -0.027750028
     2.219554900  0.000000000 -5.851129200     0.000086762 -0.000000000 -0.170874269
    -6.833593500 -1.905986800 -0.003469800    -0.146307711  0.000000000 -0.055500056

 POSITION                                       TOTAL-FORCE (eV/Angst)
 -----------------------------------------------------------------------------------
      0.14749      1.90599     -2.22196        -0.001114     -0.000000      0.000619
     -2.70924      1.90599     -0.29840        -0.000260      0.000000      0.000612
     -4.17234      1.90599     -5.43013        -0.000073      0.000000      0.000008
     -2.64584     -0.00000     -3.42289         0.000142      0.000000     -0.000020
     -1.22758     -0.00000     -1.33662        -0.000089      0.000000     -0.000019
     -4.83436      0.00000     -0.29068         0.000105      0.000000     -0.000135
     -0.13774      1.90599     -4.18263         0.001364      0.000000     -0.000892
     -3.97919      1.90599     -3.30958        -0.000073      0.000000     -0.000173
 -----------------------------------------------------------------------------------
    total drift:                                0.000679      0.000200     -0.002481
```

Strain 2 is ε₂ = 1%.

```
point 1
DAV:  10    -0.190059089381E+03   -0.77853E-09   -0.50034E-07  1896   0.895E-03
   1 F= -.19005909E+03 E0= -.19005909E+03  d E =-.142203-123
  in kB      -6.60074   -12.28312    -5.40434     0.00000     0.00000     0.84549
  largest force 86.8 meV/Å
point 2
DAV:  10    -0.190060524599E+03   -0.80436E-07   -0.41271E-07  1888   0.882E-03
   1 F= -.19006052E+03 E0= -.19006052E+03  d E =-.152531-114
  in kB      -4.50448    -9.24811    -5.24368     0.00000     0.00000    -0.59500
  largest force 4.4 meV/Å
point 3
DAV:   8    -0.190060525661E+03   -0.38301E-07   -0.28028E-07  1824   0.656E-03
   1 F= -.19006053E+03 E0= -.19006053E+03  d E =-.241088-113
  in kB      -4.62196    -9.30260    -5.46255     0.00000     0.00000    -0.50848
  largest force 7.3 meV/Å
point 4
DAV:   6    -0.190060532914E+03    0.30740E-06   -0.30275E-06  3280   0.181E-02
   1 F= -.19006053E+03 E0= -.19006053E+03  d E =-.210881-112
  in kB      -4.58582    -9.29811    -5.41406     0.00000     0.00000    -0.48610
  largest force 3.9 meV/Å
point 5
DAV:  14    -0.190060185059E+03   -0.65120E-09   -0.28562E-08  1360   0.267E-03
   1 F= -.19006019E+03 E0= -.19006019E+03  d E =-.275043-109
  in kB      -4.36761    -9.52171    -4.98281     0.00000     0.00000    -0.42876
  largest force 43.4 meV/Å
point 6
DAV:  14    -0.190060531436E+03   -0.17280E-08   -0.33566E-08  1328   0.290E-03
   1 F= -.19006053E+03 E0= -.19006053E+03  d E =-.440048-110
  in kB      -4.54515    -9.31801    -5.33055     0.00000     0.00000    -0.50236
  largest force 3.6 meV/Å
point 7
DAV:  14    -0.190060533512E+03   -0.75852E-09   -0.50444E-09  1242   0.933E-04
   1 F= -.19006053E+03 E0= -.19006053E+03  d E =-.105640-109
  in kB      -4.54610    -9.30603    -5.33365     0.00000     0.00000    -0.51537
  largest force 3.1 meV/Å
point 8
DAV:  14    -0.190060525790E+03   -0.20191E-09   -0.10962E-08  1254   0.159E-03
   1 F= -.19006053E+03 E0= -.19006053E+03  d E =-.983077-110
  in kB      -4.57080    -9.26703    -5.38576     0.00000     0.00000    -0.54291
  largest force 8.4 meV/Å
point 9
DAV:  14    -0.190060535005E+03   -0.54824E-08   -0.17750E-08  1216   0.221E-03
   1 F= -.19006054E+03 E0= -.19006054E+03  d E =-.197256-109
  in kB      -4.55247    -9.29758    -5.34903     0.00000     0.00000    -0.52239
  largest force 3.0 meV/Å
point 10
DAV:  14    -0.190060534999E+03   -0.14752E-08   -0.35027E-10  1192   0.309E-04
   1 F= -.19006053E+03 E0= -.19006053E+03  d E =-.225268-109
  in kB      -4.54673    -9.29174    -5.34333     0.00000     0.00000    -0.52249
  largest force 0.5 meV/Å
```

The last point's cell, positions and forces are:

```
  volume of cell :      155.53
      direct lattice vectors                 reciprocal lattice vectors
    -0.000000014  3.850093300 -0.000000005    -0.072422318  0.259733965 -0.027750028
     2.241974600 -0.000000000 -5.851129200     0.000085895 -0.000000000 -0.170874269
    -6.902619693 -1.925046675 -0.003469797    -0.144844634 -0.000000001 -0.055500055

 POSITION                                       TOTAL-FORCE (eV/Angst)
 -----------------------------------------------------------------------------------
      0.12450      1.92505     -2.21213        -0.000096     -0.000000      0.000129
     -2.73357      1.92505     -0.29229        -0.000096     -0.000000      0.000046
     -4.18305      1.92505     -5.44764         0.000025      0.000000      0.000014
     -2.68638     -0.00000     -3.41474        -0.000135     -0.000000     -0.000016
     -1.23851     -0.00000     -1.32860        -0.000106     -0.000000     -0.000074
     -4.88302     -0.00000     -0.29897        -0.000081     -0.000000      0.000113
     -0.15057      1.92505     -4.17457         0.000454      0.000000     -0.000234
     -4.00576      1.92505     -3.32396         0.000034      0.000000      0.000021
 -----------------------------------------------------------------------------------
    total drift:                                0.001612      0.000154     -0.003336
```

Strain 2 reversed is ε₂ = −1%.

```
point 1
DAV:  10    -0.190058641175E+03    0.96379E-07   -0.48756E-07  1880   0.932E-03
   1 F= -.19005864E+03 E0= -.19005864E+03  d E =-.924473E-39
  in kB       4.49198    10.56824     3.00862     0.00000     0.00000    -0.98499
  largest force 94.2 meV/Å
point 2
DAV:   8    -0.190060190464E+03   -0.38929E-06   -0.30999E-06  3264   0.219E-02
   1 F= -.19006019E+03 E0= -.19006019E+03  d E =-.419358E-25
  in kB       2.23362     7.25477     2.90036     0.00000     0.00000     0.53159
  largest force 14.8 meV/Å
point 3
DAV:   8    -0.190060110986E+03   -0.33791E-06   -0.10832E-06  2542   0.124E-02
   1 F= -.19006011E+03 E0= -.19006011E+03  d E =-.364799E-20
  in kB       1.73208     6.72818     2.71614     0.00000     0.00000     0.84599
  largest force 7.8 meV/Å
point 4
DAV:   8    -0.190060186053E+03   -0.28085E-07   -0.49044E-07  2168   0.853E-03
   1 F= -.19006019E+03 E0= -.19006019E+03  d E =-.503012E-18
  in kB       2.07494     7.11413     2.90024     0.00000     0.00000     0.61504
  largest force 8.3 meV/Å
point 5
DAV:  14    -0.190060190844E+03   -0.15898E-08   -0.78148E-09  1274   0.133E-03
   1 F= -.19006019E+03 E0= -.19006019E+03  d E =-.126403E-14
  in kB       2.16197     7.16832     3.01711     0.00000     0.00000     0.57095
  largest force 3.8 meV/Å
point 6
DAV:  14    -0.190060194669E+03   -0.10859E-08   -0.62661E-09  1240   0.122E-03
   1 F= -.19006019E+03 E0= -.19006019E+03  d E =-.169554E-12
  in kB       2.23178     7.28967     2.99325     0.00000     0.00000     0.52478
  largest force 1.0 meV/Å
point 7
DAV:  14    -0.190060194664E+03    0.16717E-08   -0.42093E-10  1214   0.353E-04
   1 F= -.19006019E+03 E0= -.19006019E+03  d E =-.265688E-11
  in kB       2.23103     7.28933     2.99308     0.00000     0.00000     0.52483
  largest force 1.1 meV/Å
```

The last point's cell, positions and forces are:

```
  volume of cell :      152.45
      direct lattice vectors                 reciprocal lattice vectors
     0.000000014  3.773853900  0.000000005    -0.072422316  0.264981112 -0.027750027
     2.241974600 -0.000000000 -5.851129200     0.000085895  0.000000000 -0.170874269
    -6.902619707 -1.886926925 -0.003469803    -0.144844634  0.000000001 -0.055500055

 POSITION                                       TOTAL-FORCE (eV/Angst)
 -----------------------------------------------------------------------------------
      0.14622      1.88693     -2.21948        -0.000505      0.000000      0.000411
     -2.74178      1.88693     -0.29463         0.000475     -0.000000      0.000248
     -4.21684      1.88693     -5.43168         0.000784     -0.000000     -0.000098
     -2.66075      0.00000     -3.42694        -0.000219      0.000000      0.000040
     -1.24287      0.00000     -1.32727         0.000152     -0.000000      0.000468
     -4.88526      0.00000     -0.30084         0.000493     -0.000000     -0.000791
     -0.14427      1.88693     -4.17880        -0.000980      0.000000      0.000491
     -4.01081      1.88693     -3.31326        -0.000200      0.000000     -0.000769
 -----------------------------------------------------------------------------------
    total drift:                                0.000224      0.000197     -0.002846
```

Strain 3 is ε₃ = 1%, ε₄ = 1.5%.

```
point 1
DAV:  10    -0.190047836908E+03    0.11177E-06   -0.55910E-07  1928   0.918E-03
   1 F= -.19004784E+03 E0= -.19004784E+03  d E =-.682335-116
  in kB      -6.04196    -5.32393   -27.28154     0.82302    -5.34086    -2.47581
  largest force 279.0 meV/Å
point 2
DAV:  11    -0.190054772748E+03   -0.60603E-07   -0.56773E-07  2134   0.807E-03
   1 F= -.19005477E+03 E0= -.19005477E+03  d E =-.235007E-88
  in kB      -4.84853    -5.09255   -14.21536     0.02882    -4.47617    -2.11514
  largest force 10.6 meV/Å
point 3
DAV:   8    -0.190054834756E+03   -0.34592E-06   -0.14398E-06  2888   0.129E-02
   1 F= -.19005483E+03 E0= -.19005483E+03  d E =-.869379E-90
  in kB      -5.10615    -5.20601   -14.15669     0.01338    -4.48011    -1.96876
  largest force 3.3 meV/Å
point 4
DAV:   8    -0.190054823974E+03   -0.80150E-07   -0.14633E-07  1720   0.609E-03
   1 F= -.19005482E+03 E0= -.19005482E+03  d E =-.411409E-90
  in kB      -5.24511    -5.27522   -14.32927     0.01026    -4.48806    -1.89804
  largest force 3.5 meV/Å
point 5
DAV:  14    -0.190054832356E+03    0.65847E-09   -0.64855E-09  1272   0.140E-03
   1 F= -.19005483E+03 E0= -.19005483E+03  d E =-.106141E-89
  in kB      -5.16429    -5.22079   -14.27369     0.00794    -4.48622    -1.92902
  largest force 1.2 meV/Å
point 6
DAV:  14    -0.190054819406E+03   -0.21537E-08   -0.25293E-08  1312   0.261E-03
   1 F= -.19005482E+03 E0= -.19005482E+03  d E =-.120226E-88
  in kB      -4.92002    -5.09474   -14.04939     0.00185    -4.47893    -2.07895
  largest force 4.7 meV/Å
point 7
DAV:  14    -0.190054836161E+03   -0.32578E-08   -0.17291E-08  1308   0.222E-03
   1 F= -.19005484E+03 E0= -.19005484E+03  d E =-.186592E-89
  in kB      -5.10981    -5.19238   -14.22298     0.00575    -4.48395    -1.96450
  largest force 2.2 meV/Å
point 8
DAV:  14    -0.190054836148E+03   -0.25648E-09   -0.36867E-10  1212   0.270E-04
   1 F= -.19005484E+03 E0= -.19005484E+03  d E =-.195228E-89
  in kB      -5.10636    -5.18889   -14.21971     0.00581    -4.48395    -1.96465
  largest force 0.9 meV/Å
```

The last point's cell, positions and forces are:

```
  volume of cell :      155.52
      direct lattice vectors                 reciprocal lattice vectors
     0.000000000  3.811973600  0.028589800    -0.072422316  0.262551989 -0.029424919
     2.241974600 -0.043883500 -5.909640500     0.000085895  0.001268939 -0.169191867
    -6.902619700 -1.906012800 -0.017799400    -0.144844634  0.000412152 -0.054953610

 POSITION                                       TOTAL-FORCE (eV/Angst)
 -----------------------------------------------------------------------------------
      0.12420      1.90125     -2.22625        -0.000094     -0.000009      0.000056
     -2.73647      1.89845     -0.25627        -0.000019     -0.000043      0.000110
     -4.19427      1.86520     -5.48421         0.000389      0.000008     -0.000252
     -2.66475     -0.03097     -3.46286         0.000300      0.000038     -0.000108
     -1.24326     -0.01080     -1.33655        -0.000034      0.000013      0.000171
     -4.88368      0.00410     -0.30899         0.000177      0.000024     -0.000169
     -0.15653      1.87638     -4.19198        -0.000815     -0.000038      0.000337
     -4.00160      1.87263     -3.35924         0.000097      0.000007     -0.000144
 -----------------------------------------------------------------------------------
    total drift:                                0.002366     -0.000190      0.000507
```

Strain 3 reversed is ε₃ = −1%, ε₄ = −1.5%.

```
point 1
DAV:  10    -0.190046543172E+03   -0.48816E-07   -0.53175E-07  1912   0.873E-03
   1 F= -.19004654E+03 E0= -.19004654E+03  d E =-.151932E-20
  in kB       3.87468     3.10585    27.60405    -1.05530     5.46551     2.81672
  largest force 315.9 meV/Å
point 2
DAV:  11    -0.190053974011E+03   -0.14868E-07   -0.93561E-07  2370   0.125E-02
   1 F= -.19005397E+03 E0= -.19005397E+03  d E =-.481369E-21
  in kB       2.90852     3.10789    13.82779    -0.10410     4.66371     2.10131
  largest force 31.8 meV/Å
point 3
DAV:   7    -0.190054058135E+03   -0.48689E-07   -0.14146E-06  2900   0.122E-02
   1 F= -.19005406E+03 E0= -.19005406E+03  d E =-.855667E-21
  in kB       2.98258     3.19252    12.65765    -0.16126     4.83146     2.04049
  largest force 4.8 meV/Å
point 4
DAV:   6    -0.190054058614E+03   -0.13401E-06   -0.33972E-06  3392   0.166E-02
   1 F= -.19005406E+03 E0= -.19005406E+03  d E =-.205006E-20
  in kB       3.00924     3.20689    12.59039    -0.17373     4.85233     2.01655
  largest force 3.5 meV/Å
point 5
DAV:  14    -0.190054059533E+03   -0.12042E-08   -0.54529E-09  1262   0.106E-03
   1 F= -.19005406E+03 E0= -.19005406E+03  d E =-.145305E-19
  in kB       3.03975     3.22479    12.68750    -0.15684     4.82704     2.00300
  largest force 3.0 meV/Å
point 6
DAV:  14    -0.190054059538E+03    0.18190E-11   -0.29017E-10  1234   0.245E-04
   1 F= -.19005406E+03 E0= -.19005406E+03  d E =-.585355E-19
  in kB       3.03983     3.22465    12.68723    -0.15670     4.82708     2.00284
  largest force 3.0 meV/Å
```

The last point's cell, positions and forces are:

```
  volume of cell :      152.44
      direct lattice vectors                 reciprocal lattice vectors
     0.000000000  3.811973600 -0.028589800    -0.072422318  0.262135969 -0.026044451
     2.241974600  0.043883500 -5.792617900     0.000085895 -0.001294576 -0.172610080
    -6.902619700 -1.905960800  0.010859800    -0.144844634 -0.000420479 -0.056063847

 POSITION                                       TOTAL-FORCE (eV/Angst)
 -----------------------------------------------------------------------------------
      0.14599      1.90979     -2.20581         0.001268      0.000180     -0.000796
     -2.73796      1.91599     -0.33076         0.000618      0.001028      0.001304
     -4.20459      1.94711     -5.39607         0.000738     -0.000494     -0.000052
     -2.68475      0.02881     -3.37752        -0.000370      0.000984     -0.000634
     -1.23743      0.01036     -1.31977         0.000242      0.000086      0.000150
     -4.88358     -0.00266     -0.28938         0.000335     -0.000500      0.000135
     -0.13718      1.93757     -4.16177        -0.001737     -0.002414      0.000379
     -4.01686      1.93667     -3.27837        -0.001093      0.001130     -0.000486
 -----------------------------------------------------------------------------------
    total drift:                               -0.000505      0.000598     -0.002528
```

Strain 4 is ε₅ = 1.5%, ε₆ = 1.5%.

```
point 1
DAV:  10    -0.190055862659E+03    0.12117E-06   -0.47731E-07  1864   0.895E-03
   1 F= -.19005586E+03 E0= -.19005586E+03  d E =-.255402E-22
  in kB      -2.76057     0.50708    -5.00091    -6.38141     1.03723    -5.41986
  largest force 99.4 meV/Å
point 2
DAV:  10    -0.190059141954E+03   -0.37723E-06   -0.38055E-06  3304   0.159E-02
   1 F= -.19005914E+03 E0= -.19005914E+03  d E =-.579331E-16
  in kB      -4.47478    -1.60388    -4.25191    -3.98598     0.17871    -3.47649
  largest force 14.2 meV/Å
point 3
DAV:   7    -0.190059185564E+03   -0.37979E-07   -0.17978E-06  3064   0.142E-02
   1 F= -.19005919E+03 E0= -.19005919E+03  d E =-.126978E-14
  in kB      -4.47617    -1.70914    -3.98465    -3.78941     0.14452    -3.49999
  largest force 2.6 meV/Å
point 4
DAV:   6    -0.190059188404E+03    0.10386E-06   -0.14002E-06  2512   0.142E-02
   1 F= -.19005919E+03 E0= -.19005919E+03  d E =-.157789E-13
  in kB      -4.54787    -1.76489    -4.03337    -3.72890     0.13257    -3.47258
  largest force 2.4 meV/Å
point 5
DAV:  14    -0.190050804588E+03    0.74306E-08   -0.11919E-07  1760   0.509E-03
   1 F= -.19005080E+03 E0= -.19005080E+03  d E =-.103196E-10
  in kB      -6.85573    -3.20042    -5.38699    -0.76882    -0.31533    -2.00071
  largest force 135.2 meV/Å
point 6
DAV:  14    -0.190059186483E+03   -0.49675E-07   -0.11593E-07  1776   0.512E-03
   1 F= -.19005919E+03 E0= -.19005919E+03  d E =-.186987-140
  in kB      -4.57806    -1.77786    -4.05118    -3.67270     0.12155    -3.43682
  largest force 3.0 meV/Å
point 7
DAV:  14    -0.190059186499E+03   -0.41473E-09   -0.79186E-10  1264   0.386E-04
   1 F= -.19005919E+03 E0= -.19005919E+03  d E =-.150202-133
  in kB      -4.59071    -1.78935    -4.06265    -3.67207     0.12126    -3.43676
  largest force 3.4 meV/Å
```

The last point's cell, positions and forces are:

```
  volume of cell :      153.97
      direct lattice vectors                 reciprocal lattice vectors
     0.028589800  3.811973600 -0.000000000    -0.074190022  0.262887728 -0.027193602
     2.198091100  0.016814800 -5.834314400     0.001367605 -0.000010257 -0.170884526
    -6.916940600 -1.957756400 -0.055239400    -0.144444635  0.001083335 -0.054416719

 POSITION                                       TOTAL-FORCE (eV/Angst)
 -----------------------------------------------------------------------------------
      0.14962      1.89318     -2.22675         0.000131     -0.000096     -0.000749
     -2.72858      1.89156     -0.31629        -0.000798      0.001489     -0.000934
     -4.24311      1.89042     -5.46158         0.001398     -0.002352     -0.000297
     -2.69851     -0.03293     -3.43773        -0.000647      0.002898     -0.000106
     -1.24345     -0.00582     -1.34304         0.000151      0.000407      0.000305
     -4.88953     -0.04218     -0.33177        -0.000840      0.003293     -0.000070
     -0.16022      1.90344     -4.18603         0.000576     -0.003049      0.001181
     -4.02481      1.88410     -3.33788         0.000030     -0.002590      0.000671
 -----------------------------------------------------------------------------------
    total drift:                               -0.000130      0.001118     -0.000939
```

Strain 4 reversed is ε₅ = −1.5%, ε₆ = −1.5%.

```
point 1
DAV:  10    -0.190055743798E+03    0.48723E-07   -0.59014E-07  1960   0.899E-03
   1 F= -.19005574E+03 E0= -.19005574E+03  d E =-.101243E-14
  in kB       0.85401    -2.25435     2.93613     6.28235    -0.83949     5.53051
  largest force 93.2 meV/Å
point 2
DAV:  10    -0.190058999203E+03   -0.18298E-06   -0.30256E-06  3128   0.147E-02
   1 F= -.19005900E+03 E0= -.19005900E+03  d E =-.322371-134
  in kB       2.53378    -0.07173     2.00234     3.80003     0.00958     3.29492
  largest force 14.4 meV/Å
point 3
DAV:   7    -0.190059068101E+03   -0.10935E-06   -0.19592E-06  3064   0.145E-02
   1 F= -.19005907E+03 E0= -.19005907E+03  d E =-.169478-131
  in kB       2.45434    -0.24214     1.92136     3.78066    -0.07402     3.43136
  largest force 3.3 meV/Å
point 4
DAV:   7    -0.190059053710E+03   -0.99028E-07   -0.38015E-07  1918   0.808E-03
   1 F= -.19005905E+03 E0= -.19005905E+03  d E =-.389871-130
  in kB       2.36140    -0.38948     1.87371     3.80576    -0.08317     3.54138
  largest force 4.0 meV/Å
point 5
DAV:  14    -0.190059065351E+03   -0.42746E-09   -0.62541E-09  1276   0.109E-03
   1 F= -.19005907E+03 E0= -.19005907E+03  d E =-.178818-127
  in kB       2.40177    -0.32585     1.90644     3.78512    -0.05342     3.49605
  largest force 2.2 meV/Å
point 6
DAV:  14    -0.190059046643E+03   -0.70122E-08   -0.15372E-08  1308   0.210E-03
   1 F= -.19005905E+03 E0= -.19005905E+03  d E =-.235221-125
  in kB       2.55292    -0.07887     1.97244     3.73598    -0.00654     3.31879
  largest force 6.3 meV/Å
point 7
DAV:  14    -0.190059069350E+03    0.30323E-08   -0.15146E-08  1278   0.198E-03
   1 F= -.19005907E+03 E0= -.19005907E+03  d E =-.228791-125
  in kB       2.44166    -0.25960     1.92279     3.77112    -0.04255     3.45337
  largest force 1.1 meV/Å
point 8
DAV:  14    -0.190059069355E+03    0.39654E-09   -0.48672E-10  1204   0.281E-04
   1 F= -.19005907E+03 E0= -.19005907E+03  d E =-.501652-125
  in kB       2.44121    -0.25981     1.92209     3.77116    -0.04226     3.45302
  largest force 0.4 meV/Å
```

The last point's cell, positions and forces are:

```
  volume of cell :      153.97
      direct lattice vectors                 reciprocal lattice vectors
    -0.028589800  3.811973600  0.000000000    -0.070670909  0.261801271 -0.028280060
     2.285858100 -0.016814800 -5.867944000    -0.001195796 -0.000008968 -0.170883237
    -6.888298800 -1.854217200  0.048299800    -0.145277227 -0.001089579 -0.056589634

 POSITION                                       TOTAL-FORCE (eV/Angst)
 -----------------------------------------------------------------------------------
      0.11938      1.91985     -2.20472        -0.000104      0.000126      0.000067
     -2.74526      1.92079     -0.27025         0.000107     -0.000129      0.000047
     -4.15549      1.92137     -5.41806         0.000246      0.000013     -0.000215
     -2.64888      0.03111     -3.40421        -0.000199      0.000118      0.000014
     -1.23835      0.00637     -1.31216        -0.000143      0.000083      0.000024
     -4.87872      0.04111     -0.26858         0.000135      0.000013     -0.000127
     -0.13506      1.91024     -4.16695         0.000052     -0.000310      0.000302
     -3.99176      1.92726     -3.29979        -0.000094      0.000087     -0.000113
 -----------------------------------------------------------------------------------
    total drift:                                0.000670      0.000067     -0.001774
```

### From the stresses to their changes

With a finite basis, VASP's normal stresses carry an offset, which its energies don't, and which falls as one over the volume. It can be read from any strain that changes the volume, provided that both its cells settled and stayed in the same state. Between the two signs, Simpson's rule gives the work per volume as (σ₊ + 4σ₀ + σ₋)·ε/3, and the excess of that over the rise in energy per volume, divided by the change in relative volume, is the offset.

| strain | work (MPa) | rise in energy (MPa) | change in relative volume | offset (GPa) |
| --- | --- | --- | --- | --- |
| 1 | 2.39 | -0.09 | 0.020 | 0.124 |
| 2 | 2.23 | -0.35 | 0.020 | 0.129 |
| 3 | 2.02 | -0.81 | 0.020 | 0.142 |

Their median, 0.129 GPa, times the unstrained volume over the cell's own, is taken off every normal stress from here on. The values span 0.017 GPa. That leaves the unstrained cell with a stress of -0.004 -0.012 -0.003 0.000 0.000 0.000 GPa.

Strain 1. Less the offset, the relaxed stress is 0.733 0.315 0.384 0.000 0.225 0.000 GPa, and the opposite strain's -0.774 -0.370 -0.426 0.000 -0.243 0.000. Half their difference is 0.753 0.342 0.405 0.000 0.234 0.000 GPa. From the first points, with the atoms clamped, it is 0.972 0.554 0.495 0.000 0.121 0.000 GPa. The atoms relaxed away from where the strain put them. Taking half the difference between the two signs, the root mean square and the largest shift of each element are, in mÅ: O 11.8 and 17.4; Sr 8.9 and 8.9; Ba 9.3 and 9.3; Hg 10.5 and 10.5; Pb 14.2 and 14.2.

Strain 2. Less the offset, the relaxed stress is 0.327 0.801 0.406 0.000 0.052 0.000 GPa, and the opposite strain's -0.354 -0.860 -0.430 0.000 -0.052 0.000. Half their difference is 0.340 0.830 0.418 0.000 0.052 0.000 GPa. From the first points, with the atoms clamped, it is 0.556 1.144 0.422 0.000 -0.092 0.000 GPa. The atoms relaxed away from where the strain put them. Taking half the difference between the two signs, the root mean square and the largest shift of each element are, in mÅ: O 13.2 and 18.7; Sr 2.3 and 2.3; Ba 1.5 and 1.5; Hg 3.8 and 3.8; Pb 5.9 and 5.9.

Strain 3. Less the offset, the relaxed stress is 0.383 0.391 1.294 0.448 0.196 -0.001 GPa, and the opposite strain's -0.435 -0.453 -1.399 -0.483 -0.200 0.016. Half their difference is 0.409 0.422 1.347 0.466 0.198 -0.008 GPa. From the first points, with the atoms clamped, it is 0.497 0.423 2.746 0.540 0.265 -0.094 GPa. The atoms relaxed away from where the strain put them. Taking half the difference between the two signs, the root mean square and the largest shift of each element are, in mÅ: O 17.5 and 26.7; Sr 5.7 and 5.7; Ba 8.8 and 8.8; Hg 15.7 and 15.7; Pb 23.9 and 23.9.

Strain 4. Less the offset, the relaxed stress is 0.330 0.050 0.277 -0.012 0.344 0.367 GPa, and the opposite strain's -0.374 -0.103 -0.322 0.004 -0.345 -0.377. Half their difference is 0.352 0.076 0.299 -0.008 0.344 0.372 GPa. From the first points, with the atoms clamped, it is 0.181 -0.138 0.397 -0.094 0.548 0.633 GPa. The atoms relaxed away from where the strain put them. Taking half the difference between the two signs, the root mean square and the largest shift of each element are, in mÅ: O 19.5 and 25.6; Sr 10.1 and 10.1; Ba 7.8 and 7.8; Hg 9.8 and 9.8; Pb 15.1 and 15.1.

### Checks

The energies give a second estimate of each strain's stiffness, ε·Cε/|ε|², which owes nothing to the stresses. It can be much noisier, since the number of plane waves changes in steps with the cell, and so is only a check against gross errors. The sag is the work done on a cell, by the trapezoid rule, less its rise in energy, as a mean over the two signs. It is near zero if the response is linear, and large if the atoms or electrons fell into another state.

| strain | stiffness from the stresses (GPa) | from the energies (GPa) | mean sag (meV/atom) | largest shift of an atom (mÅ) | largest stress that the fit misses (GPa) |
| --- | --- | --- | --- | --- | --- |
| 1 | 75.3 | 75.9 | -0.003 | 17.9 | 0.002 |
| 2 | 83.0 | 83.9 | -0.005 | 19.3 | 0.002 |
| 3 | 62.9 | 63.7 | -0.015 | 27.1 | 0.002 |
| 4 | 23.9 | 24.4 | -0.013 | 26.4 | 0.001 |

To test the k-mesh, strain 1's relaxed cells were calculated again on a 7×5×4 mesh, without relaxing further. Less the offset, the stress came out, in GPa, as:

```
strain 1          0.7306 0.3122 0.3813 0.0000 0.2261 0.0000
strain 1 reversed -0.7746 -0.3718 -0.4277 0.0000 -0.2422 0.0000
```

Divided by the strain's smallest component, 1%, the change in half their difference moves a constant by at most 0.05 GPa.

To test the strain's size, strain 4 was repeated at half of it.

For ε₅ = 0.75%, ε₆ = 0.75%, the points were:

```
point 1
DAV:  10    -0.190062246507E+03    0.84943E-07   -0.44406E-07  1848   0.920E-03
   1 F= -.19006225E+03 E0= -.19006225E+03  d E =-.291177E-21
  in kB      -2.10931    -0.44510    -3.19321    -3.17315     0.49608    -2.71474
  largest force 48.6 meV/Å
point 2
DAV:  10    -0.190063061254E+03    0.28938E-07   -0.89608E-07  2208   0.105E-02
   1 F= -.19006306E+03 E0= -.19006306E+03  d E =-.906433E-13
  in kB      -2.95728    -1.50074    -2.79607    -1.96416     0.06467    -1.71767
  largest force 6.7 meV/Å
point 3
DAV:   6    -0.190063068253E+03    0.55752E-08   -0.23703E-06  3000   0.165E-02
   1 F= -.19006307E+03 E0= -.19006307E+03  d E =-.216545E-11
  in kB      -2.91293    -1.50467    -2.63449    -1.86604     0.06081    -1.73433
  largest force 1.6 meV/Å
point 4
DAV:   5    -0.190063068271E+03   -0.53715E-08   -0.56226E-08  1360   0.359E-03
   1 F= -.19006307E+03 E0= -.19006307E+03  d E =-.477776-142
  in kB      -2.92508    -1.51379    -2.64653    -1.86932     0.06011    -1.73203
  largest force 1.3 meV/Å
```

For ε₅ = −0.75%, ε₆ = −0.75%, the points were:

```
point 1
DAV:  10    -0.190062110054E+03    0.11775E-06   -0.43179E-07  1848   0.919E-03
   1 F= -.19006211E+03 E0= -.19006211E+03  d E =-.300009E-14
  in kB      -0.28915    -1.80298     0.78064     3.15740    -0.43821     2.75712
  largest force 47.8 meV/Å
point 2
DAV:  10    -0.190062931044E+03   -0.36543E-07   -0.77343E-07  2232   0.106E-02
   1 F= -.19006293E+03 E0= -.19006293E+03  d E =-.711235E-11
  in kB       0.62489    -0.65954     0.39267     1.93313    -0.01935     1.65787
  largest force 6.6 meV/Å
point 3
DAV:   6    -0.190062944744E+03   -0.14487E-06   -0.21372E-06  3192   0.120E-02
   1 F= -.19006294E+03 E0= -.19006294E+03  d E =-.251269-139
  in kB       0.61579    -0.68691     0.31667     1.85542    -0.02848     1.67037
  largest force 2.4 meV/Å
point 4
DAV:   6    -0.190062942843E+03   -0.17719E-06   -0.16842E-06  2808   0.114E-02
   1 F= -.19006294E+03 E0= -.19006294E+03  d E =-.389665-136
  in kB       0.55439    -0.77427     0.28850     1.86554    -0.04160     1.74768
  largest force 2.5 meV/Å
point 5
DAV:  14    -0.190062942925E+03   -0.95697E-08   -0.27808E-09  1300   0.831E-04
   1 F= -.19006294E+03 E0= -.19006294E+03  d E =-.122815-130
  in kB       0.55601    -0.77126     0.29468     1.86614    -0.03710     1.74391
  largest force 3.0 meV/Å
```

Less the offset, the relaxed stress is 0.163 0.022 0.135 -0.006 0.173 0.187 GPa, and the opposite strain's -0.185 -0.052 -0.159 0.004 -0.174 -0.187. Half their difference is 0.174 0.037 0.147 -0.005 0.174 0.187 GPa. Doubled, that is 0.348 0.074 0.294 -0.010 0.348 0.374 GPa, against the whole strain's 0.352 0.076 0.299 -0.008 0.344 0.372. The difference has a part of 0.0036 GPa that is common to the three normal stresses, and at most 0.0031 GPa besides. The first is read as noise in the pressure, which any strain would have, and over a normal strain of 1% it is 0.36 GPa in a constant. The second holds noise as well as any curvature, and over the whole strain's smallest component, 1.5%, it is 0.21 GPa.

### The tensor

A least-squares fit of a tensor with the crystal's symmetry to all these stresses has 7 to spare. It leaves at most 0.19 GPa unexplained in a constant, and a standard deviation of 0.17 GPa. With the atoms relaxed it is, in GPa:

```
    75.3     34.1     40.7      0.0     23.4      0.0
    34.1     83.0     42.0      0.0      5.1      0.0
    40.7     42.0    134.7      0.0     19.9      0.0
     0.0      0.0      0.0     31.0      0.0     -0.5
    23.4      5.1     19.9      0.0     23.0      0.0
     0.0      0.0      0.0     -0.5      0.0     24.8
```

With the atoms clamped it is:

```
    97.2     55.5     49.6      0.0     12.1      0.0
    55.5    114.4     42.2      0.0     -9.2      0.0
    49.6     42.2    274.6      0.0     26.5      0.0
     0.0      0.0      0.0     36.0      0.0     -6.3
    12.1     -9.2     26.5      0.0     36.5      0.0
     0.0      0.0      0.0     -6.3      0.0     42.2
```

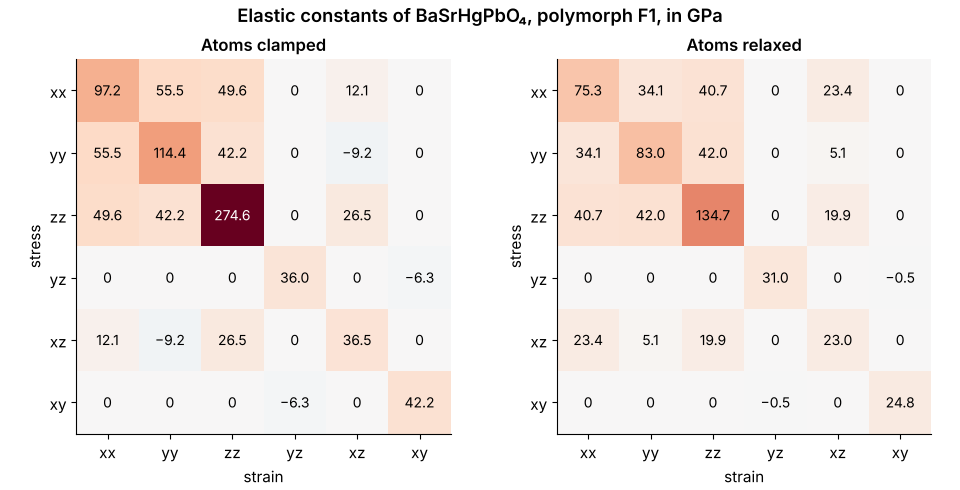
The elastic constants of polymorph F1 in GPa, with the atoms carried along by the strain (left) and after they relax (right). The atoms' own relaxation lowers the six diagonal constants by 14 to 51%.

The error bar of a constant is taken as the root of the summed squares of the fit's scatter, the change with the mesh and the change with the size of the strain, which is √(0.17² + 0.05² + 0.21²) = 0.27 GPa. A constant with an index of 1, 2 or 3 also has the noise in the pressure, which makes √(0.27² + 0.36²) = 0.45 GPa. It covers those alone, as far as the runs here test them. It leaves out the cutoff, the Fourier grids, the limit on forces, the stress left in the unstrained cell, the functional's error and the effect of temperature.

A crystal is mechanically stable if every strain costs energy, which needs all six eigenvalues to be positive in Kelvin's form, where each shear's row and column is multiplied by √2. They are 20.5, 49.5, 59.2, 62.2, 65.0 and 194.2 GPa. It is mechanically stable, since the tensor's least eigenvalue is 20.5 GPa, for a strain in the proportions ε₁ = −0.53, ε₂ = 0.26, ε₃ = −0.08, ε₅ = 1. This tests uniform strains only. The atoms relax within each strained cell's own size and symmetry, so an unstable vibration need not show.

### A polycrystal's moduli

The compliance is the tensor's inverse. In 1/TPa it is:

```
   24.56    -7.86    -1.74     0.00   -21.78     0.00
   -7.86    16.83    -4.02     0.00     7.74     0.00
   -1.74    -4.02    10.11     0.00    -6.09     0.00
    0.00     0.00     0.00    32.23     0.00     0.71
  -21.78     7.74    -6.09     0.00    69.30     0.00
    0.00     0.00     0.00     0.71     0.00    40.32
```

Voigt's bound gives every grain the same strain. With A = C₁₁ + C₂₂ + C₃₃ = 293.0, B = C₁₂ + C₁₃ + C₂₃ = 116.8 and D = C₄₄ + C₅₅ + C₆₆ = 78.8 GPa, the bulk modulus is (A + 2B)/9 = 58.5 GPa and the shear modulus (A − B + 3D)/15 = 27.5 GPa. Reuss's bound gives every grain the same stress. The same sums of the compliance are A′ = 51.49, B′ = -13.62 and D′ = 141.86 per TPa, so the bulk modulus is 1/(A′ + 2B′) = 41.3 GPa and the shear modulus 15/(4A′ − 4B′ + 3D′) = 21.9 GPa.

Hill's means of the two bounds are K = 49.9 GPa and G = 24.7 GPa. Young's modulus is then 9KG/(3K + G) = 63.6 GPa, and Poisson's ratio (3K − 2G)/(6K + 2G) = 0.288. The universal index of anisotropy comes from the ratios of the bounds, as 5 × 27.510/21.865 + 58.514/41.253 − 6 = 1.71, where an isotropic solid has 0. The bounds are so far apart that the means are only a rough guide.

Pugh's ratio K/G is 2.02. The larger it is, the more easily the crystal shears for its resistance to compression.

### How it depends on direction

Written with four indices, C_ijkl is the entry of Voigt's matrix, and S_ijkl is that of the compliance above, halved for each of its two pairs of indices that is a shear. Along a unit vector n, Young's modulus is 1/(S_ijkl n_i n_j n_k n_l), and the linear compressibility, by which a pressure shortens that direction, is S_ijkk n_i n_j. The shear modulus and Poisson's ratio also depend on a second direction at right angles, so the table has their ranges. The squares of the three sound speeds are the eigenvalues of C_ijkl n_j n_l over the density. The directions are those of the conventional cell.

| direction | Young's modulus (GPa) | linear compressibility (1/TPa) | shear modulus (GPa) | Poisson's ratio | sound speeds (km/s) |
| --- | --- | --- | --- | --- | --- |
| [1 0 0] | 40.8 | 14.94 | 14.4 to 24.8 | 0.07 to 0.32 | 1.37, 1.82, 3.35 |
| [0 1 0] | 59.4 | 4.95 | 24.8 to 31.1 | 0.10 to 0.61 | 1.82, 2.03, 3.32 |
| [0 0 1] | 48.0 | 12.43 | 14.1 to 30.5 | 0.06 to 0.34 | 1.37, 2.02, 3.77 |
| [1 1 0] | 43.7 | 14.23 | 13.5 to 26.8 | 0.03 to 0.35 | 1.35, 1.88, 3.34 |
| [1 0 1] | 85.5 | 4.67 | 15.6 to 25.5 | 0.26 to 0.34 | 1.75, 1.85, 4.03 |
| [1 0 −1] | 25.7 | 20.18 | 24.4 to 25.7 | 0.23 to 0.25 | 1.75, 1.86, 2.69 |
| [0 1 1] | 62.5 | 10.41 | 12.7 to 31.8 | -0.03 to 0.38 | 1.37, 2.06, 3.69 |
| [1 1 1] | 81.3 | 4.69 | 15.9 to 26.9 | 0.28 to 0.34 | 1.75, 1.90, 3.97 |
| [1 1 −1] | 27.6 | 19.46 | 19.3 to 29.1 | 0.18 to 0.28 | 1.58, 1.96, 2.76 |

Over all directions, given as Cartesian unit vectors, Young's modulus runs from 23.6 GPa along (0.84, 0.00, -0.54) to 108.7 GPa along (0.16, 0.00, 0.99), and the linear compressibility runs from -1.73 per TPa along (0.52, 0.00, 0.86) to 21.02 per TPa along (0.86, 0.00, -0.52). The shear modulus runs from 12.5 to 32.7 GPa, and Poisson's ratio from -0.03 to 1.01. It lengthens along one direction under pressure.

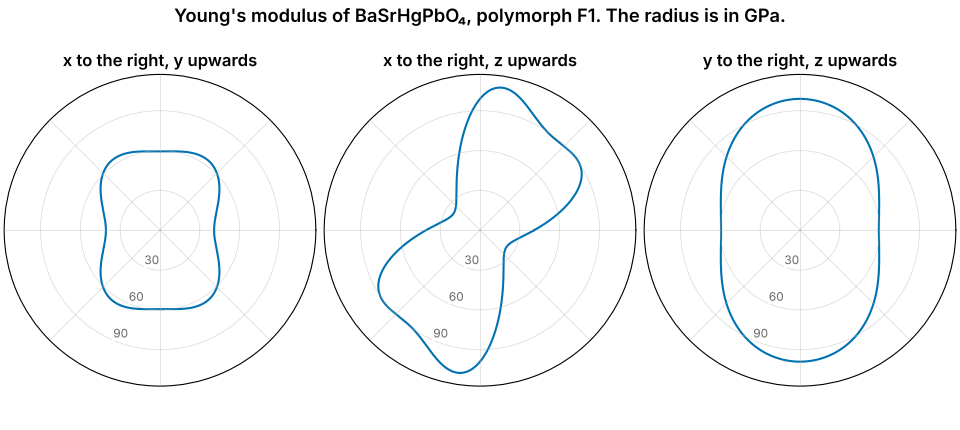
Young's modulus of polymorph F1 along each direction in the three Cartesian planes. An isotropic solid would give three equal circles. Over all directions, in these planes or not, it runs from 23.6 to 108.7 GPa.

### Sound and the Debye temperature

With the standard atomic masses, the cell's 696.74 u in 153.99 Å³ make a density ρ of 7.513 g/cm³. In a polycrystal the longitudinal speed is √((K + 4G/3)/ρ) = 3.320 km/s and the transverse √(G/ρ) = 1.813 km/s. With these as v_l and v_t, Debye's mean speed is v = [(2/v_t³ + 1/v_l³)/3]^(−1/3) = 2.022 km/s. Averaging the single crystal's own 1/v³ over directions gives 1.971 km/s instead. With 8 atoms in the cell, Debye's wave number is k_D = (6π² N/V)^(1/3) = 1.4544 per Å, and the Debye temperature is ħ k_D v/k_B = 225 K. It governs the lattice's heat capacity at low temperatures, and ignores the optical branches.

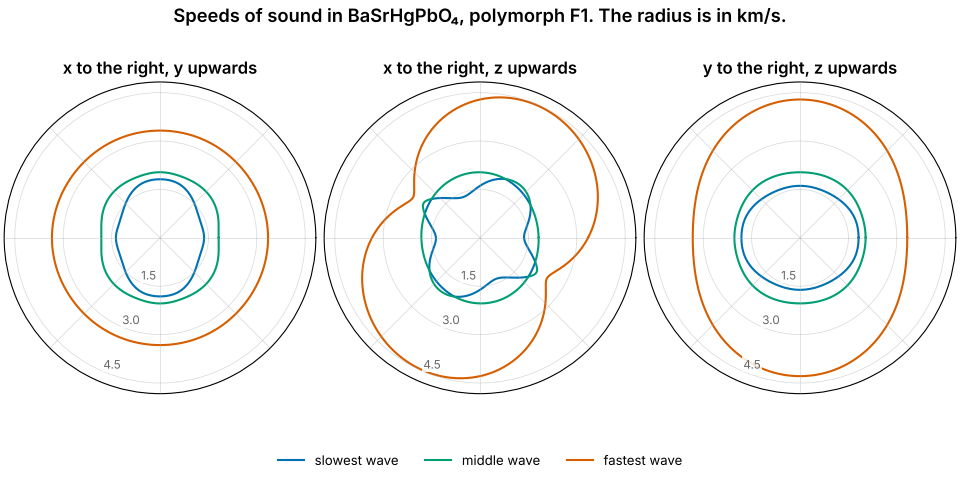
The phase speeds of the three sound waves of polymorph F1 along each direction in the three Cartesian planes. In these planes the slowest falls to 1.35 km/s, and the fastest reaches 4.47 km/s.

For error bars, the working above was repeated on 1,000 tensors. In each, every independent constant was shifted by a Gaussian draw with a standard deviation of 0.27 GPa. The noise in the pressure, 0.36 GPa, was drawn once for all the constants whose indices are both at most 3, and separately for each that has one such index. Half the range that holds the middle 68% of the results gives K = 49.9 ± 0.5 GPa, G = 24.7 ± 0.2 GPa, a Young's modulus of 63.6 ± 0.4 GPa, a Poisson's ratio of 0.288 ± 0.002, a longitudinal speed of 3.32 ± 0.01 km/s, a transverse speed of 1.81 ± 0.01 km/s and a Debye temperature of 225 ± 1 K. These leave out the uncertainty of Hill's mean itself, which the bounds put within ±8.6 GPa for K and ±2.8 GPa for G.

### Films

A film that is held to a substrate has an equal strain e in its plane and no stress on its faces. Its energy per volume is M e², where M is the plane's biaxial modulus, and its strain along the normal is proportional to e. The tensor gives these for the low-index planes:

| plane | biaxial modulus (GPa) | normal strain over e | energy at a misfit of 2% (meV/atom) |
| --- | --- | --- | --- |
| (1 0 0) | 86.3 | -0.55 | 4.1 |
| (0 1 0) | 110.8 | -0.92 | 5.3 |
| (0 0 1) | 81.3 | -0.49 | 3.9 |
| (1 1 0) | 105.6 | -0.91 | 5.1 |
| (1 0 1) | 67.8 | -0.60 | 3.3 |
| (1 0 −1) | 100.6 | -1.04 | 4.8 |
| (0 1 1) | 95.0 | -0.78 | 4.6 |
| (1 1 1) | 82.3 | -0.80 | 4.0 |
| (1 1 −1) | 112.7 | -0.77 | 5.4 |

### How far to trust it

These are the constants of a perfect crystal at 0 K without vibrations. Warming usually softens a crystal, and pores soften a polycrystal much more. No error bar here covers the functional's own error. The cell has no centre of inversion, so a strain may polarise it. These constants are at zero electric field, and the sound speeds leave out the stiffening that such a polarisation would bring.

## Ideal strength of BaSrHgPbO4, polymorph F1

The ideal strength is the highest stress that a perfect crystal bears before it gives way. A real one fails at its flaws far sooner, but the ideal strength sets the limit, and shows which bonds go first and whether shear or tension is the easier way to fail.

The values are for this polymorph's structure F1-1.

The settings and the unstrained structure are those of the elastic constants: VASP with plane waves up to 600 eV and r²SCAN+rVV10, in a cell of 8 atoms with a 5×3×3 k-mesh. There is no spin polarisation or spin–orbit coupling. A load is applied in steps, each to the last one's relaxed cell. One strain is imposed, and the other five and the atoms relax until those stresses match the unstrained cell's, to forces under 10 meV/Å, or 20 after eight points. A relaxation starts from a guess in the open learned potential PET-OMat, where that stays near the start. That guess could break a bond too soon, so where the stress falls by over 3% straight after its highest, the step is done again without it. A load ends once its stress has fallen by about 2% from its highest, or after twelve steps, or at a step that doesn't settle. So only the first peak is found, which may be a slip or a change of structure rather than a fracture. The first pull is across the most widely spaced planes. The shear slides the most widely spaced planes along their shortest repeat, in one sense only. The cell keeps whatever symmetry the load leaves it, so a weaker way of failing that breaks that symmetry, or needs a larger cell, would be missed. The numbers of k-points and of points in the Fourier grids stay as they were, so along a stretch the k-mesh gets finer and the grids coarser.

For each point the listings have VASP's last cycle, its energy in eV and its stress, and then the largest force. The stress is in kbar, in the order xx, yy, zz, xy, yz, zx, and is positive in compression. In the tables it is multiplied by −0.1 and resolved on the load. It is the true stress, and the strain is the engineering one. Normal stresses first have the finite basis's offset taken off, which is 0.129 GPa, with tension positive, times the unstrained volume over the cell's own. The unstrained cell keeps a stress of -0.004 -0.012 -0.003 0.000 0.000 0.000 GPa, with tension positive and in the order xx, yy, zz, yz, xz, xy. Indices are the conventional cell's, and Cartesian directions refer to the frame that has x along a and y along b. The unstrained cell's last point was:

```
DAV:   5    -0.190064398616E+03   -0.95697E-08   -0.17957E-08  1312   0.216E-03
   1 F= -.19006440E+03 E0= -.19006440E+03  d E =-.507437-126
  in kB      -1.25092    -1.17449    -1.26364     0.00000    -0.00000     0.00486
```

Gaps are followed on the k-mesh alone, whose points are in the calculated cell's reciprocal vectors, so the true one may be smaller.

The levels, in eV, are:

```
on the mesh  k = 0.0000 0.3333 0.0000  highest filled 3.0024  lowest empty 5.8729
on the mesh  k = 0.0000 0.0000 0.3333  highest filled 2.8282  lowest empty 5.7562
```

The gap is 5.7562 − 3.0024 = 2.7538 eV.

### The pull across (1 0 0)

In Cartesian axes the pull is along (0.93, 0.00, 0.36). Each step adds a strain of 3% to the last cell. At step 5 the stress fell when the relaxation started from the guess, so that run is set aside, and from that step on the listings are of runs without one.

Step 1:

```
point 1
DAV:  10    -0.190030152402E+03    0.13268E-07   -0.53395E-07  1920   0.842E-03
   1 F= -.19003015E+03 E0= -.19003015E+03  d E =-.106810E-30
  in kB     -21.49053    -0.69323    -3.12971    -0.00000    -0.00000    -8.52059
  largest force 40.6 meV/Å
point 2
DAV:  11    -0.190031292927E+03    0.23157E-06   -0.31704E-07  1844   0.106E-02
   1 F= -.19003129E+03 E0= -.19003129E+03  d E =-.118008-136
  in kB     -21.25127    -1.15349    -4.21233    -0.00000    -0.00000    -7.79029
  largest force 11.9 meV/Å
point 3
DAV:   8    -0.190031344197E+03   -0.10147E-06   -0.40712E-07  2136   0.906E-03
   1 F= -.19003134E+03 E0= -.19003134E+03  d E =-.760981-129
  in kB     -21.28033    -1.20697    -4.15615    -0.00000    -0.00000    -7.64503
  largest force 2.9 meV/Å
```

The last point's cell, positions and forces are:

```
  volume of cell :      156.60
      direct lattice vectors                 reciprocal lattice vectors
    -0.000000000  3.774403286  0.000000000    -0.070064134  0.264942542 -0.027605156
     2.290705749 -0.000000000 -5.813997627     0.000694370  0.000000000 -0.171725114
    -7.124967853 -1.887201643 -0.028809789    -0.140128268  0.000000000 -0.055210313

 POSITION                                       TOTAL-FORCE (eV/Angst)
 -----------------------------------------------------------------------------------
      0.10913      1.88720     -2.19462        -0.001337      0.000000      0.002512
     -2.83490      1.88720     -0.30392        -0.002148      0.000000      0.000009
     -4.33786      1.88720     -5.44124        -0.000303     -0.000000     -0.000944
     -2.76682      0.00000     -3.41038         0.002559     -0.000000     -0.001300
     -1.28443     -0.00000     -1.30172         0.000040     -0.000000     -0.000314
     -5.05104     -0.00000     -0.33949         0.001155     -0.000000     -0.001181
     -0.18846      1.88720     -4.15154         0.000071      0.000000     -0.000507
     -4.12060      1.88720     -3.32136        -0.000037      0.000000      0.001726
 -----------------------------------------------------------------------------------
    total drift:                                0.000893      0.000366     -0.002178
```

The levels, in eV, are:

```
on the mesh  k = 0.0000 0.3333 0.0000  highest filled 2.8375  lowest empty 5.7378
on the mesh  k = 0.0000 0.0000 0.3333  highest filled 2.6671  lowest empty 5.6524
```

The gap is 5.6524 − 2.8375 = 2.8149 eV.

Step 2:

```
point 1
DAV:  10    -0.189931128047E+03   -0.11902E-06   -0.86848E-07  2216   0.867E-03
   1 F= -.18993113E+03 E0= -.18993113E+03  d E =-.546940E-22
  in kB     -40.59869    -0.49268    -5.58126     0.00000     0.00000   -15.58286
  largest force 15.9 meV/Å
point 2
DAV:   9    -0.189931569670E+03   -0.26054E-06   -0.42799E-07  1884   0.118E-02
   1 F= -.18993157E+03 E0= -.18993157E+03  d E =-.366842E-12
  in kB     -40.52722    -1.02781    -6.98362     0.00000     0.00000   -15.07389
  largest force 7.8 meV/Å
```

The last point's cell, positions and forces are:

```
  volume of cell :      159.66
      direct lattice vectors                 reciprocal lattice vectors
     0.000000013  3.743913048  0.000000005    -0.067772534  0.267100221 -0.027491356
     2.344680467 -0.000000000 -5.780178144     0.001207918  0.000000000 -0.172515067
    -7.356725107 -1.871956499 -0.051510397    -0.135545070  0.000000001 -0.054982713

 POSITION                                       TOTAL-FORCE (eV/Angst)
 -----------------------------------------------------------------------------------
      0.06964      1.87196     -2.17276         0.004848     -0.000000     -0.002827
     -2.93069      1.87196     -0.31450        -0.001379      0.000000      0.001316
     -4.47412      1.87196     -5.44134         0.002622     -0.000000      0.000103
     -2.85983      0.00000     -3.40862        -0.000479      0.000000      0.000536
     -1.32978      0.00000     -1.27341         0.001253     -0.000000     -0.000960
     -5.23066      0.00000     -0.37532        -0.003510      0.000000      0.000729
     -0.23165      1.87196     -4.12834        -0.007409      0.000000      0.002490
     -4.22574      1.87196     -3.32239         0.004055     -0.000000     -0.001387
 -----------------------------------------------------------------------------------
    total drift:                                0.000214      0.000079      0.002027
```

The levels, in eV, are:

```
on the mesh  k = 0.0000 0.3333 0.0000  highest filled 2.6511  lowest empty 5.5660
on the mesh  k = 0.0000 0.0000 0.3333  highest filled 2.4851  lowest empty 5.5181
```

The gap is 5.5181 − 2.6511 = 2.8670 eV.

Step 3:

```
point 1
DAV:  10    -0.189767136722E+03   -0.51468E-07   -0.38065E-07  1848   0.871E-03
   1 F= -.18976714E+03 E0= -.18976714E+03  d E =-.402723-140
  in kB     -57.35806    -0.22000    -7.99326    -0.00000    -0.00000   -22.07437
  largest force 16.4 meV/Å
point 2
DAV:  10    -0.189767529312E+03    0.46797E-07   -0.71241E-07  2032   0.965E-03
   1 F= -.18976753E+03 E0= -.18976753E+03  d E =-.127381-127
  in kB     -57.36603    -1.03760    -9.48036    -0.00000    -0.00000   -21.54028
  largest force 10.7 meV/Å
point 3
DAV:   8    -0.189767521208E+03    0.38194E-06   -0.12457E-06  2720   0.132E-02
   1 F= -.18976752E+03 E0= -.18976752E+03  d E =-.141163-125
  in kB     -57.29845    -1.24920    -9.56968    -0.00000    -0.00000   -21.42801
  largest force 2.9 meV/Å
```

The last point's cell, positions and forces are:

```
  volume of cell :      163.29
      direct lattice vectors                 reciprocal lattice vectors
    -0.000000012  3.723356355 -0.000000005    -0.065541263  0.268574883 -0.027421138
     2.405188397  0.000000000 -5.748816360     0.001600624 -0.000000000 -0.173279182
    -7.599412727 -1.861678203 -0.070197699    -0.131082524 -0.000000001 -0.054842274

 POSITION                                       TOTAL-FORCE (eV/Angst)
 -----------------------------------------------------------------------------------
      0.01787      1.86168     -2.15185        -0.001214     -0.000000      0.000333
     -3.02682      1.86168     -0.32715        -0.001984     -0.000000      0.000720
     -4.60634      1.86168     -5.43515        -0.001234     -0.000000     -0.000172
     -2.94760     -0.00000     -3.41391         0.002890      0.000000     -0.000462
     -1.37614     -0.00000     -1.24112         0.000699      0.000000      0.000134
     -5.42925     -0.00000     -0.40882         0.001216      0.000000     -0.000201
     -0.28672      1.86168     -4.10699         0.001161      0.000000      0.000038
     -4.31656      1.86168     -3.31666        -0.001534     -0.000000     -0.000389
 -----------------------------------------------------------------------------------
    total drift:                               -0.003881     -0.000165      0.000157
```

The levels, in eV, are:

```
on the mesh  k = 0.0000 0.3333 0.0000  highest filled 2.4434  lowest empty 5.3592
on the mesh  k = 0.0000 0.0000 0.3333  highest filled 2.2839  lowest empty 5.3476
```

The gap is 5.3476 − 2.4434 = 2.9042 eV.

Step 4:

```
point 1
DAV:   9    -0.189548025353E+03   -0.11485E-07   -0.34284E-06  3352   0.232E-02
   1 F= -.18954803E+03 E0= -.18954803E+03  d E =-.182616-117
  in kB     -69.73109    -0.44090    -9.63784     0.00000     0.00000   -26.39935
  largest force 22.7 meV/Å
point 2
DAV:  10    -0.189548332042E+03    0.41588E-07   -0.59948E-07  2016   0.895E-03
   1 F= -.18954833E+03 E0= -.18954833E+03  d E =-.414634E-98
  in kB     -69.34627    -1.05308   -11.10609     0.00000     0.00000   -26.08265
  largest force 5.2 meV/Å
```

The last point's cell, positions and forces are:

```
  volume of cell :      167.45
      direct lattice vectors                 reciprocal lattice vectors
     0.000000000  3.711393485 -0.000000000    -0.063331880  0.269440576 -0.027511566
     2.482557345  0.000000000 -5.714870109     0.001651559 -0.000000000 -0.174264662
    -7.862548075 -1.855696742 -0.074515763    -0.126663761 -0.000000000 -0.055023132

 POSITION                                       TOTAL-FORCE (eV/Angst)
 -----------------------------------------------------------------------------------
     -0.04281      1.85570     -2.12724         0.004377      0.000000     -0.000626
     -3.10756      1.85570     -0.34319         0.001224     -0.000000      0.001700
     -4.74216      1.85570     -5.40482         0.002022      0.000000     -0.000934
     -3.03691      0.00000     -3.41454         0.001098     -0.000000      0.000686
     -1.42981     -0.00000     -1.21079         0.001373     -0.000000      0.000522
     -5.66753      0.00000     -0.42784        -0.005174      0.000000     -0.000857
     -0.32614      1.85570     -4.08606        -0.002470     -0.000000      0.000847
     -4.40012      1.85570     -3.28563        -0.002450      0.000000     -0.001339
 -----------------------------------------------------------------------------------
    total drift:                               -0.001940     -0.000173     -0.000856
```

The levels, in eV, are:

```
on the mesh  k = -0.2000 0.3333 0.0000  highest filled 2.2215  lowest empty 5.8194
on the mesh  k = 0.0000 0.3333 0.0000  highest filled 2.2160  lowest empty 5.1211
```

The gap is 5.1211 − 2.2215 = 2.8996 eV.

Step 5:

```
point 1
DAV:  10    -0.189265657373E+03   -0.19923E-06   -0.34574E-07  1840   0.845E-03
   1 F= -.18926566E+03 E0= -.18926566E+03  d E =-.460403E-97
  in kB     -88.70385    -9.34277   -30.21803     0.00000     0.00000   -31.73619
  largest force 270.5 meV/Å
point 2
DAV:  11    -0.189299984325E+03   -0.42643E-07   -0.35768E-06  3528   0.236E-02
   1 F= -.18929998E+03 E0= -.18929998E+03  d E =-.114559E-68
  in kB     -70.13712     0.14733   -13.50627     0.00000     0.00000   -27.23390
  largest force 84.8 meV/Å
point 3
DAV:  13    -0.189299330034E+03   -0.18919E-07   -0.22081E-07  1840   0.855E-03
   1 F= -.18929933E+03 E0= -.18929933E+03  d E =-.111527E-26
  in kB     -52.77056     3.07593    -5.63795     0.00000     0.00000   -19.59795
  largest force 241.4 meV/Å
point 4
DAV:  11    -0.189305198387E+03   -0.17030E-06   -0.33272E-06  3408   0.194E-02
   1 F= -.18930520E+03 E0= -.18930520E+03  d E =-.105219E-34
  in kB     -66.04266    -0.29097    -8.04283     0.00000     0.00000   -25.18834
  largest force 60.1 meV/Å
point 5
DAV:  13    -0.189310572902E+03   -0.52929E-07   -0.27108E-07  1832   0.913E-03
   1 F= -.18931057E+03 E0= -.18931057E+03  d E =-.613263E-26
  in kB     -59.53828    -0.39117    -8.15519     0.00000     0.00000   -22.23427
  largest force 24.4 meV/Å
point 6
DAV:  12    -0.189312122934E+03   -0.22811E-06   -0.25458E-06  3320   0.189E-02
   1 F= -.18931212E+03 E0= -.18931212E+03  d E =-.536286E-35
  in kB     -48.51669     0.02155    -7.60895     0.00000     0.00000   -17.36476
  largest force 119.7 meV/Å
point 7
DAV:  10    -0.189313673705E+03   -0.16992E-06   -0.73668E-07  2080   0.883E-03
   1 F= -.18931367E+03 E0= -.18931367E+03  d E =-.588762E-29
  in kB     -52.39379    -0.73777    -7.63260     0.00000     0.00000   -18.37985
  largest force 38.3 meV/Å
point 8
DAV:  11    -0.189313880335E+03    0.40569E-07   -0.37119E-07  1840   0.875E-03
   1 F= -.18931388E+03 E0= -.18931388E+03  d E =-.917223E-28
  in kB     -51.17335    -0.85200    -7.75548     0.00000     0.00000   -17.76875
  largest force 16.2 meV/Å
point 9
DAV:  10    -0.189313890803E+03   -0.19036E-06   -0.12353E-06  2512   0.933E-03
   1 F= -.18931389E+03 E0= -.18931389E+03  d E =-.785325E-26
  in kB     -50.07901    -1.04147    -7.27037     0.00000     0.00000   -17.12830
  largest force 6.5 meV/Å
```

The last point's cell, positions and forces are:

```
  volume of cell :      175.51
      direct lattice vectors                 reciprocal lattice vectors
     0.000000011  3.740341441  0.000000005    -0.060455070  0.267355271 -0.030526004
     2.864798592 -0.000000001 -5.673575897    -0.005041942  0.000000000 -0.178801547
    -8.390066667 -1.870170695  0.236587590    -0.120910142  0.000000000 -0.061052008

 POSITION                                       TOTAL-FORCE (eV/Angst)
 -----------------------------------------------------------------------------------
     -0.03962      1.87017     -2.07220        -0.000924      0.000000     -0.001323
     -2.99017      1.87017     -0.34011         0.001761     -0.000000      0.006267
     -4.91299      1.87017     -5.03225         0.001770     -0.000000     -0.001759
     -3.17663      0.00000     -3.17851        -0.000345      0.000000     -0.005391
     -1.47956      0.00000     -1.18178        -0.002183      0.000000      0.004993
     -6.35948      0.00000     -0.17243        -0.000364     -0.000000      0.001111
     -0.08192      1.87017     -4.04366         0.001239      0.000000     -0.005632
     -4.48435      1.87017     -2.89053        -0.000953      0.000000      0.001735
 -----------------------------------------------------------------------------------
    total drift:                               -0.001032      0.000103      0.002141
```

The levels, in eV, are:

```
on the mesh  k = -0.4000 0.0000 0.3333  highest filled 1.9412  lowest empty 5.3781
on the mesh  k = 0.0000 0.0000 0.0000  highest filled 1.5913  lowest empty 4.6281
```

The gap is 4.6281 − 1.9412 = 2.6869 eV.

The table follows the longest of each kind of bond that the unstrained crystal has, which are the contacts within 1.2 times an atom's nearest distance and under 1 Å longer than the sum of the covalent radii, or else under 1.1 times that sum, counting only a cation's distances to anions. Together, the steps are:

| strain (%) | stress (GPa) | energy (meV/atom) | volume (Å³/atom) | space group | gap on the mesh (eV) | longest Ba–O (Å) | longest Hg–O (Å) | longest Pb–O (Å) | longest Sr–O (Å) |
| --- | --- | --- | --- | --- | --- | --- | --- | --- | --- |
| 0.00 | -0.004 | 0.00 | 19.249 | Cm | 2.754 | 2.870 | 1.999 | 2.329 | 2.635 |
| 3.00 | 2.292 | 4.13 | 19.575 | Cm | 2.815 | 2.911 | 1.998 | 2.324 | 2.638 |
| 6.10 | 4.506 | 16.60 | 19.957 | Cm | 2.867 | 2.966 | 1.998 | 2.319 | 2.643 |
| 9.31 | 6.429 | 37.11 | 20.412 | Cm | 2.904 | 3.040 | 1.997 | 2.313 | 2.682 |
| 12.63 | 7.813 | 64.51 | 20.932 | Cm | 2.900 | 3.163 | 1.995 | 2.306 | 2.728 |
| 16.27 | 5.491 | 93.81 | 21.939 | Cm | 2.687 | 3.857 | 1.972 | 2.300 | 2.625 |

In the relaxed steps the other five stresses stay within 0.123 GPa of the unstrained cell's. The first step's rise in stress over its strain is 76.5 GPa, where the elastic tensor, calculated separately, gives 77.1 for a very small one. The work of a step is the mean of stress times volume at its two ends, times its logarithmic strain, summed over the components. Up to step 4 that comes to 64.1 meV per atom, against a rise in energy of 64.5.

The highest stress is 7.81 GPa, at step 4, so the peak lies at a strain between 9.3 and 16.3%. If the curve bends downwards, no step rises by more than the one before it, so the peak is at most 2 × 7.813 − 6.429 = 9.20 GPa. The strength is then 7.81 to 9.20 GPa. At step 5 the bond that has stretched most in proportion, which need not be the longest, is Ba–O, from 2.87 Å at rest to 3.86.

### The pull along [0 0 1]

In Cartesian axes the pull is along (-0.36, 0.00, 0.93). Each step adds a strain of 3% to the last cell.

Step 1:

```
point 1
DAV:  10    -0.190041642375E+03    0.10716E-06   -0.49382E-07  1896   0.925E-03
   1 F= -.19004164E+03 E0= -.19004164E+03  d E =-.104375-106
  in kB      -1.69020    -1.50930   -11.92763    -0.00000     0.00000     5.61316
  largest force 60.1 meV/Å
point 2
DAV:  13    -0.190040083298E+03    0.37875E-07   -0.20647E-06  2624   0.181E-02
   1 F= -.19004008E+03 E0= -.19004008E+03  d E =-.134156E-84
  in kB      -4.25482    -1.19967   -16.03519    -0.00000     0.00000     4.31101
  largest force 106.2 meV/Å
point 3
DAV:  11    -0.190043617766E+03    0.12514E-06   -0.12720E-06  2560   0.111E-02
   1 F= -.19004362E+03 E0= -.19004362E+03  d E =-.479801E-72
  in kB      -2.80965    -1.31036   -13.37701    -0.00000     0.00000     4.94069
  largest force 12.1 meV/Å
point 4
DAV:  10    -0.190043751167E+03    0.11993E-07   -0.11535E-06  2534   0.103E-02
   1 F= -.19004375E+03 E0= -.19004375E+03  d E =-.460574E-66
  in kB      -3.15805    -1.16375   -13.73216    -0.00000     0.00000     4.74206
  largest force 2.9 meV/Å
```

The last point's cell, positions and forces are:

```
  volume of cell :      156.63
      direct lattice vectors                 reciprocal lattice vectors
    -0.000000000  3.776490159 -0.000000000    -0.072245421  0.264796136 -0.028896524
     2.397016583  0.000000000 -5.992882448    -0.003534624 -0.000000000 -0.168278380
    -6.979491129 -1.888245080  0.146601567    -0.144490842 -0.000000000 -0.057793048

 POSITION                                       TOTAL-FORCE (eV/Angst)
 -----------------------------------------------------------------------------------
      0.11173      1.88825     -2.21844         0.001603     -0.000000      0.001351
     -2.75433      1.88825     -0.18343         0.000767      0.000000     -0.000363
     -4.06664      1.88825     -5.47504         0.000315     -0.000000      0.001037
     -2.60266      0.00000     -3.44178        -0.002280     -0.000000      0.000454
     -1.25444     -0.00000     -1.28572        -0.000269      0.000000      0.000131
     -4.92376     -0.00000     -0.23709         0.000065      0.000000     -0.000014
     -0.09172      1.88825     -4.18948         0.001288      0.000000     -0.000120
     -3.93930      1.88825     -3.35794        -0.001489      0.000000     -0.002477
 -----------------------------------------------------------------------------------
    total drift:                                0.000998      0.000173     -0.005489
```

The levels, in eV, are:

```
on the mesh  k = 0.0000 0.3333 0.0000  highest filled 2.8849  lowest empty 5.5791
on the mesh  k = 0.0000 0.0000 0.3333  highest filled 2.6721  lowest empty 5.5338
```

The gap is 5.5338 − 2.8849 = 2.6489 eV.

Step 2:

```
point 1
DAV:  10    -0.189976328897E+03    0.10069E-06   -0.45545E-07  1872   0.116E-02
   1 F= -.18997633E+03 E0= -.18997633E+03  d E =-.191334E-36
  in kB      -3.58692    -0.38045   -23.13696    -0.00000    -0.00000    10.55601
  largest force 57.5 meV/Å
point 2
DAV:  11    -0.189979534146E+03   -0.21809E-06   -0.28605E-06  3182   0.147E-02
   1 F= -.18997953E+03 E0= -.18997953E+03  d E =-.143859E-22
  in kB      -5.51292    -1.28550   -27.45070     0.00000     0.00000     9.96722
  largest force 24.1 meV/Å
point 3
DAV:   9    -0.189979745182E+03   -0.17655E-06   -0.49618E-07  1948   0.118E-02
   1 F= -.18997975E+03 E0= -.18997975E+03  d E =-.260952E-23
  in kB      -5.08618    -1.24785   -27.19154    -0.00000     0.00000     9.98005
  largest force 3.7 meV/Å
```

The last point's cell, positions and forces are:

```
  volume of cell :      159.09
      direct lattice vectors                 reciprocal lattice vectors
     0.000000014  3.748407867  0.000000006    -0.072420522  0.266779933 -0.029893884
     2.537479986  0.000000000 -6.147265062    -0.006908309  0.000000000 -0.165525593
    -7.025147350 -1.874203908  0.293198693    -0.144841047  0.000000001 -0.059787768

 POSITION                                       TOTAL-FORCE (eV/Angst)
 -----------------------------------------------------------------------------------
      0.09963      1.87420     -2.23520         0.000862     -0.000000      0.002945
     -2.75565      1.87420     -0.07158         0.001449     -0.000000      0.000052
     -3.92701      1.87420     -5.52325         0.000453     -0.000000      0.001413
     -2.53238      0.00000     -3.46380        -0.000021     -0.000000      0.000714
     -1.25891      0.00000     -1.25892        -0.001485      0.000000     -0.000901
     -4.94027      0.00000     -0.16696        -0.000521      0.000000      0.000464
     -0.02903      1.87420     -4.21575         0.000702      0.000000     -0.003615
     -3.86846      1.87420     -3.40755        -0.001439      0.000000     -0.001073
 -----------------------------------------------------------------------------------
    total drift:                                0.004423     -0.000041      0.000566
```

The levels, in eV, are:

```
on the mesh  k = 0.0000 0.3333 0.0000  highest filled 2.7985  lowest empty 5.3551
on the mesh  k = 0.0000 0.0000 0.3333  highest filled 2.5504  lowest empty 5.3345
```

The gap is 5.3345 − 2.7985 = 2.5360 eV.

Step 3:

```
point 1
DAV:  10    -0.189866699234E+03    0.57280E-08   -0.57028E-07  1936   0.104E-02
   1 F= -.18986670E+03 E0= -.18986670E+03  d E =-.645942E-50
  in kB      -6.95936     0.69198   -38.32826    -0.00000     0.00000    16.35008
  largest force 44.3 meV/Å
point 2
DAV:  10    -0.189868365847E+03    0.14228E-06   -0.10128E-06  2368   0.106E-02
   1 F= -.18986837E+03 E0= -.18986837E+03  d E =-.236106E-25
  in kB      -6.91463    -0.94799   -41.07042    -0.00000     0.00000    15.20024
  largest force 14.9 meV/Å
point 3
DAV:   7    -0.189868396067E+03   -0.20006E-06   -0.34303E-06  3598   0.149E-02
   1 F= -.18986840E+03 E0= -.18986840E+03  d E =-.397532E-45
  in kB      -6.95155    -1.10338   -40.96924    -0.00000     0.00000    15.17986
  largest force 5.0 meV/Å
```

The last point's cell, positions and forces are:

```
  volume of cell :      161.42
      direct lattice vectors                 reciprocal lattice vectors
    -0.000000000  3.727291449 -0.000000000    -0.072898467  0.268291335 -0.030747816
     2.663183962  0.000000000 -6.314010269    -0.010066376 -0.000000000 -0.162623842
    -7.042731161 -1.863645725  0.435943315    -0.145796934 -0.000000000 -0.061495633

 POSITION                                       TOTAL-FORCE (eV/Angst)
 -----------------------------------------------------------------------------------
      0.09671      1.86365     -2.26291         0.000232     -0.000000      0.000952
     -2.74496      1.86365      0.04372         0.001223     -0.000000      0.000595
     -3.78267      1.86365     -5.58555         0.001612      0.000000     -0.000993
     -2.46264      0.00000     -3.49001        -0.000002     -0.000000      0.001029
     -1.25518     -0.00000     -1.24771         0.001016     -0.000000      0.000383
     -4.93478     -0.00000     -0.08980         0.001199      0.000000     -0.000434
      0.03715      1.86365     -4.25280        -0.004516      0.000000     -0.002215
     -3.79607      1.86365     -3.47072        -0.000764     -0.000000      0.000683
 -----------------------------------------------------------------------------------
    total drift:                               -0.003119     -0.000033      0.008346
```

The levels, in eV, are:

```
on the mesh  k = 0.0000 0.3333 0.0000  highest filled 2.7335  lowest empty 5.1896
on the mesh  k = 0.0000 0.0000 0.3333  highest filled 2.4579  lowest empty 5.1558
```

The gap is 5.1558 − 2.7335 = 2.4223 eV.

Step 4:

```
point 1
DAV:  10    -0.189647357026E+03    0.16368E-06   -0.53941E-07  1920   0.116E-02
   1 F= -.18964736E+03 E0= -.18964736E+03  d E =-.537787E-17
  in kB     -19.60857   -11.71451   -96.31130     0.00000    -0.00000    19.08796
  largest force 778.2 meV/Å
point 2
DAV:  12    -0.189707741890E+03    0.35039E-06   -0.17786E-06  2720   0.186E-02
   1 F= -.18970774E+03 E0= -.18970774E+03  d E =-.161581E-14
  in kB      -8.18361    -0.50305   -52.46302     0.00000    -0.00000    19.91819
  largest force 97.5 meV/Å
point 3
DAV:   9    -0.189708612639E+03    0.36010E-06   -0.95247E-07  2232   0.987E-03
   1 F= -.18970861E+03 E0= -.18970861E+03  d E =-.181927E-14
  in kB      -8.98691    -0.91328   -53.84090     0.00000    -0.00000    20.42128
  largest force 38.5 meV/Å
point 4
DAV:   7    -0.189708682681E+03    0.15020E-06   -0.23533E-06  3188   0.155E-02
   1 F= -.18970868E+03 E0= -.18970868E+03  d E =-.557746E-13
  in kB      -9.09065    -1.09674   -53.62992     0.00000    -0.00000    20.25085
  largest force 3.8 meV/Å
```

The last point's cell, positions and forces are:

```
  volume of cell :      163.90
      direct lattice vectors                 reciprocal lattice vectors
    -0.000000000  3.713773941  0.000000000    -0.073515063  0.269267870 -0.031570223
     2.786498402 -0.000000000 -6.488696873    -0.013156080  0.000000000 -0.159763881
    -7.050659815 -1.856886970  0.580600864    -0.147030125  0.000000000 -0.063140445

 POSITION                                       TOTAL-FORCE (eV/Angst)
 -----------------------------------------------------------------------------------
      0.10617      1.85689     -2.29779        -0.000684     -0.000000     -0.001515
     -2.73172      1.85689      0.16290        -0.000147      0.000000      0.003399
     -3.62782      1.85689     -5.65701         0.000345      0.000000      0.001670
     -2.40802     -0.00000     -3.50306        -0.000641      0.000000      0.001035
     -1.23953     -0.00000     -1.24937         0.000083      0.000000      0.000431
     -4.91529     -0.00000     -0.00515         0.000028      0.000000      0.000342
      0.10846      1.85689     -4.29588         0.001064     -0.000000     -0.001585
     -3.73478      1.85689     -3.54336        -0.000048     -0.000000     -0.003776
 -----------------------------------------------------------------------------------
    total drift:                                0.000289      0.000077     -0.002608
```

The levels, in eV, are:

```
on the mesh  k = 0.0000 0.3333 0.0000  highest filled 2.6744  lowest empty 5.0621
on the mesh  k = 0.0000 0.0000 0.3333  highest filled 2.3852  lowest empty 4.9891
```

The gap is 4.9891 − 2.6744 = 2.3147 eV.

Step 5:

```
point 1
DAV:  11    -0.189499684132E+03   -0.33873E-06   -0.24564E-07  1840   0.906E-03
   1 F= -.18949968E+03 E0= -.18949968E+03  d E =-.953326E-91
  in kB      -8.85762    -2.35005   -60.00428     0.00000     0.00000    26.15185
  largest force 88.5 meV/Å
point 2
DAV:  11    -0.189504629509E+03    0.67768E-07   -0.12702E-06  2520   0.122E-02
   1 F= -.18950463E+03 E0= -.18950463E+03  d E =-.106452E-87
  in kB     -10.15458    -1.42209   -63.84492     0.00000    -0.00000    24.80644
  largest force 16.5 meV/Å
point 3
DAV:   9    -0.189504828757E+03    0.27852E-06   -0.26988E-06  3344   0.242E-02
   1 F= -.18950483E+03 E0= -.18950483E+03  d E =-.418334E-87
  in kB     -10.42513    -1.00178   -64.38009     0.00000    -0.00000    24.18271
  largest force 6.4 meV/Å
```

The last point's cell, positions and forces are:

```
  volume of cell :      166.50
      direct lattice vectors                 reciprocal lattice vectors
    -0.000000014  3.707617591 -0.000000006    -0.074317315  0.269714978 -0.032237306
     2.895467218 -0.000000000 -6.674979275    -0.016016832 -0.000000000 -0.156760968
    -7.039922180 -1.853808821  0.719294171    -0.148634627 -0.000000001 -0.064474611

 POSITION                                       TOTAL-FORCE (eV/Angst)
 -----------------------------------------------------------------------------------
      0.12749      1.85381     -2.34418         0.003358      0.000000     -0.004497
      0.17659      1.85381     -6.38930         0.002778      0.000000      0.004172
     -3.46758      1.85381     -5.74282        -0.000195      0.000000      0.001052
     -2.37268     -0.00000     -3.50748        -0.002152     -0.000000      0.004352
     -1.20680     -0.00000     -1.27392        -0.002935     -0.000000     -0.000769
     -4.87438     -0.00000      0.07992         0.003325      0.000000     -0.000559
      0.18138      1.85381     -4.35016        -0.005470     -0.000000     -0.003292
     -3.68676      1.85381     -3.63313         0.001292      0.000000     -0.000458
 -----------------------------------------------------------------------------------
    total drift:                                0.001515     -0.000043      0.003450
```

The levels, in eV, are:

```
on the mesh  k = 0.0000 0.3333 0.0000  highest filled 2.6183  lowest empty 4.9705
on the mesh  k = 0.0000 0.0000 0.3333  highest filled 2.3336  lowest empty 4.8373
```

The gap is 4.8373 − 2.6183 = 2.2190 eV.

Step 6:

```
point 1
DAV:  11    -0.189201158382E+03   -0.35256E-06   -0.22717E-07  1840   0.779E-03
   1 F= -.18920116E+03 E0= -.18920116E+03  d E =-.319421E-62
  in kB     -22.56479    -9.71822  -113.44981    -0.00000     0.00000    28.79130
  largest force 777.0 meV/Å
point 2
DAV:  13    -0.189253611259E+03   -0.19044E-06   -0.57268E-07  1856   0.142E-02
   1 F= -.18925361E+03 E0= -.18925361E+03  d E =-.167751E-45
  in kB     -12.46384    -2.99785   -63.07506    -0.00000     0.00000    31.97441
  largest force 186.5 meV/Å
point 3
DAV:  13    -0.189215338179E+03   -0.50040E-07   -0.31536E-07  1840   0.873E-03
   1 F= -.18921534E+03 E0= -.18921534E+03  d E =-.884918E-20
  in kB      -3.62469     9.46007   -56.87604    -0.00000     0.00000    17.54969
  largest force 509.1 meV/Å
point 4
DAV:  14    -0.189265887935E+03   -0.24737E-06   -0.22897E-07  1840   0.717E-03
   1 F= -.18926589E+03 E0= -.18926589E+03  d E =-.893294E-38
  in kB     -12.71691    -1.63829   -68.84224    -0.00000     0.00000    28.31605
  largest force 42.2 meV/Å
point 5
DAV:  12    -0.189267710793E+03   -0.25363E-06   -0.80869E-07  2128   0.123E-02
   1 F= -.18926771E+03 E0= -.18926771E+03  d E =-.356506E-32
  in kB     -10.53394    -0.98098   -69.56001    -0.00000     0.00000    25.67969
  largest force 43.1 meV/Å
point 6
DAV:  11    -0.189268846889E+03   -0.93629E-07   -0.33644E-07  1872   0.943E-03
   1 F= -.18926885E+03 E0= -.18926885E+03  d E =-.231708E-33
  in kB     -10.97175    -1.14388   -69.19337    -0.00000     0.00000    26.11305
  largest force 8.9 meV/Å
point 7
DAV:   8    -0.189268799999E+03    0.92248E-07   -0.51971E-07  1880   0.116E-02
   1 F= -.18926880E+03 E0= -.18926880E+03  d E =-.748137E-34
  in kB     -11.15597    -1.16741   -69.38041    -0.00000     0.00000    26.18599
  largest force 12.2 meV/Å
point 8
DAV:  13    -0.189267856795E+03   -0.27447E-07   -0.30106E-07  1834   0.857E-03
   1 F= -.18926786E+03 E0= -.18926786E+03  d E =-.839656E-41
  in kB     -12.47020    -1.99291   -70.46527     0.00000    -0.00000    26.55110
  largest force 102.2 meV/Å
point 9
DAV:  13    -0.189271383905E+03    0.77336E-07   -0.10309E-06  2560   0.850E-03
   1 F= -.18927138E+03 E0= -.18927138E+03  d E =-.283840E-35
  in kB     -14.45830    -3.14146   -72.21863    -0.00000     0.00000    26.95757
  largest force 258.6 meV/Å
point 10
DAV:  12    -0.189286010936E+03    0.30667E-06   -0.13543E-06  2744   0.129E-02
   1 F= -.18928601E+03 E0= -.18928601E+03  d E =-.331551E-52
  in kB     -15.43811    -3.44558   -73.09175    -0.00000     0.00000    27.22897
  largest force 284.0 meV/Å
point 11
DAV:  13    -0.189308368308E+03   -0.36849E-06   -0.29421E-07  1848   0.716E-03
   1 F= -.18930837E+03 E0= -.18930837E+03  d E =-.600777E-54
  in kB     -14.81878    -3.22716   -71.61125    -0.00000     0.00000    26.58696
  largest force 201.2 meV/Å
point 12
DAV:  13    -0.189333667426E+03   -0.97210E-07   -0.30194E-07  1840   0.905E-03
   1 F= -.18933367E+03 E0= -.18933367E+03  d E =-.747589E-60
  in kB     -13.67936    -2.34588   -70.87878    -0.00000     0.00000    26.09172
  largest force 162.1 meV/Å
point 13
DAV:  13    -0.189359153990E+03    0.31429E-06   -0.37089E-07  1848   0.894E-03
   1 F= -.18935915E+03 E0= -.18935915E+03  d E =-.939435E-67
  in kB     -13.00452    -1.91736   -69.84888    -0.00000     0.00000    25.60948
  largest force 142.4 meV/Å
point 14
DAV:  13    -0.189380317339E+03   -0.76861E-07   -0.54603E-07  2118   0.104E-02
   1 F= -.18938032E+03 E0= -.18938032E+03  d E =-.129804E-65
  in kB     -11.25593     0.13815   -66.41450    -0.00000     0.00000    25.12159
  largest force 103.9 meV/Å
point 15
DAV:  11    -0.189371790756E+03    0.26054E-06   -0.22263E-06  3032   0.144E-02
   1 F= -.18937179E+03 E0= -.18937179E+03  d E =-.128858-114
  in kB     -13.89917    -3.72015   -71.93273    -0.00000     0.00000    22.68182
  largest force 367.8 meV/Å
point 16
DAV:  12    -0.189384644399E+03   -0.64834E-07   -0.26208E-07  1840   0.723E-03
   1 F= -.18938464E+03 E0= -.18938464E+03  d E =-.965540E-66
  in kB     -11.13773    -0.79497   -66.77594    -0.00000     0.00000    25.16339
  largest force 44.0 meV/Å
point 17
DAV:  12    -0.189387544593E+03   -0.29393E-06   -0.35511E-07  2008   0.800E-03
   1 F= -.18938754E+03 E0= -.18938754E+03  d E =-.444602E-66
  in kB     -11.53333    -0.77186   -65.75032    -0.00000     0.00000    24.80641
  largest force 21.9 meV/Å
point 18
DAV:   9    -0.189387725383E+03   -0.35743E-06   -0.57217E-07  1906   0.120E-02
   1 F= -.18938773E+03 E0= -.18938773E+03  d E =-.547294E-63
  in kB      -9.84928    -1.17388   -65.35582    -0.00000     0.00000    25.25330
  largest force 27.6 meV/Å
```

The last point's cell, positions and forces are:

```
  volume of cell :      164.19
      direct lattice vectors                 reciprocal lattice vectors
    -0.000000000  3.661892934  0.000000000    -0.076457706  0.273082807 -0.033917740
     3.041515233  0.000000000 -6.856213765    -0.020718648  0.000000000 -0.155044186
    -6.951660822 -1.830946467  0.928954616    -0.152915413  0.000000000 -0.067835481

 POSITION                                       TOTAL-FORCE (eV/Angst)
 -----------------------------------------------------------------------------------
      0.11995      1.83095     -2.50526         0.003917      0.000000     -0.013701
     -2.49760      1.83095      0.32381        -0.004231     -0.000000      0.013541
     -2.79700      1.83095     -5.73212         0.014244      0.000000      0.009501
     -2.94968     -0.00000     -2.68475        -0.016468     -0.000000     -0.021320
     -1.03523     -0.00000     -1.22973         0.027258      0.000000      0.004536
     -4.55012     -0.00000     -0.17896        -0.018061     -0.000000      0.003347
      0.31829      1.83095     -4.50566        -0.002241      0.000000     -0.001916
     -3.76267      1.83095     -3.76931        -0.004418     -0.000000      0.006012
 -----------------------------------------------------------------------------------
    total drift:                                0.006653      0.000084     -0.019357
```

The levels, in eV, are:

```
on the mesh  k = -0.2000 0.3333 0.0000  highest filled 2.8181  lowest empty 5.7411
on the mesh  k = 0.0000 0.0000 0.3333  highest filled 2.5828  lowest empty 5.0914
```

The gap is 5.0914 − 2.8181 = 2.2733 eV.

Step 7:

```
point 1
DAV:  12    -0.189136262745E+03    0.28789E-07   -0.14561E-07  1840   0.500E-03
   1 F= -.18913626E+03 E0= -.18913626E+03  d E =-.347997E-75
  in kB     -11.70661    -0.56890   -78.39092     0.00000    -0.00000    30.63260
  largest force 43.8 meV/Å
point 2
DAV:  11    -0.189137666193E+03   -0.35352E-06   -0.80292E-07  2194   0.133E-02
   1 F= -.18913767E+03 E0= -.18913767E+03  d E =-.136706E-68
  in kB     -12.57042    -0.90601   -79.73741     0.00000    -0.00000    29.94963
  largest force 22.4 meV/Å
point 3
DAV:   8    -0.189137731008E+03   -0.35074E-06   -0.14116E-06  2792   0.139E-02
   1 F= -.18913773E+03 E0= -.18913773E+03  d E =-.620039E-67
  in kB     -12.58252    -1.05479   -79.37242     0.00000    -0.00000    29.96491
  largest force 4.7 meV/Å
```

The last point's cell, positions and forces are:

```
  volume of cell :      166.21
      direct lattice vectors                 reciprocal lattice vectors
     0.000000000  3.653320030  0.000000000    -0.077532073  0.273723624 -0.034703744
     3.157676161 -0.000000000 -7.054604229    -0.023758201  0.000000000 -0.152385686
    -6.932748373 -1.826660015  1.080873377    -0.155064146  0.000000000 -0.069407488

 POSITION                                       TOTAL-FORCE (eV/Angst)
 -----------------------------------------------------------------------------------
      0.15156      1.82666     -2.57485        -0.001429     -0.000000     -0.001867
      0.65785      1.82666     -6.60776         0.003248      0.000000      0.000862
     -2.63958      1.82666     -5.79537         0.004576      0.000000      0.000882
     -2.92884     -0.00000     -2.67185        -0.001532      0.000000      0.001531
     -0.98004     -0.00000     -1.27690        -0.000943      0.000000      0.000562
     -4.49777      0.00000     -0.08246         0.000963     -0.000000     -0.000309
      0.39368      1.82666     -4.57894        -0.003817      0.000000     -0.000601
     -3.67106      1.82666     -3.83529        -0.001065     -0.000000     -0.001060
 -----------------------------------------------------------------------------------
    total drift:                                0.014663     -0.000595     -0.028501
```

The levels, in eV, are:

```
on the mesh  k = -0.2000 0.3333 0.0000  highest filled 2.7916  lowest empty 5.5750
on the mesh  k = 0.0000 0.0000 0.3333  highest filled 2.5551  lowest empty 4.9503
```

The gap is 4.9503 − 2.7916 = 2.1587 eV.

Step 8:

```
point 1
DAV:  12    -0.188846624509E+03   -0.20340E-06   -0.24572E-07  1856   0.444E-03
   1 F= -.18884662E+03 E0= -.18884662E+03  d E =-.262709E-57
  in kB     -14.07104    -0.41744   -83.93599     0.00000    -0.00000    32.76468
  largest force 43.5 meV/Å
point 2
DAV:  11    -0.188850531109E+03    0.19745E-06   -0.27579E-06  3288   0.191E-02
   1 F= -.18885053E+03 E0= -.18885053E+03  d E =-.814345E-55
  in kB     -12.95401    -1.44261   -85.68311     0.00000    -0.00000    31.43386
  largest force 46.4 meV/Å
point 3
DAV:  11    -0.188850756082E+03    0.16415E-07   -0.11176E-06  2338   0.126E-02
   1 F= -.18885076E+03 E0= -.18885076E+03  d E =-.430881E-52
  in kB     -13.07926    -1.10781   -83.94835     0.00000    -0.00000    31.61081
  largest force 8.9 meV/Å
point 4
DAV:   8    -0.188850954798E+03    0.16012E-06   -0.25961E-06  3000   0.185E-02
   1 F= -.18885095E+03 E0= -.18885095E+03  d E =-.297018E-52
  in kB     -13.33458    -1.20938   -83.91882     0.00000    -0.00000    31.48741
  largest force 4.4 meV/Å
```

The last point's cell, positions and forces are:

```
  volume of cell :      169.20
      direct lattice vectors                 reciprocal lattice vectors
     0.000000000  3.663556328  0.000000000    -0.078561887  0.272958817 -0.035563219
     3.284863926 -0.000000000 -7.256517181    -0.026824802  0.000000000 -0.149950148
    -6.925214455 -1.831778164  1.238861772    -0.157123773  0.000000000 -0.071126437

 POSITION                                       TOTAL-FORCE (eV/Angst)
 -----------------------------------------------------------------------------------
      0.19791      1.83178     -2.62946         0.000683     -0.000000     -0.000521
      0.75130      1.83178     -6.65223        -0.001543     -0.000000     -0.001804
     -2.50111      1.83178     -5.86925        -0.000861     -0.000000     -0.000766
     -2.89241     -0.00000     -2.68649         0.000639      0.000000      0.000085
     -0.90941     -0.00000     -1.36230         0.001558     -0.000000     -0.000856
     -4.44787      0.00000      0.03799        -0.000286     -0.000000     -0.000084
      0.47220      1.83178     -4.63161        -0.000862      0.000000      0.004343
     -3.58232      1.83178     -3.90691         0.000672     -0.000000     -0.000396
 -----------------------------------------------------------------------------------
    total drift:                                0.015573      0.000027     -0.015649
```

The levels, in eV, are:

```
on the mesh  k = -0.2000 0.3333 0.0000  highest filled 2.7353  lowest empty 5.4159
on the mesh  k = 0.0000 0.0000 0.3333  highest filled 2.5077  lowest empty 4.8120
```

The gap is 4.8120 − 2.7353 = 2.0767 eV.

Step 9:

```
point 1
DAV:  12    -0.188481777903E+03    0.43810E-07   -0.12473E-07  1840   0.394E-03
   1 F= -.18848178E+03 E0= -.18848178E+03  d E =-.508428E-50
  in kB     -27.16207    -8.52507  -126.52708    -0.00000    -0.00000    36.47281
  largest force 603.1 meV/Å
point 2
DAV:  15    -0.188563607194E+03   -0.24319E-06   -0.10395E-07  1840   0.497E-03
   1 F= -.18856361E+03 E0= -.18856361E+03  d E =-.103028-114
  in kB     -12.26762     0.64418   -73.43420    -0.00000    -0.00000    27.94409
  largest force 132.9 meV/Å
point 3
DAV:  12    -0.188567772006E+03   -0.97647E-07   -0.22744E-06  2992   0.127E-02
   1 F= -.18856777E+03 E0= -.18856777E+03  d E =-.763481E-88
  in kB     -11.66005    -0.49527   -73.51510     0.00000    -0.00000    28.34600
  largest force 44.9 meV/Å
point 4
DAV:  13    -0.188571801116E+03   -0.36968E-06   -0.14829E-07  1840   0.638E-03
   1 F= -.18857180E+03 E0= -.18857180E+03  d E =-.215348E-59
  in kB     -11.92108    -1.82982   -69.62662     0.00000    -0.00000    26.38988
  largest force 60.2 meV/Å
point 5
DAV:  11    -0.188579083833E+03    0.36518E-06   -0.24418E-06  3224   0.163E-02
   1 F= -.18857908E+03 E0= -.18857908E+03  d E =-.414673E-79
  in kB     -11.99731    -2.83465   -63.31303     0.00000    -0.00000    23.00948
  largest force 91.2 meV/Å
point 6
DAV:  12    -0.188587541444E+03    0.23311E-06   -0.65451E-07  2048   0.100E-02
   1 F= -.18858754E+03 E0= -.18858754E+03  d E =-.111564E-65
  in kB     -11.04266    -2.94185   -56.73602     0.00000    -0.00000    20.45759
  largest force 109.4 meV/Å
point 7
DAV:  16    -0.188597510644E+03    0.33655E-07   -0.60463E-08  1760   0.413E-03
   1 F= -.18859751E+03 E0= -.18859751E+03  d E =-.610063E-43
  in kB      -5.76381     0.89849   -46.60157     0.00000    -0.00000    19.77291
  largest force 132.3 meV/Å
point 8
DAV:  12    -0.188611529748E+03    0.50222E-07   -0.27610E-07  1848   0.876E-03
   1 F= -.18861153E+03 E0= -.18861153E+03  d E =-.201471E-50
  in kB      -5.96034     1.33020   -44.06818     0.00000    -0.00000    17.73141
  largest force 125.2 meV/Å
point 9
DAV:  16    -0.188631723717E+03    0.28796E-06   -0.68420E-08  1736   0.373E-03
   1 F= -.18863172E+03 E0= -.18863172E+03  d E =-.147572E-54
  in kB      -7.33339     0.68461   -42.70690    -0.00000    -0.00000    16.17661
  largest force 95.5 meV/Å
point 10
DAV:  17    -0.188658215894E+03   -0.25110E-06   -0.39083E-08  1688   0.323E-03
   1 F= -.18865822E+03 E0= -.18865822E+03  d E =-.335740E-49
  in kB      -9.42198    -0.42827   -42.00886    -0.00000    -0.00000    14.13905
  largest force 117.5 meV/Å
point 11
DAV:  16    -0.188690096004E+03    0.29831E-06   -0.10972E-07  1816   0.528E-03
   1 F= -.18869010E+03 E0= -.18869010E+03  d E =-.174482E-61
  in kB     -11.78849    -1.45122   -40.65328    -0.00000    -0.00000    11.80387
  largest force 206.6 meV/Å
point 12
DAV:  14    -0.188712256480E+03   -0.24622E-06   -0.20589E-07  1832   0.929E-03
   1 F= -.18871226E+03 E0= -.18871226E+03  d E =-.122629-111
  in kB     -12.06154    -1.48880   -35.09999    -0.00000    -0.00000     9.51031
  largest force 255.8 meV/Å
point 13
DAV:  16    -0.188691804573E+03    0.31769E-06   -0.45142E-08  1696   0.319E-03
   1 F= -.18869180E+03 E0= -.18869180E+03  d E =-.680360E-17
  in kB     -16.57166    -6.29771   -39.60662    -0.00000    -0.00000     7.71627
  largest force 687.9 meV/Å
point 14
DAV:  13    -0.188719775460E+03    0.91917E-07   -0.23287E-07  1840   0.739E-03
   1 F= -.18871978E+03 E0= -.18871978E+03  d E =-.228161E-86
  in kB     -11.69441    -3.09622   -33.95752    -0.00000    -0.00000    10.42019
  largest force 230.4 meV/Å
point 15
DAV:  21    -0.188727703867E+03   -0.46344E-07   -0.69704E-09  1414   0.124E-03
   1 F= -.18872770E+03 E0= -.18872770E+03  d E =-.402581E-97
  in kB     -10.33945    -2.93882   -29.20458    -0.00000    -0.00000     9.16821
  largest force 269.2 meV/Å
point 16
DAV:  11    -0.188735408075E+03    0.15218E-06   -0.71400E-07  2216   0.141E-02
   1 F= -.18873541E+03 E0= -.18873541E+03  d E =-.135082-122
  in kB      -6.63331    -2.02858   -28.24466    -0.00000    -0.00000     8.55487
  largest force 136.9 meV/Å
point 17
DAV:  16    -0.188736254374E+03    0.16307E-06   -0.55004E-08  1728   0.395E-03
   1 F= -.18873625E+03 E0= -.18873625E+03  d E =-.119192-136
  in kB      -3.91260    -0.84054   -20.79994    -0.00000    -0.00000     6.36788
  largest force 88.3 meV/Å
point 18
DAV:  11    -0.188737801405E+03   -0.22379E-06   -0.25941E-07  1840   0.972E-03
   1 F= -.18873780E+03 E0= -.18873780E+03  d E =-.212699-118
  in kB      -3.63413    -1.70025   -22.64144     0.00000    -0.00000     7.44108
  largest force 48.4 meV/Å
```

The last point's cell, positions and forces are:

```
  volume of cell :      183.74
      direct lattice vectors                 reciprocal lattice vectors
    -0.000000015  3.914885253 -0.000000007    -0.080471400  0.255435328 -0.033434095
     3.138319338 -0.000000001 -7.553515311    -0.026496988 -0.000000000 -0.143397606
    -6.730068181 -1.957442651  1.243580983    -0.160942799 -0.000000001 -0.066868190

 POSITION                                       TOTAL-FORCE (eV/Angst)
 -----------------------------------------------------------------------------------
      0.40167      1.95744     -2.50174        -0.006138      0.000000      0.026125
      0.40431      1.95744     -6.48755        -0.017545     -0.000000     -0.023248
     -3.08166      1.95744     -6.26645        -0.004732     -0.000000      0.006205
     -2.11503     -0.00000     -4.00131        -0.004476     -0.000000     -0.006765
     -0.87385     -0.00000     -1.86701        -0.016440     -0.000000     -0.006650
     -4.56919     -0.00000      0.80559         0.009940      0.000000      0.047331
      0.47246      1.95744     -4.50761         0.006216     -0.000000     -0.022365
     -3.42951      1.95744     -4.19181         0.033175      0.000000     -0.020633
 -----------------------------------------------------------------------------------
    total drift:                               -0.005480      0.000092      0.005472
```

The levels, in eV, are:

```
on the mesh  k = 0.0000 0.3333 0.0000  highest filled 2.0300  lowest empty 4.3391
on the mesh  k = 0.0000 0.0000 0.3333  highest filled 1.7441  lowest empty 4.2731
```

The gap is 4.2731 − 2.0300 = 2.2431 eV.

The table follows the longest of each kind of bond that the unstrained crystal has, which are the contacts within 1.2 times an atom's nearest distance and under 1 Å longer than the sum of the covalent radii, or else under 1.1 times that sum, counting only a cation's distances to anions. Together, the steps are:

| strain (%) | stress (GPa) | energy (meV/atom) | volume (Å³/atom) | space group | gap on the mesh (eV) | longest Ba–O (Å) | longest Hg–O (Å) | longest Pb–O (Å) | longest Sr–O (Å) |
| --- | --- | --- | --- | --- | --- | --- | --- | --- | --- |
| 0.00 | -0.003 | 0.00 | 19.249 | Cm | 2.754 | 2.870 | 1.999 | 2.329 | 2.635 |
| 3.00 | 1.428 | 2.58 | 19.579 | Cm | 2.649 | 2.877 | 2.005 | 2.315 | 2.651 |
| 6.10 | 2.978 | 10.58 | 19.886 | Cm | 2.536 | 2.880 | 2.012 | 2.302 | 2.676 |
| 9.30 | 4.552 | 24.50 | 20.177 | Cm | 2.422 | 2.920 | 2.021 | 2.292 | 2.713 |
| 12.61 | 6.024 | 44.46 | 20.487 | Cm | 2.315 | 3.004 | 2.031 | 2.283 | 2.769 |
| 16.01 | 7.244 | 69.95 | 20.813 | Cm | 2.219 | 3.113 | 2.039 | 2.276 | 2.856 |
| 19.54 | 7.391 | 84.58 | 20.523 | Cm | 2.273 | 4.583 | 2.039 | 2.278 | 2.811 |
| 23.16 | 8.965 | 115.83 | 20.776 | Cm | 2.159 | 4.739 | 2.046 | 2.289 | 2.936 |
| 26.90 | 9.475 | 151.68 | 21.149 | Cm | 2.077 | 4.851 | 2.040 | 2.307 | 3.140 |
| 30.49 | 2.410 | 165.82 | 22.967 | Cm | 2.243 | 2.831 | 2.007 | 2.366 | 3.987 |

At step 9 the atoms were still moving when the relaxation stopped, with a force of 48 meV/Å, so that row is no relaxed state. In the relaxed steps the other five stresses stay within 0.079 GPa of the unstrained cell's. The first step's rise in stress over its strain is 47.7 GPa, where the elastic tensor, calculated separately, gives 48.0 for a very small one. The work of a step is the mean of stress times volume at its two ends, times its logarithmic strain, summed over the components. Up to step 8 that comes to 164.6 meV per atom, against a rise in energy of 151.7.

The stress was at its highest in the last relaxed step, and the next step did not settle, so that stress, 9.47 GPa at a strain of 26.9%, is only a lower bound on this path's strength.

### The pull along [0 1 0]

In Cartesian axes the pull is along (0.00, 1.00, 0.00). Each step adds a strain of 3% to the last cell. Step 9, where the stress falls, started without a guess.

Step 1:

```
point 1
DAV:  10    -0.190039777616E+03    0.32725E-06   -0.36159E-07  1848   0.103E-02
   1 F= -.19003978E+03 E0= -.19003978E+03  d E =-.111623E-22
  in kB      -0.58773   -18.07317    -1.88954     0.00000    -0.00000     0.34714
  largest force 24.9 meV/Å
point 2
DAV:  10    -0.190039936100E+03   -0.12664E-06   -0.84996E-07  2264   0.111E-02
   1 F= -.19003994E+03 E0= -.19003994E+03  d E =-.102822E-11
  in kB      -1.24618   -18.29135    -1.22671    -0.00000    -0.00000    -0.07537
  largest force 11.9 meV/Å
point 3
DAV:   9    -0.190039970749E+03    0.13678E-06   -0.41130E-07  1872   0.111E-02
   1 F= -.19003997E+03 E0= -.19003997E+03  d E =-.395044E-11
  in kB      -1.25855   -18.21479    -1.25168     0.00000    -0.00000     0.00333
  largest force 5.0 meV/Å
```

The last point's cell, positions and forces are:

```
  volume of cell :      155.18
      direct lattice vectors                 reciprocal lattice vectors
     0.000000000  3.926332800  0.000000000    -0.073270437  0.254690586 -0.027451058
     2.169948598 -0.000000000 -5.791874466     0.001287193  0.000000000 -0.172173424
    -6.804974111 -1.963166400 -0.050874951    -0.146540875  0.000000000 -0.054902116

 POSITION                                       TOTAL-FORCE (eV/Angst)
 -----------------------------------------------------------------------------------
      0.13173      1.96317     -2.20662         0.000175      0.000000      0.000269
     -2.69163      1.96317     -0.33625         0.000392     -0.000000     -0.000191
     -4.17037      1.96317     -5.42471         0.001245     -0.000000     -0.000592
     -2.70412      0.00000     -3.38750         0.001081     -0.000000     -0.000861
     -1.21506     -0.00000     -1.35204         0.000752      0.000000      0.001159
     -4.81759      0.00000     -0.30423        -0.000278     -0.000000     -0.000638
     -0.15717      1.96317     -4.16723        -0.004972      0.000000      0.000635
     -3.99376      1.96317     -3.29650         0.001605     -0.000000      0.000221
 -----------------------------------------------------------------------------------
    total drift:                               -0.002159     -0.000083     -0.000305
```

The levels, in eV, are:

```
on the mesh  k = -0.2000 0.3333 0.0000  highest filled 2.9445  lowest empty 6.3561
on the mesh  k = 0.0000 0.0000 0.3333  highest filled 2.7854  lowest empty 5.6715
```

The gap is 5.6715 − 2.9445 = 2.7270 eV.

Step 2:

```
point 1
DAV:  10    -0.189966726379E+03    0.98244E-07   -0.28769E-07  1840   0.844E-03
   1 F= -.18996673E+03 E0= -.18996673E+03  d E =-.173948E-11
  in kB      -1.10984   -34.36663    -1.41067    -0.00000    -0.00000    -0.16164
  largest force 23.1 meV/Å
point 2
DAV:  11    -0.189967007772E+03    0.15621E-06   -0.30240E-07  1884   0.103E-02
   1 F= -.18996701E+03 E0= -.18996701E+03  d E =-.375830-132
  in kB      -1.07182   -34.78105    -1.19278     0.00000    -0.00000     0.04761
  largest force 6.3 meV/Å
```

The last point's cell, positions and forces are:

```
  volume of cell :      156.49
      direct lattice vectors                 reciprocal lattice vectors
    -0.000000000  4.044122800  0.000000000    -0.074115140  0.247272412 -0.027319790
     2.114296546 -0.000000000 -5.735819489     0.002130103  0.000000000 -0.173557821
    -6.715877023 -2.022061400 -0.082425056    -0.148230280  0.000000000 -0.054639580

 POSITION                                       TOTAL-FORCE (eV/Angst)
 -----------------------------------------------------------------------------------
      0.12347      2.02206     -2.19060         0.004465      0.000000      0.001218
     -2.64800      2.02206     -0.37086        -0.003977      0.000000      0.001397
     -4.12379      2.02206     -5.40259        -0.002220     -0.000000     -0.001445
     -2.72919     -0.00000     -3.34768        -0.001410      0.000000      0.000534
     -1.18967     -0.00000     -1.36797        -0.000393     -0.000000     -0.000903
     -4.75838      0.00000     -0.30497        -0.000716      0.000000      0.003262
     -0.16331      2.02206     -4.15125         0.004776     -0.000000     -0.004093
     -3.96758      2.02206     -3.26913        -0.000525      0.000000      0.000030
 -----------------------------------------------------------------------------------
    total drift:                                0.005525     -0.000070      0.000634
```

The levels, in eV, are:

```
on the mesh  k = -0.2000 0.3333 0.0000  highest filled 2.8864  lowest empty 6.2624
on the mesh  k = 0.0000 0.0000 0.3333  highest filled 2.7184  lowest empty 5.5706
```

The gap is 5.5706 − 2.8864 = 2.6842 eV.

Step 3:

```
point 1
DAV:  10    -0.189845473501E+03    0.16007E-06   -0.31312E-07  1848   0.846E-03
   1 F= -.18984547E+03 E0= -.18984547E+03  d E =-.210706-108
  in kB      -1.05003   -50.47938    -1.49988    -0.00000    -0.00000     0.17582
  largest force 27.6 meV/Å
point 2
DAV:  10    -0.189845610098E+03    0.39507E-06   -0.64554E-07  1896   0.101E-02
   1 F= -.18984561E+03 E0= -.18984561E+03  d E =-.157363-110
  in kB      -1.42767   -51.25708    -1.54443    -0.00000    -0.00000    -0.18518
  largest force 15.2 meV/Å
point 3
DAV:   9    -0.189845786196E+03    0.17840E-06   -0.81112E-07  2298   0.140E-02
   1 F= -.18984579E+03 E0= -.18984579E+03  d E =-.336693-108
  in kB      -1.16092   -50.94658    -1.14390    -0.00000    -0.00000     0.05932
  largest force 2.9 meV/Å
```

The last point's cell, positions and forces are:

```
  volume of cell :      157.89
      direct lattice vectors                 reciprocal lattice vectors
     0.000000016  4.165446500  0.000000006    -0.074916115  0.240070303 -0.027320713
     2.071177714  0.000000000 -5.679375460     0.002713388  0.000000000 -0.175086169
    -6.636623391 -2.082723225 -0.102850703    -0.149832231  0.000000001 -0.054641427

 POSITION                                       TOTAL-FORCE (eV/Angst)
 -----------------------------------------------------------------------------------
      0.11805      2.08272     -2.17049        -0.001885      0.000000      0.002211
     -2.60880      2.08272     -0.40187         0.000225     -0.000000     -0.000097
     -4.07183      2.08272     -5.37168         0.000246      0.000000     -0.002105
     -2.75530      0.00000     -3.30001        -0.000746      0.000000      0.000522
     -1.16340      0.00000     -1.38151         0.000572     -0.000000     -0.000383
     -4.70843      0.00000     -0.29815        -0.000693      0.000000      0.000096
     -0.16246      2.08272     -4.13149         0.001231     -0.000000     -0.000902
     -3.93828      2.08272     -3.23397         0.001050     -0.000000      0.000657
 -----------------------------------------------------------------------------------
    total drift:                                0.000797      0.000013      0.004876
```

The levels, in eV, are:

```
on the mesh  k = -0.2000 -0.3333 0.3333  highest filled 2.8195  lowest empty 6.1678
on the mesh  k = 0.0000 0.0000 0.3333  highest filled 2.6360  lowest empty 5.4601
```

The gap is 5.4601 − 2.8195 = 2.6406 eV.

Step 4:

```
point 1
DAV:  10    -0.189675789330E+03    0.30378E-06   -0.38944E-07  1840   0.988E-03
   1 F= -.18967579E+03 E0= -.18967579E+03  d E =-.440819-105
  in kB      -0.00075   -64.90346    -0.77836    -0.00000    -0.00000     0.79358
  largest force 23.5 meV/Å
point 2
DAV:  12    -0.189675893747E+03    0.16676E-06   -0.11124E-06  2232   0.115E-02
   1 F= -.18967589E+03 E0= -.18967589E+03  d E =-.894535E-79
  in kB      -1.77419   -66.94233    -2.01099    -0.00000    -0.00000    -0.69101
  largest force 32.9 meV/Å
point 3
DAV:  11    -0.189676566987E+03   -0.11925E-06   -0.78005E-07  2424   0.843E-03
   1 F= -.18967657E+03 E0= -.18967657E+03  d E =-.833815E-66
  in kB      -1.04835   -65.98067    -1.01894    -0.00000    -0.00000     0.37072
  largest force 6.7 meV/Å
point 4
DAV:   9    -0.189676795786E+03    0.24071E-06   -0.19335E-06  2974   0.190E-02
   1 F= -.18967680E+03 E0= -.18967680E+03  d E =-.790700E-66
  in kB      -1.35417   -66.37860    -1.35670    -0.00000    -0.00000    -0.04672
  largest force 3.5 meV/Å
```

The last point's cell, positions and forces are:

```
  volume of cell :      159.66
      direct lattice vectors                 reciprocal lattice vectors
     0.000000016  4.290409900  0.000000006    -0.075606189  0.233077963 -0.027548910
     2.050386088  0.000000000 -5.627151100     0.002790868  0.000000000 -0.176692899
    -6.575372008 -2.145204925 -0.103858142    -0.151212379  0.000000001 -0.055097820

 POSITION                                       TOTAL-FORCE (eV/Angst)
 -----------------------------------------------------------------------------------
      0.10702      2.14520     -2.14319        -0.001840      0.000000      0.000322
     -2.57430      2.14520     -0.42425         0.003123     -0.000000      0.001518
     -4.00518      2.14520     -5.33162         0.002566     -0.000000      0.000253
     -2.77933      0.00000     -3.24442        -0.000815      0.000000     -0.000874
     -1.13900      0.00000     -1.38663        -0.001082      0.000000      0.001632
     -4.67298      0.00000     -0.28346         0.000756     -0.000000      0.001025
     -0.15374      2.14520     -4.10552        -0.000858      0.000000     -0.001407
     -3.90076      2.14520     -3.19133        -0.001851      0.000000     -0.002469
 -----------------------------------------------------------------------------------
    total drift:                                0.003036      0.000050     -0.000337
```

The levels, in eV, are:

```
on the mesh  k = -0.4000 0.3333 0.0000  highest filled 2.7698  lowest empty 5.9473
on the mesh  k = 0.0000 0.0000 0.3333  highest filled 2.5338  lowest empty 5.3256
```

The gap is 5.3256 − 2.7698 = 2.5558 eV.

Step 5:

```
point 1
DAV:  10    -0.189459161963E+03    0.31023E-06   -0.38837E-07  1840   0.101E-02
   1 F= -.18945916E+03 E0= -.18945916E+03  d E =-.480456E-59
  in kB       0.13021   -77.82472     0.34896     0.00000    -0.00000     0.87670
  largest force 46.1 meV/Å
point 2
DAV:  13    -0.189458533984E+03   -0.26397E-06   -0.53250E-07  2088   0.738E-03
   1 F= -.18945853E+03 E0= -.18945853E+03  d E =-.138941E-47
  in kB      -2.01422   -81.21258    -3.87784    -0.00000    -0.00000    -1.32939
  largest force 100.5 meV/Å
point 3
DAV:  11    -0.189461117100E+03   -0.28586E-06   -0.33060E-06  2944   0.142E-02
   1 F= -.18946112E+03 E0= -.18946112E+03  d E =-.269249E-40
  in kB      -1.16723   -79.55144    -0.65646     0.00000    -0.00000     0.56390
  largest force 15.2 meV/Å
point 4
DAV:  11    -0.189461690058E+03   -0.20074E-07   -0.13762E-07  1840   0.769E-03
   1 F= -.18946169E+03 E0= -.18946169E+03  d E =-.474895E-37
  in kB      -1.47912   -80.41132    -1.61856    -0.00000    -0.00000    -0.09895
  largest force 7.7 meV/Å
```

The last point's cell, positions and forces are:

```
  volume of cell :      161.82
      direct lattice vectors                 reciprocal lattice vectors
     0.000000000  4.419122200  0.000000000    -0.076204578  0.226289284 -0.028029905
     2.052745384 -0.000000000 -5.580775036     0.002292798  0.000000000 -0.178343234
    -6.530404748 -2.209561100 -0.083955503    -0.152409155  0.000000000 -0.056059810

 POSITION                                       TOTAL-FORCE (eV/Angst)
 -----------------------------------------------------------------------------------
      0.09123      2.20956     -2.11017        -0.003121      0.000000      0.000036
     -2.54093      2.20956     -0.43795         0.003863      0.000000      0.002927
     -3.92010      2.20956     -5.28222         0.003016      0.000000      0.002834
     -2.80115     -0.00000     -3.18159        -0.001483     -0.000000     -0.001596
     -1.11543     -0.00000     -1.38428         0.000107      0.000000      0.001406
     -4.65049     -0.00000     -0.25757         0.000147      0.000000      0.002064
     -0.13755      2.20956     -4.07422         0.001721     -0.000000     -0.001197
     -3.85577      2.20956     -3.14051        -0.004249     -0.000000     -0.006474
 -----------------------------------------------------------------------------------
    total drift:                                0.001103     -0.000100      0.003914
```

The levels, in eV, are:

```
on the mesh  k = -0.4000 0.3333 0.0000  highest filled 2.7125  lowest empty 5.7680
on the mesh  k = 0.0000 0.0000 0.3333  highest filled 2.4226  lowest empty 5.1742
```

The gap is 5.1742 − 2.7125 = 2.4617 eV.

Step 6:

```
point 1
DAV:  10    -0.189117925423E+03    0.91093E-07   -0.43423E-07  1872   0.979E-03
   1 F= -.18911793E+03 E0= -.18911793E+03  d E =-.183883E-29
  in kB      -0.22735   -77.49245     0.18419    -0.00000    -0.00000     6.34842
  largest force 162.1 meV/Å
point 2
DAV:  11    -0.189166668791E+03    0.20556E-06   -0.10184E-06  2392   0.144E-02
   1 F= -.18916667E+03 E0= -.18916667E+03  d E =-.128920E-12
  in kB      -0.89462   -83.25284    -6.58774    -0.00000    -0.00000     5.08673
  largest force 187.6 meV/Å
point 3
DAV:  12    -0.189190946923E+03    0.23528E-06   -0.57212E-07  2064   0.782E-03
   1 F= -.18919095E+03 E0= -.18919095E+03  d E =-.903665E-15
  in kB      -2.01283   -89.40737   -14.36570    -0.00000    -0.00000     1.43896
  largest force 307.9 meV/Å
point 4
DAV:  12    -0.189201711791E+03    0.25406E-06   -0.23026E-07  1840   0.860E-03
   1 F= -.18920171E+03 E0= -.18920171E+03  d E =-.100789E-16
  in kB      -2.57997   -90.93243    -7.39648    -0.00000    -0.00000    -0.58744
  largest force 167.3 meV/Å
point 5
DAV:  11    -0.189203659240E+03   -0.53331E-07   -0.24942E-07  1838   0.894E-03
   1 F= -.18920366E+03 E0= -.18920366E+03  d E =-.439966E-21
  in kB      -1.34017   -92.01513    -1.48973    -0.00000    -0.00000    -0.78614
  largest force 143.2 meV/Å
point 6
DAV:  10    -0.189204207083E+03    0.30932E-06   -0.14209E-06  2816   0.122E-02
   1 F= -.18920421E+03 E0= -.18920421E+03  d E =-.384907E-23
  in kB      -0.97309   -92.49713    -0.50168    -0.00000    -0.00000    -0.02263
  largest force 81.4 meV/Å
point 7
DAV:   8    -0.189204316402E+03   -0.28595E-06   -0.21958E-06  3280   0.213E-02
   1 F= -.18920432E+03 E0= -.18920432E+03  d E =-.484526E-21
  in kB      -1.34264   -92.24359    -1.25753    -0.00000    -0.00000     0.05195
  largest force 12.9 meV/Å
point 8
DAV:   7    -0.189204350415E+03   -0.70520E-07   -0.53830E-07  2078   0.101E-02
   1 F= -.18920435E+03 E0= -.18920435E+03  d E =-.123064E-21
  in kB      -1.16841   -92.28893    -1.22234    -0.00000    -0.00000    -0.01579
  largest force 13.3 meV/Å
point 9
DAV:   7    -0.189204368958E+03   -0.16266E-06   -0.29266E-06  3704   0.134E-02
   1 F= -.18920437E+03 E0= -.18920437E+03  d E =-.789887E-22
  in kB      -1.10671   -92.32152    -1.17986    -0.00000    -0.00000    -0.02507
  largest force 5.5 meV/Å
```

The last point's cell, positions and forces are:

```
  volume of cell :      164.10
      direct lattice vectors                 reciprocal lattice vectors
     0.000000018  4.551695900  0.000000008    -0.076807012  0.219698333 -0.028832267
     2.078975312  0.000000001 -5.538235418     0.001127900  0.000000000 -0.180139530
    -6.494557490 -2.275847925 -0.040664103    -0.153614026  0.000000001 -0.057664535

 POSITION                                       TOTAL-FORCE (eV/Angst)
 -----------------------------------------------------------------------------------
      0.07383      2.27585     -2.07476         0.002622     -0.000000      0.004816
     -2.49897      2.27585     -0.44740        -0.001485      0.000000     -0.002033
     -3.81067      2.27585     -5.21632         0.000928     -0.000000      0.002608
     -2.82377      0.00000     -3.10522        -0.000388      0.000000     -0.001681
     -1.09112      0.00000     -1.37601         0.000307     -0.000000     -0.000125
     -4.63612      0.00000     -0.21186        -0.000665      0.000000      0.000419
     -0.10200      2.27585     -4.04101        -0.001301      0.000000     -0.000683
     -3.80622      2.27585     -3.07394        -0.000019      0.000000     -0.003320
 -----------------------------------------------------------------------------------
    total drift:                                0.002973     -0.000694      0.005433
```

The levels, in eV, are:

```
on the mesh  k = -0.4000 0.3333 0.0000  highest filled 2.6564  lowest empty 5.5569
on the mesh  k = 0.0000 0.0000 0.3333  highest filled 2.3232  lowest empty 5.0291
```

The gap is 5.0291 − 2.6564 = 2.3727 eV.

Step 7:

```
point 1
DAV:  11    -0.188892355746E+03    0.10567E-06   -0.20159E-07  1840   0.695E-03
   1 F= -.18889236E+03 E0= -.18889236E+03  d E =-.359043E-38
  in kB      -8.81579  -111.89938   -13.93751     0.00000     0.00000    -1.69968
  largest force 185.1 meV/Å
point 2
DAV:  12    -0.188909633230E+03    0.97711E-07   -0.23251E-07  1840   0.626E-03
   1 F= -.18890963E+03 E0= -.18890963E+03  d E =-.665488E-23
  in kB      -0.98412  -101.29671    -3.14252     0.00000     0.00000    -0.09720
  largest force 79.4 meV/Å
point 3
DAV:  13    -0.188909661458E+03    0.17939E-06   -0.17320E-07  1840   0.554E-03
   1 F= -.18890966E+03 E0= -.18890966E+03  d E =-.463532E-13
  in kB      -0.19867  -102.07517     1.42029    -0.00000     0.00000     0.02818
  largest force 65.0 meV/Å
point 4
DAV:  10    -0.188910926711E+03   -0.29322E-06   -0.75399E-07  2168   0.104E-02
   1 F= -.18891093E+03 E0= -.18891093E+03  d E =-.205238-125
  in kB      -1.11652  -102.21888    -0.87264    -0.00000     0.00000     0.07490
  largest force 12.3 meV/Å
point 5
DAV:   7    -0.188910931191E+03   -0.19421E-06   -0.61276E-07  1968   0.981E-03
   1 F= -.18891093E+03 E0= -.18891093E+03  d E =-.205590-116
  in kB      -1.14797  -102.13684    -1.31307     0.00000     0.00000    -0.01459
  largest force 1.9 meV/Å
```

The last point's cell, positions and forces are:

```
  volume of cell :      166.68
      direct lattice vectors                 reciprocal lattice vectors
     0.000000000  4.688246800 -0.000000000    -0.077373380  0.213299351 -0.029986015
     2.132162114  0.000000000 -5.501651051    -0.000838135 -0.000000000 -0.182088437
    -6.473719032 -2.344123400  0.029797902    -0.154746759 -0.000000000 -0.059972029

 POSITION                                       TOTAL-FORCE (eV/Angst)
 -----------------------------------------------------------------------------------
      0.05487      2.34412     -2.03946         0.000767      0.000000     -0.000419
     -2.45050      2.34412     -0.45386        -0.000792     -0.000000      0.000835
     -3.67728      2.34412     -5.13030         0.000699     -0.000000      0.001414
     -2.84584      0.00000     -3.01499        -0.000995     -0.000000      0.000473
     -1.06615      0.00000     -1.36003        -0.000168     -0.000000      0.000377
     -4.63671      0.00000     -0.14320        -0.000755      0.000000     -0.000532
     -0.05237      2.34412     -4.00751         0.000133      0.000000     -0.000591
     -3.75157      2.34412     -2.98733         0.001110      0.000000     -0.001557
 -----------------------------------------------------------------------------------
    total drift:                               -0.005149     -0.000621      0.005594
```

The levels, in eV, are:

```
on the mesh  k = 0.4000 0.3333 0.3333  highest filled 2.6062  lowest empty 5.0804
on the mesh  k = 0.0000 0.0000 0.3333  highest filled 2.2347  lowest empty 4.8823
```

The gap is 4.8823 − 2.6062 = 2.2761 eV.

Step 8:

```
point 1
DAV:  11    -0.188568541276E+03    0.29051E-06   -0.26251E-07  1840   0.743E-03
   1 F= -.18856854E+03 E0= -.18856854E+03  d E =-.269666E-70
  in kB      -8.04689  -119.02504   -13.64086    -0.00000    -0.00000    -2.00058
  largest force 179.5 meV/Å
point 2
DAV:  11    -0.188588123458E+03   -0.15344E-06   -0.15131E-06  2568   0.150E-02
   1 F= -.18858812E+03 E0= -.18858812E+03  d E =-.229322E-63
  in kB      -1.54490  -108.76382    -5.71160    -0.00000    -0.00000    -0.57714
  largest force 119.9 meV/Å
point 3
DAV:  12    -0.188588710003E+03    0.21242E-06   -0.10430E-07  1836   0.482E-03
   1 F= -.18858871E+03 E0= -.18858871E+03  d E =-.825994E-57
  in kB      -0.32171  -108.02682     1.50678    -0.00000    -0.00000    -0.03698
  largest force 60.4 meV/Å
point 4
DAV:   9    -0.188589521175E+03   -0.26850E-06   -0.44072E-07  1834   0.993E-03
   1 F= -.18858952E+03 E0= -.18858952E+03  d E =-.120314E-56
  in kB      -0.88572  -107.81755    -1.82873    -0.00000    -0.00000    -0.15338
  largest force 18.9 meV/Å
point 5
DAV:   9    -0.188589669645E+03   -0.24157E-06   -0.30697E-07  1840   0.122E-02
   1 F= -.18858967E+03 E0= -.18858967E+03  d E =-.356420E-55
  in kB      -1.13377  -107.37246    -1.93719    -0.00000    -0.00000    -0.10649
  largest force 17.2 meV/Å
point 6
DAV:   8    -0.188589731378E+03   -0.35453E-06   -0.42405E-07  1848   0.985E-03
   1 F= -.18858973E+03 E0= -.18858973E+03  d E =-.167667E-54
  in kB      -1.17484  -106.70469    -1.61937    -0.00000    -0.00000    -0.01709
  largest force 10.6 meV/Å
point 7
DAV:   7    -0.188589731514E+03    0.25205E-06   -0.30865E-07  1952   0.762E-03
   1 F= -.18858973E+03 E0= -.18858973E+03  d E =-.297058E-54
  in kB      -1.13985  -106.79188    -1.13400    -0.00000    -0.00000    -0.03902
  largest force 1.8 meV/Å
```

The last point's cell, positions and forces are:

```
  volume of cell :      168.94
      direct lattice vectors                 reciprocal lattice vectors
     0.000000000  4.828894200  0.000000000    -0.078234922  0.207086749 -0.032337412
     2.262628336 -0.000000000 -5.474048176    -0.005302467  0.000000000 -0.184871868
    -6.467684019 -2.414447100  0.185505120    -0.156469844  0.000000000 -0.064674824

 POSITION                                       TOTAL-FORCE (eV/Angst)
 -----------------------------------------------------------------------------------
      0.03447      2.41445     -2.01064        -0.000365     -0.000000     -0.000636
     -2.34642      2.41445     -0.45931         0.001415     -0.000000     -0.000696
     -3.44217      2.41445     -4.96724         0.001494     -0.000000     -0.000999
     -2.88008     -0.00000     -2.86113        -0.000951      0.000000     -0.000027
     -1.02943     -0.00000     -1.32511        -0.000172      0.000000      0.000980
     -4.65954     -0.00000      0.00870        -0.000444      0.000000      0.000981
      0.06212      2.41445     -3.97635        -0.000113      0.000000      0.000667
     -3.68373      2.41445     -2.82633        -0.000865     -0.000000     -0.000271
 -----------------------------------------------------------------------------------
    total drift:                               -0.007181     -0.000526     -0.003262
```

The levels, in eV, are:

```
on the mesh  k = 0.4000 0.3333 0.3333  highest filled 2.6049  lowest empty 4.8485
on the mesh  k = 0.4000 0.0000 0.0000  highest filled 2.3930  lowest empty 4.7006
```

The gap is 4.7006 − 2.6049 = 2.0957 eV.

Step 9:

```
point 1
DAV:  14    -0.188231977018E+03   -0.35738E-06   -0.16526E-07  1840   0.617E-03
   1 F= -.18823198E+03 E0= -.18823198E+03  d E =-.198179E-16
  in kB      -7.86640  -121.65906   -12.70005     0.00000     0.00000    -2.10193
  largest force 190.8 meV/Å
point 2
DAV:  16    -0.188264637967E+03    0.33220E-06   -0.11111E-06  2624   0.909E-03
   1 F= -.18826464E+03 E0= -.18826464E+03  d E =-.327638E-23
  in kB      -1.52058  -110.16398    -7.92085     0.00000     0.00000    -2.43860
  largest force 127.8 meV/Å
point 3
DAV:  17    -0.188286747302E+03    0.10167E-06   -0.10896E-07  1832   0.538E-03
   1 F= -.18828675E+03 E0= -.18828675E+03  d E =-.707176E-27
  in kB       2.78874   -98.97352    -7.92387     0.00000     0.00000    -2.09129
  largest force 267.5 meV/Å
point 4
DAV:  16    -0.188304669727E+03    0.17630E-06   -0.94200E-08  1840   0.512E-03
   1 F= -.18830467E+03 E0= -.18830467E+03  d E =-.922546-107
  in kB       4.46814   -88.65580    -6.58200     0.00000     0.00000    -0.67585
  largest force 350.9 meV/Å
point 5
DAV:  18    -0.188316355215E+03    0.22471E-06   -0.79927E-08  1728   0.436E-03
   1 F= -.18831636E+03 E0= -.18831636E+03  d E =-.246685E-70
  in kB       5.21581   -81.65322     6.55084     0.00000     0.00000    -0.52948
  largest force 326.0 meV/Å
point 6
DAV:  11    -0.188321548312E+03    0.35435E-06   -0.19250E-06  2752   0.181E-02
   1 F= -.18832155E+03 E0= -.18832155E+03  d E =-.125498E-97
  in kB      -2.72397   -81.77910   -10.42717    -0.00000     0.00000     1.34547
  largest force 482.4 meV/Å
point 7
DAV:  18    -0.188282055014E+03    0.33071E-07   -0.90400E-08  1840   0.478E-03
   1 F= -.18828206E+03 E0= -.18828206E+03  d E =-.996229E-93
  in kB      -4.96643   -90.46465    13.77936     0.00000     0.00000    -3.96493
  largest force 1251.3 meV/Å
point 8
DAV:  18    -0.188339113806E+03    0.21357E-06   -0.85920E-08  1840   0.485E-03
   1 F= -.18833911E+03 E0= -.18833911E+03  d E =-.409909E-85
  in kB      -1.06565   -82.48232    -0.48363    -0.00000     0.00000     1.37507
  largest force 363.4 meV/Å
point 9
DAV:  11    -0.188343852388E+03    0.20536E-06   -0.39308E-06  2928   0.185E-02
   1 F= -.18834385E+03 E0= -.18834385E+03  d E =-.114381E-76
  in kB       0.59720   -78.84286     4.92382     0.00000     0.00000    -2.08244
  largest force 276.6 meV/Å
point 10
DAV:  13    -0.188350218286E+03   -0.24900E-07   -0.13658E-07  1838   0.653E-03
   1 F= -.18835022E+03 E0= -.18835022E+03  d E =-.271778E-96
  in kB      -2.61704   -81.10930    -1.36816     0.00000     0.00000    -1.80336
  largest force 119.1 meV/Å
point 11
DAV:  20    -0.188355035339E+03   -0.35305E-06   -0.82444E-08  1576   0.458E-03
   1 F= -.18835504E+03 E0= -.18835504E+03  d E =-.698531-117
  in kB      -2.60610   -77.14773    -5.73779    -0.00000     0.00000     1.33262
  largest force 110.5 meV/Å
point 12
DAV:  13    -0.188357880590E+03    0.65063E-07   -0.14776E-07  1840   0.667E-03
   1 F= -.18835788E+03 E0= -.18835788E+03  d E =-.845361-117
  in kB      -2.28042   -75.95776    -2.68784    -0.00000     0.00000    -0.01511
  largest force 79.7 meV/Å
point 13
DAV:  12    -0.188358035677E+03   -0.83524E-07   -0.14372E-07  1832   0.639E-03
   1 F= -.18835804E+03 E0= -.18835804E+03  d E =-.187298-118
  in kB      -0.91962   -74.78353    -1.93431    -0.00000     0.00000     0.85784
  largest force 36.3 meV/Å
point 14
DAV:  15    -0.188358369398E+03    0.18006E-06   -0.25876E-06  3168   0.143E-02
   1 F= -.18835837E+03 E0= -.18835837E+03  d E =-.941256-119
  in kB      -1.19811   -74.76975    -1.24845    -0.00000     0.00000    -0.10219
  largest force 55.6 meV/Å
point 15
DAV:  24    -0.188351760989E+03   -0.32338E-06   -0.35096E-06  2592   0.155E-02
   1 F= -.18835176E+03 E0= -.18835176E+03  d E =-.212635-116
  in kB      -1.03126   -72.29217    -0.21830    -0.00000     0.00000    -2.41001
  largest force 384.9 meV/Å
point 16
DAV:  17    -0.188358335085E+03   -0.10808E-06   -0.17807E-06  2992   0.129E-02
   1 F= -.18835834E+03 E0= -.18835834E+03  d E =-.158896-114
  in kB      -1.21273   -74.75218    -1.00109    -0.00000     0.00000    -0.22000
  largest force 30.7 meV/Å
point 17
DAV:   7    -0.188358373391E+03   -0.25498E-06   -0.31926E-07  1822   0.915E-03
   1 F= -.18835837E+03 E0= -.18835837E+03  d E =-.589066-116
  in kB      -1.14867   -74.71129    -1.14952    -0.00000     0.00000    -0.04988
  largest force 19.1 meV/Å
```

The last point's cell, positions and forces are:

```
  volume of cell :      169.55
      direct lattice vectors                 reciprocal lattice vectors
     0.000000000  4.973761000 -0.000000000    -0.081569791  0.201055097 -0.042469334
     2.895511424  0.000000000 -5.561336528    -0.025972297 -0.000000000 -0.193335375
    -6.590694137 -2.486880500  0.885380974    -0.163139581 -0.000000000 -0.084938669

 POSITION                                       TOTAL-FORCE (eV/Angst)
 -----------------------------------------------------------------------------------
      0.09458      2.48688     -2.26928         0.000970      0.000000     -0.002292
     -1.62598      2.48688     -0.46743        -0.001078      0.000000     -0.008356
     -2.90768      2.48688     -4.21755        -0.001238      0.000000     -0.000406
     -3.01954     -0.00000     -2.24737         0.002528     -0.000000      0.000477
     -0.87623     -0.00000     -1.29988         0.000300      0.000000     -0.001161
     -2.24648      0.00000     -4.76137         0.000962      0.000000     -0.003735
      0.72154      2.48688     -4.12284        -0.005099     -0.000000      0.018393
     -3.46631      2.48688     -2.09976         0.002656      0.000000     -0.002921
 -----------------------------------------------------------------------------------
    total drift:                               -0.003455     -0.000329     -0.004827
```

The levels, in eV, are:

```
on the mesh  k = 0.4000 0.3333 0.3333  highest filled 2.7142  lowest empty 5.0276
on the mesh  k = 0.4000 0.0000 0.0000  highest filled 2.5961  lowest empty 4.7189
```

The gap is 4.7189 − 2.7142 = 2.0047 eV.

The table follows the longest of each kind of bond that the unstrained crystal has, which are the contacts within 1.2 times an atom's nearest distance and under 1 Å longer than the sum of the covalent radii, or else under 1.1 times that sum, counting only a cation's distances to anions. Together, the steps are:

| strain (%) | stress (GPa) | energy (meV/atom) | volume (Å³/atom) | space group | gap on the mesh (eV) | longest Ba–O (Å) | longest Hg–O (Å) | longest Pb–O (Å) | longest Sr–O (Å) |
| --- | --- | --- | --- | --- | --- | --- | --- | --- | --- |
| 0.00 | -0.012 | 0.00 | 19.249 | Cm | 2.754 | 2.870 | 1.999 | 2.329 | 2.635 |
| 3.00 | 1.693 | 3.05 | 19.398 | Cm | 2.727 | 2.894 | 1.994 | 2.351 | 2.658 |
| 6.09 | 3.351 | 12.17 | 19.561 | Cm | 2.684 | 2.923 | 1.990 | 2.372 | 2.685 |
| 9.27 | 4.968 | 27.33 | 19.736 | Cm | 2.641 | 2.959 | 1.986 | 2.396 | 2.718 |
| 12.55 | 6.513 | 48.45 | 19.958 | Cm | 2.556 | 3.004 | 1.981 | 2.421 | 2.755 |
| 15.93 | 7.918 | 75.34 | 20.227 | Cm | 2.462 | 3.060 | 1.977 | 2.449 | 2.795 |
| 19.41 | 9.111 | 107.50 | 20.513 | Cm | 2.373 | 3.131 | 1.974 | 2.479 | 2.833 |
| 22.99 | 10.094 | 144.18 | 20.835 | Cm | 2.276 | 3.220 | 1.971 | 2.513 | 2.869 |
| 26.68 | 10.561 | 184.33 | 21.117 | Cm | 2.096 | 3.376 | 1.966 | 2.545 | 2.883 |
| 30.48 | 7.354 | 213.25 | 21.194 | Cm | 2.005 | 4.489 | 1.983 | 2.531 | 2.840 |

In the relaxed steps the other five stresses stay within 0.042 GPa of the unstrained cell's. The first step's rise in stress over its strain is 56.8 GPa, where the elastic tensor, calculated separately, gives 59.4 for a very small one. The work of a step is the mean of stress times volume at its two ends, times its logarithmic strain, summed over the components. Up to step 8 that comes to 183.5 meV per atom, against a rise in energy of 184.3.

The highest stress is 10.56 GPa, at step 8, so the peak lies at a strain between 23.0 and 30.5%. If the curve bends downwards, no step rises by more than the one before it, so the peak is at most 2 × 10.094 − 9.111 = 11.08 GPa. The strength is then 10.56 to 11.08 GPa. At step 9 the bond that has stretched most in proportion, which need not be the longest, is Ba–O, from 2.87 Å at rest to 4.49. By the last relaxed step a new bond has formed, Pb–O, from 3.28 Å at rest to 2.46, so the structure is rearranging and not only stretching. A contact that was no bond at rest counts as a new one once it comes from beyond 1.25 to within 1.15 times its atom's nearest distance at rest, or from beyond 1.5 to within 1.2, if it is then under 1 Å longer than the sum of the covalent radii.

### The shear on (1 0 0) along [0 1 0]

In Cartesian axes the plane's normal is (0.93, 0.00, 0.36), and the side that it faces slides along (0.00, 1.00, 0.00). Each step adds a strain of 4% to the last cell. At step 6 the stress fell when the relaxation started from the guess, so that run is set aside, and from that step on the listings are of runs without one.

Step 1:

```
point 1
DAV:  10    -0.190044528589E+03    0.98067E-07   -0.47293E-07  1864   0.928E-03
   1 F= -.19004453E+03 E0= -.19004453E+03  d E =-.139946E-12
  in kB      -1.19119    -1.29601    -1.51240    -9.32739    -3.84207    -0.03496
  largest force 31.9 meV/Å
point 2
DAV:  10    -0.190045029702E+03   -0.27310E-06   -0.30965E-06  3168   0.177E-02
   1 F= -.19004503E+03 E0= -.19004503E+03  d E =-.579874-135
  in kB      -1.09077    -1.20166    -1.17808    -9.32767    -3.58896    -0.03771
  largest force 6.2 meV/Å
```

The last point's cell, positions and forces are:

```
  volume of cell :      154.08
      direct lattice vectors                 reciprocal lattice vectors
     0.001402894  3.807941832 -0.003657664    -0.082214788  0.262609296 -0.031280516
     2.247699205  0.006440245 -5.853574936     0.000011277 -0.000164094 -0.170831624
    -6.913177512 -2.164107212  0.001622417    -0.144664301 -0.000000061 -0.055549273

 POSITION                                       TOTAL-FORCE (eV/Angst)
 -----------------------------------------------------------------------------------
      0.13555      1.85232     -2.21672        -0.001458      0.002035      0.001891
     -2.73814      1.80815     -0.29248        -0.005826     -0.000626      0.001938
     -4.20308      1.71315     -5.44159         0.002181     -0.000149     -0.002387
     -2.67342     -0.17949     -3.42153         0.000224     -0.001149     -0.000776
     -1.24331     -0.05710     -1.32555        -0.000361      0.000055      0.000092
     -4.89377     -0.19565     -0.30103         0.000009     -0.001009      0.001624
     -0.14668      1.83736     -4.17739         0.000585     -0.000594     -0.003361
     -4.00938      1.72337     -3.32126         0.004646      0.001437      0.000980
 -----------------------------------------------------------------------------------
    total drift:                                0.000959      0.000230     -0.002205
```

The levels, in eV, are:

```
on the mesh  k = 0.0000 0.3333 0.0000  highest filled 3.0017  lowest empty 5.8671
on the mesh  k = 0.0000 0.0000 0.3333  highest filled 2.8283  lowest empty 5.7535
```

The gap is 5.7535 − 3.0017 = 2.7518 eV.

Step 2:

```
point 1
DAV:  10    -0.189988745435E+03    0.10660E-06   -0.65320E-07  2008   0.916E-03
   1 F= -.18998875E+03 E0= -.18998875E+03  d E =-.224029E-34
  in kB      -1.07459    -1.32920    -1.03884   -17.89682    -7.10899    -0.24504
  largest force 15.9 meV/Å
point 2
DAV:  10    -0.189988979291E+03   -0.27758E-08   -0.58017E-07  1920   0.941E-03
   1 F= -.18998898E+03 E0= -.18998898E+03  d E =-.553644-113
  in kB      -1.00096    -1.16342    -1.17211   -17.73662    -6.87103     0.01050
  largest force 4.2 meV/Å
```

The last point's cell, positions and forces are:

```
  volume of cell :      154.59
      direct lattice vectors                 reciprocal lattice vectors
     0.003022660  3.793138874 -0.007827092    -0.091665832  0.263634726 -0.034999841
     2.279776920  0.013939623 -5.865817410    -0.000503871 -0.000351786 -0.170675892
    -6.957660619 -2.415791622  0.025519739    -0.143931393 -0.000000735 -0.055939600

 POSITION                                       TOTAL-FORCE (eV/Angst)
 -----------------------------------------------------------------------------------
      0.13145      1.79156     -2.21341         0.004072     -0.000109     -0.001082
     -2.75051      1.70860     -0.27986        -0.002201     -0.001133      0.000702
     -4.20848      1.51645     -5.43991         0.000155     -0.000830      0.000005
     -2.66885     -0.35585     -3.42216        -0.000240     -0.001477      0.000262
     -1.25357     -0.11541     -1.31333         0.000464      0.000015      0.001048
     -4.93278     -0.39178     -0.29785        -0.003085     -0.000497      0.000178
     -0.13948      1.76357     -4.17490        -0.001312      0.002326     -0.001605
     -4.00835      1.53815     -3.32218         0.002147      0.001704      0.000490
 -----------------------------------------------------------------------------------
    total drift:                                0.004084      0.000184     -0.002832
```

The levels, in eV, are:

```
on the mesh  k = 0.0000 0.3333 0.0000  highest filled 2.9837  lowest empty 5.8217
on the mesh  k = 0.0000 0.0000 0.3333  highest filled 2.8100  lowest empty 5.7270
```

The gap is 5.7270 − 2.9837 = 2.7433 eV.

Step 3:

```
point 1
DAV:  10    -0.189901139673E+03    0.13322E-06   -0.45830E-07  1856   0.979E-03
   1 F= -.18990114E+03 E0= -.18990114E+03  d E =-.193918-116
  in kB      -1.12239    -1.43650    -0.82420   -24.63837    -9.52840    -0.19231
  largest force 20.5 meV/Å
point 2
DAV:  10    -0.189901305407E+03    0.10010E-06   -0.48567E-07  2056   0.920E-03
   1 F= -.18990131E+03 E0= -.18990131E+03  d E =-.486726E-96
  in kB      -1.14949    -1.14628    -1.25289   -24.48968    -9.38893     0.04241
  largest force 8.2 meV/Å
```

The last point's cell, positions and forces are:

```
  volume of cell :      155.27
      direct lattice vectors                 reciprocal lattice vectors
     0.005647003  3.770246022 -0.014533365    -0.100910430  0.265236818 -0.038654709
     2.323986096  0.026924911 -5.882154189    -0.001151749 -0.000655371 -0.170463790
    -7.023997309 -2.663899467  0.057699795    -0.142831275 -0.000003599 -0.056431366

 POSITION                                       TOTAL-FORCE (eV/Angst)
 -----------------------------------------------------------------------------------
      0.13033      1.72395     -2.21156         0.003752      0.001850     -0.000762
     -2.76328      1.61875     -0.26590         0.000001     -0.000510     -0.000213
     -4.22600      1.31598     -5.43547        -0.000071      0.000352      0.000041
     -2.66630     -0.53032     -3.42316         0.001192      0.001218     -0.000376
     -1.26887     -0.17398     -1.29828         0.000393     -0.002124      0.000552
     -4.99633     -0.59511     -0.29257        -0.001243      0.000802     -0.000487
     -0.12691      1.69575     -4.17407        -0.006942     -0.004301      0.000102
     -4.01194      1.35054     -3.32126         0.002918      0.002713      0.001143
 -----------------------------------------------------------------------------------
    total drift:                               -0.000301     -0.000661      0.000593
```

The levels, in eV, are:

```
on the mesh  k = 0.0000 0.3333 0.0000  highest filled 2.9596  lowest empty 5.7721
on the mesh  k = 0.0000 0.0000 0.3333  highest filled 2.7881  lowest empty 5.6992
```

The gap is 5.6992 − 2.9596 = 2.7396 eV.

Step 4:

```
point 1
DAV:  10    -0.189788471888E+03    0.86256E-07   -0.44405E-07  1848   0.973E-03
   1 F= -.18978847E+03 E0= -.18978847E+03  d E =-.291063E-96
  in kB      -1.50076    -0.50830    -0.62796   -28.12988   -10.30817     0.56375
  largest force 24.4 meV/Å
point 2
DAV:  13    -0.189788658882E+03    0.13756E-06   -0.50114E-07  1838   0.113E-02
   1 F= -.18978866E+03 E0= -.18978866E+03  d E =-.316460E-90
  in kB      -1.75417    -1.09245    -2.31196   -29.58457   -12.10820    -1.14202
  largest force 38.9 meV/Å
point 3
DAV:  11    -0.189790175378E+03    0.12095E-06   -0.47861E-07  2208   0.848E-03
   1 F= -.18979018E+03 E0= -.18979018E+03  d E =-.640729E-79
  in kB      -1.29799    -1.15154    -1.07460   -28.80312   -11.02628    -0.04823
  largest force 12.5 meV/Å
point 4
DAV:   7    -0.189790218292E+03   -0.12219E-06   -0.36170E-06  3598   0.199E-02
   1 F= -.18979022E+03 E0= -.18979022E+03  d E =-.309161E-76
  in kB      -1.18154    -1.15524    -1.20696   -28.93155   -11.19223    -0.01711
  largest force 3.3 meV/Å
```

The last point's cell, positions and forces are:

```
  volume of cell :      156.10
      direct lattice vectors                 reciprocal lattice vectors
     0.009333050  3.743277505 -0.024110894    -0.110016099  0.267147967 -0.042213779
     2.376444096  0.046254838 -5.900685255    -0.001861901 -0.001091831 -0.170230264
    -7.105996035 -2.911138829  0.096393761    -0.141493393 -0.000014265 -0.056985212

 POSITION                                       TOTAL-FORCE (eV/Angst)
 -----------------------------------------------------------------------------------
      0.12897      1.65089     -2.21018         0.000676     -0.000732      0.002295
     -2.77176      1.54707     -0.25226        -0.001266     -0.000627      0.000124
     -4.25188      1.11202     -5.42854         0.000905      0.001867     -0.002560
     -2.66460     -0.70185     -3.42553        -0.001529      0.000116      0.000126
     -1.28927     -0.23382     -1.27917        -0.000011      0.000326     -0.000420
     -5.08000     -0.80885     -0.28675         0.000575      0.000838     -0.000679
     -0.11184      1.63456     -4.17409         0.002259      0.000036      0.000699
     -4.01665      1.16314     -3.31895        -0.001608     -0.001823      0.000415
 -----------------------------------------------------------------------------------
    total drift:                                0.000483      0.000057      0.000108
```

The levels, in eV, are:

```
on the mesh  k = 0.0000 0.3333 0.0000  highest filled 2.9271  lowest empty 5.7186
on the mesh  k = 0.0000 0.0000 0.3333  highest filled 2.7597  lowest empty 5.6701
```

The gap is 5.6701 − 2.9271 = 2.7430 eV.

Step 5:

```
point 1
DAV:  10    -0.189654530006E+03    0.95795E-07   -0.51975E-07  1880   0.102E-02
   1 F= -.18965453E+03 E0= -.18965453E+03  d E =-.941371E-61
  in kB       0.10436     0.00048    -0.41435   -25.98430    -8.12491     2.04151
  largest force 72.9 meV/Å
point 2
DAV:  13    -0.189665587406E+03    0.14028E-06   -0.30307E-07  1840   0.117E-02
   1 F= -.18966559E+03 E0= -.18966559E+03  d E =-.206427E-82
  in kB      -3.08603    -1.79896    -5.18156   -28.76382   -11.60356    -1.66320
  largest force 153.2 meV/Å
point 3
DAV:  11    -0.189667848132E+03   -0.32040E-07   -0.83139E-07  2328   0.797E-03
   1 F= -.18966785E+03 E0= -.18966785E+03  d E =-.203251E-69
  in kB      -1.38559    -1.33895    -1.47459   -29.14712   -11.27453    -0.17728
  largest force 25.8 meV/Å
point 4
DAV:  10    -0.189668103892E+03   -0.24969E-07   -0.62250E-07  1952   0.859E-03
   1 F= -.18966810E+03 E0= -.18966810E+03  d E =-.790146E-71
  in kB      -1.15949    -1.13623    -1.46644   -29.56352   -11.51799    -0.23005
  largest force 8.0 meV/Å
point 5
DAV:  10    -0.189668150993E+03   -0.13669E-06   -0.34569E-07  1848   0.808E-03
   1 F= -.18966815E+03 E0= -.18966815E+03  d E =-.309642E-70
  in kB      -0.99616    -1.11955    -1.48402   -29.96116   -11.69782    -0.20311
  largest force 4.8 meV/Å
```

The last point's cell, positions and forces are:

```
  volume of cell :      157.49
      direct lattice vectors                 reciprocal lattice vectors
     0.017262474  3.726426490 -0.046523958    -0.119215350  0.268346459 -0.044806993
     2.425487362  0.089610523 -5.916680443    -0.002347701 -0.002111654 -0.170008091
    -7.199706116 -3.175348067  0.138863928    -0.139971306 -0.000067984 -0.057380947

 POSITION                                       TOTAL-FORCE (eV/Angst)
 -----------------------------------------------------------------------------------
      0.13150      1.60225     -2.21679        -0.000245     -0.001451     -0.004005
     -2.74468      1.54908     -0.25019        -0.002249     -0.000436      0.002143
     -4.29608      0.88631     -5.42535        -0.001041     -0.001035     -0.000280
     -2.69014     -0.89808     -3.42471         0.000054     -0.000421      0.000240
     -1.31645     -0.26566     -1.27326         0.000810      0.000269     -0.001034
     -5.18989     -1.08124     -0.26945        -0.000573      0.000241     -0.000317
     -0.07628      1.63456     -4.18400         0.001555      0.003092      0.003253
     -4.04240      0.95531     -3.31872         0.001689     -0.000260      0.000000
 -----------------------------------------------------------------------------------
    total drift:                                0.001476      0.002913      0.000397
```

The levels, in eV, are:

```
on the mesh  k = 0.0000 0.3333 0.0000  highest filled 2.8546  lowest empty 5.6403
on the mesh  k = 0.0000 0.0000 0.3333  highest filled 2.6918  lowest empty 5.6109
```

The gap is 5.6109 − 2.8546 = 2.7563 eV.

Step 6:

```
point 1
DAV:  10    -0.189521049857E+03   -0.37144E-08   -0.35365E-07  1840   0.916E-03
   1 F= -.18952105E+03 E0= -.18952105E+03  d E =-.396535E-64
  in kB       6.10376    -2.80304    -0.60161   -40.87291   -12.09766     0.01299
  largest force 194.6 meV/Å
point 2
DAV:  11    -0.189539497582E+03   -0.28152E-06   -0.37726E-06  3880   0.223E-02
   1 F= -.18953950E+03 E0= -.18953950E+03  d E =-.412827E-50
  in kB       0.89789    -0.35012    -4.16710   -29.11102   -11.24750    -1.02253
  largest force 145.8 meV/Å
point 3
DAV:  11    -0.189541912300E+03    0.19331E-06   -0.18762E-06  2864   0.175E-02
   1 F= -.18954191E+03 E0= -.18954191E+03  d E =-.360316E-72
  in kB      -3.17834    -0.80072     0.00253   -28.42314   -11.75703    -0.50255
  largest force 100.1 meV/Å
point 4
DAV:  11    -0.189544068309E+03    0.38121E-07   -0.23500E-07  1840   0.987E-03
   1 F= -.18954407E+03 E0= -.18954407E+03  d E =-.709135E-61
  in kB      -1.54366    -1.31293    -1.04056   -29.16333   -11.23426     0.14266
  largest force 12.7 meV/Å
point 5
DAV:  10    -0.189544236026E+03   -0.41704E-07   -0.16370E-06  2784   0.127E-02
   1 F= -.18954424E+03 E0= -.18954424E+03  d E =-.633491E-65
  in kB      -1.52932    -1.20896    -1.43119   -28.84080   -11.01504    -0.12153
  largest force 13.5 meV/Å
point 6
DAV:   8    -0.189544294063E+03    0.20448E-06   -0.53174E-07  1992   0.131E-02
   1 F= -.18954429E+03 E0= -.18954429E+03  d E =-.123056E-63
  in kB      -1.43869    -1.12014    -1.23857   -28.82594   -10.91235     0.06889
  largest force 12.0 meV/Å
point 7
DAV:  10    -0.189543979111E+03    0.27545E-07   -0.38782E-06  2920   0.212E-02
   1 F= -.18954398E+03 E0= -.18954398E+03  d E =-.148777E-61
  in kB      -1.29308    -0.97956    -0.72780   -28.23322   -10.58904     0.35860
  largest force 19.2 meV/Å
point 8
DAV:  10    -0.189544307864E+03   -0.26166E-06   -0.12093E-06  2520   0.124E-02
   1 F= -.18954431E+03 E0= -.18954431E+03  d E =-.188831E-63
  in kB      -1.27864    -1.07076    -1.03676   -28.69176   -10.87018     0.11451
  largest force 7.4 meV/Å
```

The last point's cell, positions and forces are:

```
  volume of cell :      159.11
      direct lattice vectors                 reciprocal lattice vectors
     0.029255606  3.711074948 -0.076862426    -0.128596161  0.269505244 -0.046940980
     2.482881993  0.150586622 -5.937353779    -0.002948176 -0.003492489 -0.169746647
    -7.305078258 -3.451198920  0.197882742    -0.138408118 -0.000107719 -0.057882225

 POSITION                                       TOTAL-FORCE (eV/Angst)
 -----------------------------------------------------------------------------------
      0.13903      1.57915     -2.22717         0.000929      0.000088     -0.000215
     -2.71449      1.58587     -0.24249         0.001198      0.000254     -0.002684
     -4.33755      0.63731     -5.42500        -0.000937      0.001344      0.001780
     -2.72606     -1.11820     -3.41646         0.001180      0.002611     -0.000093
     -1.34155     -0.26836     -1.27155        -0.001741      0.001852      0.000640
     -5.30231     -1.39185     -0.23529         0.001051     -0.000037      0.000614
     -0.03056      1.67361     -4.19588        -0.002136     -0.006869     -0.001908
     -4.07748      0.72622     -3.32149         0.000456      0.000758      0.001866
 -----------------------------------------------------------------------------------
    total drift:                               -0.001673     -0.005273     -0.000378
```

The levels, in eV, are:

```
on the mesh  k = -0.2000 0.3333 0.3333  highest filled 2.7683  lowest empty 5.9628
on the mesh  k = 0.0000 0.0000 0.3333  highest filled 2.6009  lowest empty 5.5378
```

The gap is 5.5378 − 2.7683 = 2.7695 eV.

The table follows the longest of each kind of bond that the unstrained crystal has, which are the contacts within 1.2 times an atom's nearest distance and under 1 Å longer than the sum of the covalent radii, or else under 1.1 times that sum, counting only a cation's distances to anions. Together, the steps are:

| strain (%) | stress (GPa) | energy (meV/atom) | volume (Å³/atom) | space group | gap on the mesh (eV) | longest Ba–O (Å) | longest Hg–O (Å) | longest Pb–O (Å) | longest Sr–O (Å) |
| --- | --- | --- | --- | --- | --- | --- | --- | --- | --- |
| 0.00 | 0.000 | 0.00 | 19.249 | Cm | 2.754 | 2.870 | 1.999 | 2.329 | 2.635 |
| 4.00 | 0.999 | 2.42 | 19.260 | P1 | 2.752 | 2.943 | 1.999 | 2.330 | 2.662 |
| 7.97 | 1.902 | 9.43 | 19.323 | P1 | 2.743 | 3.029 | 1.999 | 2.328 | 2.685 |
| 11.92 | 2.623 | 20.39 | 19.408 | P1 | 2.740 | 3.145 | 1.999 | 2.326 | 2.694 |
| 15.84 | 3.102 | 34.27 | 19.512 | P1 | 2.743 | 3.298 | 1.999 | 2.323 | 2.680 |
| 19.81 | 3.216 | 49.53 | 19.686 | P1 | 2.756 | 3.591 | 1.998 | 2.325 | 2.630 |
| 23.83 | 3.068 | 65.01 | 19.889 | P1 | 2.769 | 3.945 | 1.995 | 2.328 | 2.691 |

In the relaxed steps the other five stresses stay within 0.025 GPa of the unstrained cell's. The first step's rise in stress over its strain is 25.0 GPa, where the elastic tensor, calculated separately, gives 25.2 for a very small one. The work of a step is the mean of stress times volume at its two ends, times its logarithmic strain, summed over the components. Up to step 5 that comes to 49.1 meV per atom, against a rise in energy of 49.5.

The highest stress is 3.22 GPa, at step 5, so the peak lies at a strain between 15.8 and 23.8%. If the curve bends downwards, no step rises by more than the one before it, so the peak is at most 2 × 3.102 − 2.623 = 3.58 GPa. The strength is then 3.22 to 3.58 GPa. At step 6 the bond that has stretched most in proportion, which need not be the longest, is Ba–O, from 2.87 Å at rest to 3.95.

### All the loads

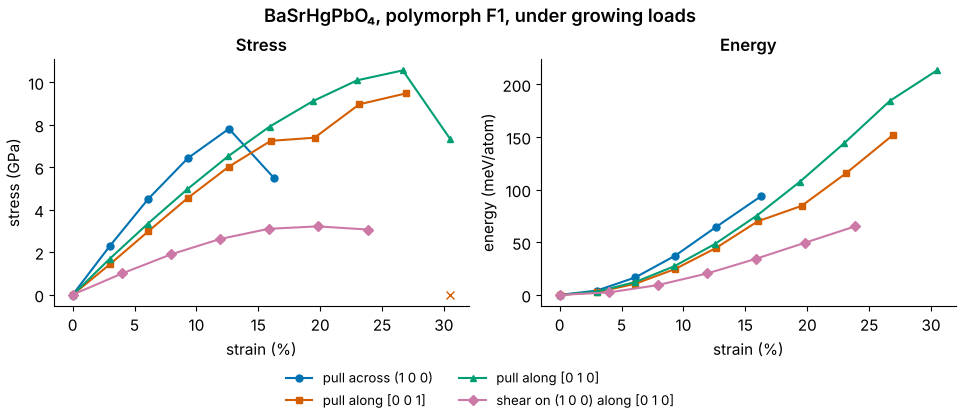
The stress (left) and the energy (right) of polymorph F1 along each load, with the other strains and the atoms relaxed at every step. A curve's peak, which lies near its highest point, is its ideal strength. A curve that ends without a peak gives only a lower bound on its strength. A cross at zero stress marks the strain of a further step, which isn't drawn since its atoms didn't settle.

In the pull along [0 0 1], step 6 stopped short of the limits, with a force of 28 meV/Å. In the pull along [0 0 1], the atoms were still moving when the last step stopped, with a force of 48 meV/Å. By then the volume had changed by +8.6% in that step, so the structure may have been changing into another. These strengths are for a perfect crystal at 0 K, with its symmetry kept, and along these loads alone. The weakest direction may be another, and vibrations and flaws would lower them all. Their ranges come from the steps' size alone, and leave out the k-mesh and the functional's error.

## Optical properties of BaSrHgPbO4 in polymorph F1

Values are for ordering F1-1 (Cm) alone. It stands for 99% of this polymorph's weight at 300 K, which includes any orderings that have no DFT of their own.

#### Set-up

The cell has 8 atoms, and these vectors in Å, which fix the axes x, y and z and all fractional coordinates: a₁ = (0.0000, 3.8103, 0.0000); a₂ = (-2.2664, 0.0000, 5.8441); a₃ = (6.9047, -1.9052, 0.0246). The ground state is that of r²SCAN+rVV10 in VASP, at 600 eV on a 6×4×4 mesh, with 80 valence electrons.

```
       N       E                     dE             d eps       ncg     rms          rms(c)
DAV:   1    -0.190161052552E+03   -0.19016E+03   -0.20521E+00  7952   0.149E+01    0.157E+01
DAV:   2    -0.190069896384E+03    0.91156E-01   -0.33728E-01  8552   0.813E+00    0.907E+00
DAV:   3    -0.190064668338E+03    0.52280E-02   -0.95965E-02  8584   0.427E+00    0.714E-01
DAV:   4    -0.190064143222E+03    0.52512E-03   -0.13249E-02  8872   0.144E+00    0.447E-01
DAV:   5    -0.190064272790E+03   -0.12957E-03   -0.23837E-03  8360   0.443E-01    0.390E-01
DAV:   6    -0.190064355329E+03   -0.82539E-04   -0.61362E-04  9544   0.314E-01    0.101E-01
DAV:   7    -0.190064286316E+03    0.69013E-04   -0.23499E-04  8480   0.250E-01    0.662E-02
DAV:   8    -0.190064289398E+03   -0.30818E-05   -0.57882E-05  7760   0.657E-02    0.166E-02
DAV:   9    -0.190064289875E+03   -0.47686E-06   -0.35351E-06  5008   0.212E-02
   1 F= -.19006429E+03 E0= -.19006429E+03  d E =-.237321E-27
```

Its density was then held while many empty bands were found on other meshes. ε₂ is the sum of the squared dipoles of all the vertical transitions at each energy, integrated by tetrahedra, and ε₁ follows from it by the Kramers–Kronig relation. This treats electrons and holes as independent, so it has no excitons, no local fields and no transitions that need a phonon. These are the optical run's main settings.

```
ENCUT = 600
NBANDS = 100
ISMEAR = -5
SIGMA = 0.03
METAGGA = R2SCAN
LUSE_VDW = True
BPARAM = 11.95
CPARAM = 0.0093
ICHARG = 11
LOPTICS = True
OMEGAMAX = 120
NEDOS = 12001
CSHIFT = 1e-06
```

#### Convergence

On the 6×4×4 mesh VASP's real part begins with the static tensor:

```
  frequency dependent      REAL DIELECTRIC FUNCTION (independent particle, no local field effects) density-density
     E(ev)        X           Y           Z          XY          YZ          ZX
    0.000000    4.338076    4.651967    5.167989    0.000000   -0.000000    0.072685
```

On the 8×5×5 mesh VASP's real part begins with the static tensor:

```
  frequency dependent      REAL DIELECTRIC FUNCTION (independent particle, no local field effects) density-density
     E(ev)        X           Y           Z          XY          YZ          ZX
    0.000000    4.356759    4.667044    5.183974    0.000000   -0.000000    0.072408
```

| Mesh | Distinct points | Bands | Complete to (eV) | Least direct gap (eV) | ε₁(0) along x | Along y | Along z | Mean |
| --- | --- | --- | --- | --- | --- | --- | --- | --- |
| 6×4×4 | 48 | 100 | 25.97 | 2.781 | 4.338 | 4.652 | 5.168 | 4.719 |
| 8×5×5 | 101 | 104 | 27.1 | 2.806 | 4.357 | 4.667 | 5.184 | 4.736 |

A run is complete up to its top band's lowest level, measured from the valence top. VASP rounds the number of bands up to suit its processors, so two meshes can have unlike numbers. The finer mesh is the one used from here on. As a check, the static limit was also summed directly from the dipoles at the mesh's points, as ε = 1 + (8π e²/V) Σ w r²/ΔE, where r² is the squared dipole as a mean over x, y and z, with e² = 14.400 eV Å, V = 153.97 Å³ and w each point's weight with its spins. That gives 4.743, against 4.736 from VASP. Up to 23 eV, where both runs are complete, this sum is 4.553 on the coarser mesh and 4.553 on the finer. The table shows how this sum and the oscillator strengths build up with the transitions' energy.

| Up to (eV) | ε₁(0) so far | Electrons' worth of strength |
| --- | --- | --- |
| 3 | 1.032 | 0.03 |
| 4 | 1.337 | 0.45 |
| 5 | 1.934 | 1.83 |
| 6 | 2.567 | 3.96 |
| 7 | 3.041 | 6.18 |
| 8 | 3.376 | 8.25 |
| 9 | 3.578 | 9.88 |
| 10 | 3.749 | 11.59 |
| 12 | 4.010 | 15.09 |
| 14 | 4.154 | 17.75 |
| 16 | 4.252 | 20.23 |
| 18 | 4.345 | 23.23 |
| 20 | 4.433 | 26.77 |
| 22 | 4.517 | 30.90 |
| 24 | 4.583 | 34.82 |
| 26 | 4.639 | 38.73 |
| 28 | 4.674 | 41.56 |
| 30 | 4.694 | 43.38 |
| all | 4.743 | 50.93 |

A complete set of bands would give about the cell's 80 electrons, so 29 are missing, all in transitions above 27.1 eV. One electron's strength at the energy ΔE adds (4π e² ħ²/mV)/ΔE² = 8.96 eV²/ΔE² to the static permittivity. So the permittivity here is too low, by at most 29 × 8.96/27.1² = 0.35, and by less as far as those transitions lie higher.

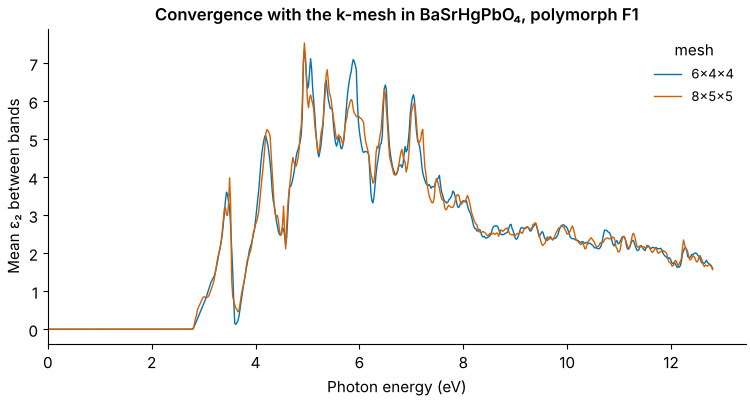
The mean ε₂ of transitions between bands on each k-mesh, as calculated, with no shift and no further smoothing.

#### The gap

The band edges were sought on the finer mesh and in a further run at the held density, at Γ and at the band edges' own points. These are VASP's levels in eV round the gap, where the edges and the least direct gap lie.

```
 k-point     2 :       0.1273   -0.5000   -0.0637
  band No.  band energies     occupation
     39       2.4050      2.00000
     40       3.0484      2.00000
     41       6.0347      0.00000
     42       7.0476      0.00000
 k-point     3 :       0.0000    0.0000    0.5000
  band No.  band energies     occupation
     39       2.1661      2.00000
     40       2.8480      2.00000
     41       5.6837      0.00000
     42       7.4596      0.00000
 k-point     1 :       0.0000    0.2000    0.2000
  band No.  band energies     occupation
     39       2.2786      2.00000
     40       2.9335      2.00000
     41       5.7393      0.00000
     42       6.9789      0.00000
```

So r²SCAN+rVV10 has the valence top at (0.127, -0.5, -0.064) and the conduction bottom at (0, 0, 0.5), and its gap is 5.6837 − 3.0484 = 2.635 eV. The least direct gap is 2.806 eV, at (0, 0.2, 0.2).

A semilocal functional tends to make gaps too narrow, so the levels were calculated again in the hybrid HSE06. A gap needs fewer k-points than a spectrum does. It was run at 500 eV on a 5×3×3 mesh, with the band edges' own points added at no weight where the mesh lacks them. r²SCAN was run first with the same settings and no rVV10, to give the starting orbitals and a gap to compare with.

```
 k-point    24 :       0.1273   -0.5000   -0.0637
  band No.  band energies     occupation
     39       2.4287      2.00000
     40       3.0753      2.00000
     41       6.0881      0.00000
     42       7.0999      0.00000
 k-point    25 :       0.0000    0.0000    0.5000
  band No.  band energies     occupation
     39       2.1932      2.00000
     40       2.8769      2.00000
     41       5.7351      0.00000
     42       7.5231      0.00000
```

Its gap is 5.7351 − 3.0753 = 2.660 eV, and its least direct gap among these few points 2.858 eV. The hybrid then took these settings and cycles.

```
ENCUT = 500
NBANDS = 47
GGA = PE
LHFCALC = True
HFSCREEN = 0.20787
PRECFOCK = Fast
```

```
       N       E                     dE             d eps       ncg     rms          rms(c)
DAV:   1    -0.574877718270E+02   -0.57488E+02   -0.33908E+00  3494   0.380E+01    0.382E+00
DAV:   2    -0.574870265149E+02    0.74531E-03   -0.26351E-01  3968   0.683E+00    0.502E+00
DAV:   3    -0.574637840007E+02    0.23243E-01   -0.40984E-02  3498   0.419E+00    0.486E+00
DAV:   4    -0.574552105534E+02    0.85734E-02   -0.16297E-02  3502   0.249E+00    0.405E+00
DAV:   5    -0.574520904171E+02    0.31201E-02   -0.49747E-03  2576   0.138E+00    0.312E+00
DAV:   6    -0.574509026448E+02    0.11878E-02   -0.19261E-03  2328   0.821E-01    0.245E+00
DAV:   7    -0.574504753613E+02    0.42728E-03   -0.10662E-03  2223   0.533E-01    0.190E+00
DAV:   8    -0.574502997507E+02    0.17561E-03   -0.35031E-04  1684   0.359E-01    0.146E+00
DAV:   9    -0.574502234342E+02    0.76316E-04   -0.20295E-04  1422   0.273E-01
   1 F= -.57450223E+02 E0= -.57450223E+02  d E =-.187346E-17
```

These are its levels at every point that was run.

```
 k-point     1 :       0.0000    0.0000    0.0000
  band No.  band energies     occupation
     39       1.6310      2.00000
     40       2.1805      2.00000
     41       6.2157      0.00000
     42       6.9884      0.00000
 k-point     2 :       0.2000    0.0000    0.0000
  band No.  band energies     occupation
     39       1.5813      2.00000
     40       2.3456      2.00000
     41       6.7843      0.00000
     42       7.1886      0.00000
 k-point     3 :       0.4000    0.0000    0.0000
  band No.  band energies     occupation
     39       1.6364      2.00000
     40       2.4203      2.00000
     41       6.4904      0.00000
     42       7.3322      0.00000
 k-point     4 :       0.0000    0.3333    0.0000
  band No.  band energies     occupation
     39       1.6046      2.00000
     40       2.5300      2.00000
     41       6.1059      0.00000
     42       7.0702      0.00000
 k-point     5 :       0.2000    0.3333    0.0000
  band No.  band energies     occupation
     39       1.6166      2.00000
     40       2.5120      2.00000
     41       6.4849      0.00000
     42       7.5912      0.00000
 k-point     6 :       0.4000    0.3333    0.0000
  band No.  band energies     occupation
     39       1.5982      2.00000
     40       2.3173      2.00000
     41       6.4753      0.00000
     42       7.4141      0.00000
 k-point     7 :      -0.4000    0.3333    0.0000
  band No.  band energies     occupation
     39       1.5277      2.00000
     40       2.3892      2.00000
     41       6.6271      0.00000
     42       7.3719      0.00000
 k-point     8 :      -0.2000    0.3333    0.0000
  band No.  band energies     occupation
     39       1.5926      2.00000
     40       2.5249      2.00000
     41       6.7632      0.00000
     42       7.2664      0.00000
 k-point     9 :       0.0000    0.0000    0.3333
  band No.  band energies     occupation
     39       1.4170      2.00000
     40       2.2997      2.00000
     41       6.0299      0.00000
     42       7.5630      0.00000
 k-point    10 :       0.2000    0.0000    0.3333
  band No.  band energies     occupation
     39       1.5056      2.00000
     40       2.2998      2.00000
     41       6.3055      0.00000
     42       7.4256      0.00000
 k-point    11 :       0.4000    0.0000    0.3333
  band No.  band energies     occupation
     39       1.6676      2.00000
     40       2.3802      2.00000
     41       6.4522      0.00000
     42       6.9158      0.00000
 k-point    12 :      -0.4000    0.0000    0.3333
  band No.  band energies     occupation
     39       1.6551      2.00000
     40       2.4294      2.00000
     41       6.5562      0.00000
     42       7.3637      0.00000
 k-point    13 :      -0.2000    0.0000    0.3333
  band No.  band energies     occupation
     39       1.5130      2.00000
     40       2.3256      2.00000
     41       6.5635      0.00000
     42       7.3384      0.00000
 k-point    14 :       0.0000    0.3333    0.3333
  band No.  band energies     occupation
     39       1.6032      2.00000
     40       2.4604      2.00000
     41       6.1965      0.00000
     42       7.2530      0.00000
 k-point    15 :       0.2000    0.3333    0.3333
  band No.  band energies     occupation
     39       1.6136      2.00000
     40       2.4589      2.00000
     41       6.6507      0.00000
     42       7.4489      0.00000
 k-point    16 :       0.4000    0.3333    0.3333
  band No.  band energies     occupation
     39       1.6007      2.00000
     40       2.3623      2.00000
     41       6.5034      0.00000
     42       7.2188      0.00000
 k-point    17 :      -0.4000    0.3333    0.3333
  band No.  band energies     occupation
     39       1.5781      2.00000
     40       2.3247      2.00000
     41       6.4842      0.00000
     42       7.5679      0.00000
 k-point    18 :      -0.2000    0.3333    0.3333
  band No.  band energies     occupation
     39       1.6099      2.00000
     40       2.4844      2.00000
     41       6.4668      0.00000
     42       7.5784      0.00000
 k-point    19 :       0.0000   -0.3333    0.3333
  band No.  band energies     occupation
     39       1.6484      2.00000
     40       2.4213      2.00000
     41       6.4043      0.00000
     42       7.2265      0.00000
 k-point    20 :       0.2000   -0.3333    0.3333
  band No.  band energies     occupation
     39       1.6384      2.00000
     40       2.4625      2.00000
     41       6.7634      0.00000
     42       7.5094      0.00000
 k-point    21 :       0.4000   -0.3333    0.3333
  band No.  band energies     occupation
     39       1.6078      2.00000
     40       2.3477      2.00000
     41       6.5027      0.00000
     42       7.1381      0.00000
 k-point    22 :      -0.4000   -0.3333    0.3333
  band No.  band energies     occupation
     39       1.5021      2.00000
     40       2.3819      2.00000
     41       6.6243      0.00000
     42       7.4193      0.00000
 k-point    23 :      -0.2000   -0.3333    0.3333
  band No.  band energies     occupation
     39       1.5997      2.00000
     40       2.5017      2.00000
     41       6.9221      0.00000
     42       7.1851      0.00000
 k-point    24 :       0.1273   -0.5000   -0.0637
  band No.  band energies     occupation
     39       1.6279      2.00000
     40       2.5919      2.00000
     41       6.3010      0.00000
     42       7.3675      0.00000
 k-point    25 :       0.0000    0.0000    0.5000
  band No.  band energies     occupation
     39       1.4151      2.00000
     40       2.3184      2.00000
     41       5.9606      0.00000
     42       7.7405      0.00000
```

The valence top lies at (0.127, -0.5, -0.064) and the conduction bottom at (0, 0, 0.5), so the gap is 5.9606 − 2.5919 = 3.369 eV. Among these points the least direct gap is 3.576 eV, at (0, 0.333, 0). At the same settings the hybrid thus changes the gap by +0.709 eV. Those settings, with no rVV10, a lower cutoff and fewer points, take the gap from r²SCAN+rVV10's 2.635 to 2.660 eV, which no error bar here covers. Against the gap of the spectrum's own bands, HSE06's lies 3.3687 − 2.6353 = 0.7334 eV higher. Moving all their empty levels up by that puts their least direct gap at 2.806 + 0.733 = 3.54 eV.

For an error bar both were run again on a 3×2×2 mesh. First r²SCAN, then HSE06:

```
 k-point     9 :       0.1273   -0.5000   -0.0637
  band No.  band energies     occupation
     39       2.4247      2.00000
     40       3.0802      2.00000
     41       6.0875      0.00000
     42       7.1005      0.00000
 k-point     5 :       0.0000    0.0000    0.5000
  band No.  band energies     occupation
     39       2.1938      2.00000
     40       2.8798      2.00000
     41       5.7340      0.00000
     42       7.5245      0.00000
```

```
 k-point     9 :       0.1273   -0.5000   -0.0637
  band No.  band energies     occupation
     39       1.6258      2.00000
     40       2.5964      2.00000
     41       6.3014      0.00000
     42       7.3686      0.00000
 k-point     5 :       0.0000    0.0000    0.5000
  band No.  band energies     occupation
     39       1.4132      2.00000
     40       2.3250      2.00000
     41       5.9623      0.00000
     42       7.7418      0.00000
```

Here the gaps are 5.7340 − 3.0802 = 2.654 eV and 5.9623 − 2.5964 = 3.366 eV, so the hybrid's change is +0.712 eV. HSE06's gaps on the two meshes differ by |3.3687 − 3.3659| = 0.0028 eV.

Heavy atoms' orbitals make up part of the band edges, so r²SCAN was also run with spinors and spin–orbit coupling, self-consistently on a 3×2×2 mesh with the band edges' own points added. Without the coupling it gave edges that are already printed above. These are the edges with it, where each level holds one electron.

```
 k-point    13 :       0.1273   -0.5000   -0.0637
  band No.  band energies     occupation
     77       2.4095      1.00000
     78       2.4690      1.00000
     79       3.0560      1.00000
     80       3.0688      1.00000
     81       5.9765      0.00000
     82       6.0735      0.00000
     83       6.9568      0.00000
     84       7.0965      0.00000
 k-point     7 :       0.0000    0.0000    0.5000
  band No.  band energies     occupation
     77       2.1759      1.00000
     78       2.1759      1.00000
     79       2.8599      1.00000
     80       2.8599      1.00000
     81       5.6855      0.00000
     82       5.6855      0.00000
     83       7.3827      0.00000
     84       7.3827      0.00000
```

The gap goes from 5.7340 − 3.0802 = 2.654 eV to 5.6855 − 3.0688 = 2.617 eV, a change of -0.037 eV. Added to HSE06's gap, that gives 3.33 eV. The spectrum below leaves the coupling out.

#### Which transitions are allowed

A transition's oscillator strength along an axis is f = ΔE |r|² / (ħ²/2m), with r the dipole between its two states, read from VASP's file WAVEDER. It is added up over degenerate levels, for one spin. ħ²/2m is 3.810 eV Å². Here and below, physical constants are CODATA's. V1 is the highest filled band and C1 the lowest empty one. Here a transition counts as allowed if f reaches 0.05 along some axis, as forbidden if it stays under 0.001, and as weak in between. These are the lowest at the points of the further run, among those from at most the 11 highest filled bands to at most the 7 lowest empty ones, with r²SCAN+rVV10's own energies.

At (0, 0.2, 0.2):

| ΔE (eV) | From | To | r² along x, y, z (Å²) | f along x | f along y | f along z | Kind |
| --- | --- | --- | --- | --- | --- | --- | --- |
| 2.806 | V1 (O p 75% and Pb s 11%) | C1 (O p 36%, Pb p 24% and Hg d 14%) | 0.6695, 0.0000, 0.1391 | 0.4930 | 0.0000 | 0.1025 | allowed |
| 3.461 | V2 (O p 87%) | C1 (O p 36%, Pb p 24% and Hg d 14%) | 0.0000, 0.0574, 0.0000 | 0.0000 | 0.0522 | 0.0000 | allowed |
| 3.644 | V3 (O p 84%) | C1 (O p 36%, Pb p 24% and Hg d 14%) | 0.1318, 0.0000, 0.1257 | 0.1260 | 0.0000 | 0.1202 | allowed |
| 3.844 | V4 (O p 87%) | C1 (O p 36%, Pb p 24% and Hg d 14%) | 0.0157, 0.0000, 0.0168 | 0.0159 | 0.0000 | 0.0170 | weak |
| 3.879 | V5 (O p 86%) | C1 (O p 36%, Pb p 24% and Hg d 14%) | 0.0000, 0.1513, 0.0000 | 0.0000 | 0.1540 | 0.0000 | allowed |
| 4.045 | V1 (O p 75% and Pb s 11%) | C2 (O p 32%, Pb p 23% and Hg d 10%) | 0.1734, 0.0000, 0.2180 | 0.1841 | 0.0000 | 0.2315 | allowed |
| 4.112 | V6 (O p 82%) | C1 (O p 36%, Pb p 24% and Hg d 14%) | 0.0962, 0.0000, 0.0399 | 0.1038 | 0.0000 | 0.0430 | allowed |
| 4.399 | V7 (O p 88%) | C1 (O p 36%, Pb p 24% and Hg d 14%) | 0.0000, 0.2792, 0.0000 | 0.0000 | 0.3224 | 0.0000 | allowed |
| 4.670 | V8 (O p 83% and Pb p 11%) | C1 (O p 36%, Pb p 24% and Hg d 14%) | 0.0000, 0.4934, 0.0000 | 0.0000 | 0.6048 | 0.0000 | allowed |
| 4.700 | V2 (O p 87%) | C2 (O p 32%, Pb p 23% and Hg d 10%) | 0.0000, 0.1271, 0.0000 | 0.0000 | 0.1568 | 0.0000 | allowed |
| 4.705 | V9 (O p 79%) | C1 (O p 36%, Pb p 24% and Hg d 14%) | 0.0052, 0.0000, 0.6932 | 0.0064 | 0.0000 | 0.8560 | allowed |
| 4.883 | V3 (O p 84%) | C2 (O p 32%, Pb p 23% and Hg d 10%) | 0.0499, 0.0000, 0.1437 | 0.0640 | 0.0000 | 0.1842 | allowed |

At (0.127, -0.5, -0.064):

| ΔE (eV) | From | To | r² along x, y, z (Å²) | f along x | f along y | f along z | Kind |
| --- | --- | --- | --- | --- | --- | --- | --- |
| 2.986 | V1 (O p 72% and Pb s 14%) | C1 (O p 40%, Pb p 20% and Hg d 13%) | 0.4263, 0.1532, 0.0470 | 0.3342 | 0.1201 | 0.0368 | allowed |
| 3.630 | V2 (O p 84% and Hg d 11%) | C1 (O p 40%, Pb p 20% and Hg d 13%) | 0.0132, 0.0807, 0.0049 | 0.0125 | 0.0769 | 0.0047 | allowed |
| 3.727 | V3 (O p 85%) | C1 (O p 40%, Pb p 20% and Hg d 13%) | 0.0227, 0.0131, 0.1105 | 0.0222 | 0.0128 | 0.1081 | allowed |
| 3.999 | V1 (O p 72% and Pb s 14%) | C2 (O p 41%, Pb p 21% and Hg d 10%) | 0.4334, 0.1013, 0.2788 | 0.4549 | 0.1063 | 0.2926 | allowed |
| 4.105 | V4 (O p 88%) | C1 (O p 40%, Pb p 20% and Hg d 13%) | 0.0151, 0.0299, 0.0007 | 0.0163 | 0.0322 | 0.0008 | weak |
| 4.204 | V5 (O p 86%) | C1 (O p 40%, Pb p 20% and Hg d 13%) | 0.0576, 0.0028, 0.0014 | 0.0635 | 0.0031 | 0.0016 | allowed |
| 4.395 | V6 (O p 86%) | C1 (O p 40%, Pb p 20% and Hg d 13%) | 0.0800, 0.0327, 0.0306 | 0.0923 | 0.0377 | 0.0353 | allowed |
| 4.643 | V2 (O p 84% and Hg d 11%) | C2 (O p 41%, Pb p 21% and Hg d 10%) | 0.0176, 0.0174, 0.0400 | 0.0215 | 0.0212 | 0.0487 | weak |
| 4.740 | V3 (O p 85%) | C2 (O p 41%, Pb p 21% and Hg d 10%) | 0.0179, 0.0651, 0.0158 | 0.0223 | 0.0810 | 0.0197 | allowed |
| 4.883 | V7 (O p 85%) | C1 (O p 40%, Pb p 20% and Hg d 13%) | 0.0007, 0.1181, 0.0463 | 0.0009 | 0.1514 | 0.0593 | allowed |
| 4.908 | V8 (O p 83%) | C1 (O p 40%, Pb p 20% and Hg d 13%) | 0.0086, 0.1034, 0.3200 | 0.0111 | 0.1332 | 0.4123 | allowed |
| 5.074 | V1 (O p 72% and Pb s 14%) | C3 (O p 34% and Pb p 10%) | 0.0159, 0.0189, 0.2499 | 0.0212 | 0.0251 | 0.3327 | allowed |

At (0, 0, 0.5):

| ΔE (eV) | From | To | r² along x, y, z (Å²) | f along x | f along y | f along z | Kind |
| --- | --- | --- | --- | --- | --- | --- | --- |
| 2.836 | V1 (O p 81%) | C1 (O p 38%, Hg d 20% and Pb p 20%) | 0.5780, 0.0000, 0.0924 | 0.4302 | 0.0000 | 0.0688 | allowed |
| 3.518 | V2 (O p 88%) | C1 (O p 38%, Hg d 20% and Pb p 20%) | 0.0000, 0.0335, 0.0000 | 0.0000 | 0.0309 | 0.0000 | weak |
| 3.810 | V3 (O p 88%) | C1 (O p 38%, Hg d 20% and Pb p 20%) | 0.0002, 0.0000, 0.0000 | 0.0002 | 0.0000 | 0.0000 | forbidden |
| 3.857 | V4 (O p 85%) | C1 (O p 38%, Hg d 20% and Pb p 20%) | 0.0000, 0.3641, 0.0000 | 0.0000 | 0.3685 | 0.0000 | allowed |
| 3.978 | V5 (O p 77% and Hg d 13%) | C1 (O p 38%, Hg d 20% and Pb p 20%) | 0.0380, 0.0000, 0.0153 | 0.0396 | 0.0000 | 0.0160 | weak |
| 4.106 | V6 (O p 78%) | C1 (O p 38%, Hg d 20% and Pb p 20%) | 0.0404, 0.0000, 0.0843 | 0.0436 | 0.0000 | 0.0909 | allowed |
| 4.210 | V7 (O p 89%) | C1 (O p 38%, Hg d 20% and Pb p 20%) | 0.0000, 0.0185, 0.0000 | 0.0000 | 0.0204 | 0.0000 | weak |
| 4.536 | V8 (O p 85%) | C1 (O p 38%, Hg d 20% and Pb p 20%) | 0.0622, 0.0000, 0.2577 | 0.0741 | 0.0000 | 0.3068 | allowed |
| 4.585 | V9 (O p 82% and Pb p 12%) | C1 (O p 38%, Hg d 20% and Pb p 20%) | 0.0000, 0.3890, 0.0000 | 0.0000 | 0.4681 | 0.0000 | allowed |
| 4.612 | V1 (O p 81%) | C2 (Pb p 36%, O p 18% and Hg p 15%) | 0.0905, 0.0000, 0.1250 | 0.1095 | 0.0000 | 0.1514 | allowed |
| 4.620 | V10 (O p 83%) | C1 (O p 38%, Hg d 20% and Pb p 20%) | 0.0028, 0.0000, 0.8162 | 0.0034 | 0.0000 | 0.9899 | allowed |
| 5.022 | V1 (O p 81%) | C3 (Ba d 43%, Sr d 27% and O p 19%) | 0.0033, 0.0000, 0.0025 | 0.0043 | 0.0000 | 0.0032 | weak |

At Γ:

| ΔE (eV) | From | To | r² along x, y, z (Å²) | f along x | f along y | f along z | Kind |
| --- | --- | --- | --- | --- | --- | --- | --- |
| 3.311 | V1 (O p 74%) | C1 (Pb p 47%, O p 23% and Hg p 14%) | 0.6504, 0.0000, 0.0477 | 0.5652 | 0.0000 | 0.0415 | allowed |
| 3.661 | V2 (O p 91%) | C1 (Pb p 47%, O p 23% and Hg p 14%) | 0.1118, 0.0000, 0.1114 | 0.1075 | 0.0000 | 0.1071 | allowed |
| 3.851 | V3 (O p 92%) | C1 (Pb p 47%, O p 23% and Hg p 14%) | 0.0000, 0.0484, 0.0000 | 0.0000 | 0.0489 | 0.0000 | weak |
| 3.861 | V1 (O p 74%) | C2 (O p 45%, Hg d 22% and Hg s 11%) | 0.0124, 0.0000, 0.0109 | 0.0126 | 0.0000 | 0.0111 | weak |
| 4.066 | V4 (O p 79% and Hg d 12%) | C1 (Pb p 47%, O p 23% and Hg p 14%) | 0.0000, 0.0279, 0.0000 | 0.0000 | 0.0298 | 0.0000 | weak |
| 4.100 | V5 (O p 86%) | C1 (Pb p 47%, O p 23% and Hg p 14%) | 0.1803, 0.0000, 0.0466 | 0.1940 | 0.0000 | 0.0501 | allowed |
| 4.211 | V2 (O p 91%) | C2 (O p 45%, Hg d 22% and Hg s 11%) | 0.0345, 0.0000, 0.0465 | 0.0381 | 0.0000 | 0.0514 | allowed |
| 4.401 | V3 (O p 92%) | C2 (O p 45%, Hg d 22% and Hg s 11%) | 0.0000, 0.2190, 0.0000 | 0.0000 | 0.2529 | 0.0000 | allowed |
| 4.448 | V6 (O p 80%) | C1 (Pb p 47%, O p 23% and Hg p 14%) | 0.0013, 0.0000, 0.1549 | 0.0016 | 0.0000 | 0.1809 | allowed |
| 4.603 | V7 (O p 90%) | C1 (Pb p 47%, O p 23% and Hg p 14%) | 0.0000, 0.2533, 0.0000 | 0.0000 | 0.3060 | 0.0000 | allowed |
| 4.615 | V4 (O p 79% and Hg d 12%) | C2 (O p 45%, Hg d 22% and Hg s 11%) | 0.0000, 0.0042, 0.0000 | 0.0000 | 0.0050 | 0.0000 | weak |
| 4.649 | V5 (O p 86%) | C2 (O p 45%, Hg d 22% and Hg s 11%) | 0.1708, 0.0000, 0.0212 | 0.2085 | 0.0000 | 0.0259 | allowed |

The lowest transition, at (0, 0.2, 0.2), goes from O p 75% and Pb s 11% to O p 36%, Pb p 24% and Hg d 14%. It is allowed, with f = 0.493 along x.

#### The spectrum

These are rows of VASP's imaginary part, every 0.1 eV and then every 0.5, on the 8×5×5 mesh, from just under the gap, before any shift.

```
  frequency dependent IMAGINARY DIELECTRIC FUNCTION (independent particle, no local field effects) density-density
     E(ev)      X         Y         Z        XY        YZ        ZX
    2.600000    0.000000    0.000000    0.000000    0.000000    0.000000    0.000000
    2.700000    0.000000    0.000000    0.000000    0.000000    0.000000    0.000000
    2.800000    0.000000    0.000000    0.000000    0.000000    0.000000    0.000000
    2.900000    1.463312    0.055167    0.212304   -0.000000   -0.000000    0.347979
    3.000000    2.139424    0.119910    0.314242   -0.000000   -0.000000    0.488894
    3.100000    2.110745    0.173996    0.354917   -0.000000   -0.000000    0.378934
    3.200000    2.824355    0.369144    0.659000   -0.000000   -0.000000   -0.036064
    3.300000    2.987593    2.033973    1.064620   -0.000000    0.000000   -0.204239
    3.400000    3.311663    4.056286    2.181152    0.000000    0.000000    0.298399
    3.500000    2.387858    6.843229    2.450756    0.000000    0.000000   -0.180042
    3.600000    0.616846    0.995217    0.299796    0.000000    0.000000   -0.074765
    3.700000    0.760901    0.399595    0.799985   -0.000000    0.000000   -0.252107
    3.800000    1.490565    1.134850    1.562923   -0.000000    0.000000   -0.456854
    3.900000    1.890110    2.253824    1.996699    0.000000    0.000000   -0.405591
    4.000000    2.155972    3.516240    2.648138    0.000000    0.000000   -0.403843
    4.100000    2.589418    5.063528    3.309326    0.000000    0.000000   -0.417465
    4.200000    3.053530    8.804374    3.718863    0.000000    0.000000   -0.478620
    4.300000    3.229512    7.349931    3.279732    0.000000    0.000000   -0.678326
    4.400000    2.514360    3.689985    2.639600    0.000000    0.000000    0.137753
    4.500000    2.180387    2.760693    2.557740    0.000000   -0.000000    0.491970
    4.600000    2.746517    3.079954    2.440653    0.000000    0.000000    0.200981
    4.700000    2.985882    4.541790    5.558409    0.000000   -0.000000    0.447450
    4.800000    2.710182    4.474098    5.953182    0.000000   -0.000000   -0.034457
    4.900000    3.863797    5.639008    8.176527    0.000000   -0.000000   -0.365752
    5.000000    3.223862    5.635717    8.971401    0.000000   -0.000000   -0.338838
    5.100000    2.805547    5.507940    9.345447    0.000000   -0.000000   -0.177656
    5.200000    2.269292    4.581639    7.198164    0.000000   -0.000000    0.392893
    5.300000    2.513426    4.228173    9.495042    0.000000   -0.000000   -0.990060
    5.400000    3.063567    5.533945   10.990333    0.000000   -0.000000   -1.223157
    5.500000    3.248025    4.746622    8.628537    0.000000   -0.000000   -0.380489
    5.600000    4.055689    3.838085    7.537716   -0.000000   -0.000000    0.183740
    5.700000    3.854759    3.014425    7.966774   -0.000000   -0.000000    0.598357
    5.800000    4.225634    3.052843   10.162758   -0.000000   -0.000000    1.054341
    5.900000    4.109650    3.713606    9.248803   -0.000000   -0.000000    0.647431
    6.000000    4.352941    4.437768    7.938803   -0.000000   -0.000000    0.339056
    6.100000    3.978921    4.422289    6.984627    0.000000   -0.000000    0.140849
    6.200000    3.578076    3.678354    5.731597    0.000000   -0.000000   -0.090547
    6.300000    3.185344    3.838250    5.417769    0.000000   -0.000000    0.190249
    6.400000    3.969651    4.789759    6.637392    0.000000   -0.000000    0.727357
    6.500000    6.549265    5.490023    6.510401   -0.000000   -0.000000    0.925383
    6.600000    3.396246    4.262728    5.604165    0.000000   -0.000000    0.607639
    6.700000    2.836170    4.739661    4.717331    0.000000   -0.000000    0.345307
    6.800000    3.694234    5.128598    5.207876    0.000000   -0.000000    0.330399
    6.900000    3.438908    4.524953    4.339860    0.000000   -0.000000    0.621292
    7.000000    4.296733    5.401827    7.547600    0.000000   -0.000000    1.274894
    7.100000    4.278837    4.317452    7.517256   -0.000000   -0.000000    0.887674
    7.200000    3.967809    3.834538    7.666371   -0.000000   -0.000000    0.646630
    7.300000    3.084454    3.305677    5.118613    0.000000   -0.000000    0.417570
    7.400000    2.403908    3.097772    4.458869    0.000000   -0.000000    0.378363
    7.500000    2.984319    3.267990    5.539994    0.000000   -0.000000    0.459819
    7.600000    2.769284    2.761225    4.652849   -0.000000   -0.000000    0.036164
    7.700000    3.436781    2.612235    3.674856   -0.000000   -0.000000   -0.075927
    7.800000    3.364790    2.696498    3.582750   -0.000000   -0.000000   -0.259111
    7.900000    3.809229    2.916505    3.922445   -0.000000   -0.000000   -0.270761
    8.000000    3.676958    2.667724    3.728904   -0.000000   -0.000000   -0.293214
    8.100000    3.626720    2.745992    3.986405   -0.000000   -0.000000   -0.041436
    8.200000    3.043131    2.364561    3.322503   -0.000000   -0.000000    0.072723
    8.300000    2.457141    2.090761    3.115837   -0.000000   -0.000000    0.191014
    8.400000    2.427038    2.127413    3.112884   -0.000000   -0.000000    0.367607
    8.500000    2.555433    2.155386    2.825973   -0.000000   -0.000000    0.542437
    8.600000    2.682073    2.183568    2.633960   -0.000000   -0.000000    0.495719
    8.700000    2.729438    2.295752    2.507740   -0.000000   -0.000000    0.461447
    8.800000    2.985680    2.163626    2.742657   -0.000000   -0.000000    0.277479
    8.900000    2.772856    2.232822    2.489199   -0.000000   -0.000000    0.309641
    9.000000    2.780703    2.299953    2.321886   -0.000000   -0.000000    0.315118
    9.100000    2.833906    2.772371    2.115224   -0.000000   -0.000000    0.336348
    9.200000    2.959880    3.339437    1.746030    0.000000    0.000000    0.364962
    9.300000    3.267712    2.779583    1.864982   -0.000000   -0.000000    0.422866
    9.400000    3.670695    2.692883    2.035079   -0.000000   -0.000000    0.409692
    9.500000    2.986227    2.197455    1.629306   -0.000000    0.000000    0.198987
    9.600000    2.889898    2.429230    1.838561   -0.000000    0.000000    0.106607
    9.700000    2.795593    2.634041    1.764343   -0.000000    0.000000    0.182021
    9.800000    2.950868    2.819612    1.959030   -0.000000    0.000000    0.258179
    9.900000    3.152487    2.789011    2.212796   -0.000000   -0.000000    0.359558
   10.000000    3.042697    2.364174    2.061857   -0.000000   -0.000000    0.155582
   10.100000    3.322675    2.588697    2.263799   -0.000000    0.000000   -0.045104
   10.200000    2.835585    2.274544    1.865567   -0.000000    0.000000    0.009841
   10.300000    2.638207    2.410512    1.814064   -0.000000    0.000000   -0.015624
   10.400000    2.648267    2.348084    1.944232   -0.000000    0.000000   -0.150639
   10.500000    2.607388    2.553729    1.858020   -0.000000    0.000000   -0.124222
   10.600000    2.541629    2.339353    1.638838   -0.000000    0.000000   -0.239080
   10.700000    2.666590    2.432391    1.763394   -0.000000    0.000000   -0.265380
   10.800000    2.557546    2.716996    1.879910    0.000000    0.000000   -0.217428
   10.900000    2.388686    2.855475    1.971254    0.000000    0.000000   -0.186913
   11.000000    2.050169    2.303549    1.735170    0.000000    0.000000   -0.163304
   11.100000    2.506116    2.820001    1.982409    0.000000    0.000000   -0.175328
   11.200000    2.100748    2.444186    1.888505    0.000000    0.000000   -0.080512
   11.300000    2.277194    3.088000    1.973094    0.000000    0.000000   -0.082674
   11.400000    1.965571    2.499962    2.117275    0.000000    0.000000   -0.105722
   11.500000    1.838651    2.335436    2.231892    0.000000    0.000000   -0.155262
   11.600000    1.943725    2.282846    2.067221    0.000000    0.000000   -0.155191
   11.700000    2.030208    2.327210    2.093174    0.000000    0.000000   -0.005852
   11.800000    1.894955    2.175551    2.005712    0.000000    0.000000   -0.003888
   11.900000    1.788679    2.117017    2.153018    0.000000   -0.000000    0.135429
   12.000000    1.508467    1.920003    1.756596    0.000000   -0.000000    0.196215
   12.100000    1.536726    2.008926    1.851185    0.000000   -0.000000    0.106253
   12.200000    1.664015    1.856914    1.946396    0.000000    0.000000   -0.076497
   12.300000    2.061552    2.109750    2.162308    0.000000   -0.000000    0.000160
   12.400000    1.790663    2.012409    1.836844    0.000000   -0.000000    0.199961
   12.500000    1.780418    1.896382    1.600016    0.000000   -0.000000    0.177490
   12.600000    1.837994    2.065452    1.618884    0.000000   -0.000000    0.177593
   12.700000    1.791587    1.887826    1.334963    0.000000    0.000000    0.081756
   12.800000    1.693402    1.625926    1.387162   -0.000000   -0.000000    0.128035
   13.000000    1.375202    1.394289    1.019846   -0.000000    0.000000    0.075074
   13.500000    1.286174    1.224736    0.792912   -0.000000    0.000000   -0.000691
   14.000000    1.380624    1.094348    0.958676   -0.000000    0.000000    0.034769
   14.500000    1.170150    1.183282    0.779960    0.000000    0.000000   -0.034919
   15.000000    1.023314    1.059024    0.980760    0.000000    0.000000   -0.007013
   15.500000    1.171928    1.834269    1.005866    0.000000    0.000000   -0.094804
   16.000000    1.935262    2.118626    1.361249    0.000000    0.000000   -0.546225
   16.500000    1.210731    0.963692    1.154358   -0.000000    0.000000   -0.077629
   17.000000    1.206062    1.025437    1.001358   -0.000000    0.000000   -0.143160
   17.500000    1.210498    1.227168    1.266957   -0.000000   -0.000000    0.089764
   18.000000    1.472739    1.330039    1.183190   -0.000000    0.000000    0.029661
   18.500000    1.277506    1.085210    1.345776   -0.000000   -0.000000    0.203831
   19.000000    1.430156    1.190906    1.581137   -0.000000   -0.000000    0.212208
   19.500000    1.567709    1.040469    1.376131   -0.000000   -0.000000    0.052299
   20.000000    1.571188    1.187198    1.525223   -0.000000   -0.000000   -0.100411
   20.500000    1.369359    1.416428    1.238863    0.000000    0.000000   -0.072667
   21.000000    1.500772    1.522887    1.361543    0.000000    0.000000   -0.154626
   21.500000    1.396511    1.276201    1.400170   -0.000000    0.000000   -0.156826
   22.000000    1.286659    1.069062    1.345475   -0.000000   -0.000000    0.047454
   22.500000    1.458473    1.407821    1.581332   -0.000000   -0.000000   -0.005367
   23.000000    1.005914    1.135034    1.293565    0.000000   -0.000000    0.013020
   23.500000    1.061736    1.286000    1.303186    0.000000    0.000000   -0.009130
   24.000000    0.858951    1.046950    0.887677    0.000000    0.000000   -0.036692
```

Every transition under 30 eV was moved up by the 0.733 eV that brings the gap to HSE06's, with its dipole kept, and ε₁ was found again. That takes the mean static permittivity from 4.74 to 4.37, with principal values from 4.03 to 4.78.

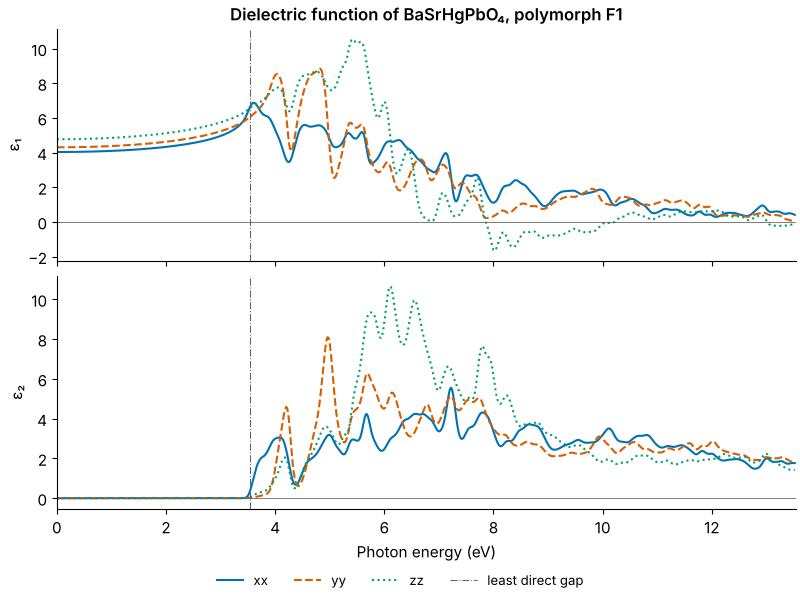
The real (top) and imaginary (bottom) diagonal parts of the dielectric tensor from independent transitions in r²SCAN+rVV10, moved up by 0.73 eV to HSE06's gap, smoothed by 0.05 eV.

The table gives the tensor that results, in the axes above, each value as a mean over 0.02 eV. The complex index is n + ik = √ε, the absorption coefficient is α = 4πk/λ, and the reflectance face on is |(√ε − 1)/(√ε + 1)|². In the table n, k and α are those of the mean of the tensor's diagonal, and R is the mean over its three principal polarisations.

| Energy (eV) | ε₁ xx | ε₁ yy | ε₁ zz | ε₁ xz | ε₂ xx | ε₂ yy | ε₂ zz | ε₂ xz | n | k | α (1/µm) | R (%) |
| --- | --- | --- | --- | --- | --- | --- | --- | --- | --- | --- | --- | --- |
| 0.0 | 4.03 | 4.31 | 4.77 | 0.07 | 0.00 | 0.00 | 0.00 | 0.00 | 2.090 | 0.000 | 0.00 | 12.4 |
| 0.5 | 4.05 | 4.32 | 4.79 | 0.07 | 0.00 | 0.00 | 0.00 | 0.00 | 2.094 | 0.000 | 0.00 | 12.5 |
| 1.0 | 4.10 | 4.38 | 4.85 | 0.07 | 0.00 | 0.00 | 0.00 | 0.00 | 2.107 | 0.000 | 0.00 | 12.7 |
| 1.5 | 4.19 | 4.47 | 4.95 | 0.07 | 0.00 | 0.00 | 0.00 | 0.00 | 2.130 | 0.000 | 0.00 | 13.0 |
| 2.0 | 4.33 | 4.62 | 5.12 | 0.07 | 0.00 | 0.00 | 0.00 | 0.00 | 2.166 | 0.000 | 0.00 | 13.5 |
| 2.5 | 4.55 | 4.86 | 5.36 | 0.08 | 0.00 | 0.00 | 0.00 | 0.00 | 2.219 | 0.000 | 0.00 | 14.3 |
| 2.6 | 4.62 | 4.92 | 5.43 | 0.08 | 0.00 | 0.00 | 0.00 | 0.00 | 2.233 | 0.000 | 0.00 | 14.5 |
| 2.7 | 4.68 | 4.98 | 5.49 | 0.08 | 0.00 | 0.00 | 0.00 | 0.00 | 2.248 | 0.000 | 0.00 | 14.7 |
| 2.8 | 4.76 | 5.06 | 5.57 | 0.08 | 0.00 | 0.00 | 0.00 | 0.00 | 2.265 | 0.000 | 0.00 | 15.0 |
| 2.9 | 4.85 | 5.14 | 5.65 | 0.09 | 0.00 | 0.00 | 0.00 | 0.00 | 2.283 | 0.000 | 0.00 | 15.3 |
| 3.0 | 4.96 | 5.23 | 5.74 | 0.09 | 0.00 | 0.00 | 0.00 | 0.00 | 2.304 | 0.000 | 0.00 | 15.6 |
| 3.1 | 5.08 | 5.33 | 5.84 | 0.10 | 0.00 | 0.00 | 0.00 | 0.00 | 2.328 | 0.000 | 0.00 | 15.9 |
| 3.2 | 5.24 | 5.45 | 5.96 | 0.11 | 0.00 | 0.00 | 0.00 | 0.00 | 2.356 | 0.000 | 0.00 | 16.3 |
| 3.3 | 5.44 | 5.59 | 6.09 | 0.12 | 0.00 | 0.00 | 0.00 | 0.00 | 2.389 | 0.000 | 0.00 | 16.8 |
| 3.4 | 5.73 | 5.75 | 6.25 | 0.15 | 0.00 | 0.00 | 0.00 | 0.00 | 2.431 | 0.000 | 0.00 | 17.4 |
| 3.5 | 6.25 | 5.95 | 6.46 | 0.22 | 0.00 | 0.00 | 0.00 | 0.00 | 2.494 | 0.000 | 0.00 | 18.3 |
| 3.6 | 7.07 | 6.21 | 6.74 | 0.36 | 1.02 | 0.04 | 0.15 | 0.22 | 2.584 | 0.078 | 2.83 | 19.6 |
| 3.7 | 6.59 | 6.50 | 6.87 | 0.12 | 1.95 | 0.10 | 0.28 | 0.45 | 2.584 | 0.150 | 5.63 | 19.9 |
| 3.8 | 6.09 | 6.89 | 7.07 | -0.20 | 2.05 | 0.15 | 0.33 | 0.42 | 2.590 | 0.163 | 6.26 | 20.1 |
| 3.9 | 6.05 | 7.57 | 7.45 | -0.45 | 2.60 | 0.27 | 0.52 | 0.14 | 2.659 | 0.213 | 8.42 | 21.2 |
| 4.0 | 5.27 | 8.65 | 7.66 | -0.17 | 3.09 | 1.42 | 0.99 | -0.26 | 2.703 | 0.339 | 13.75 | 22.2 |
| 4.1 | 4.74 | 8.47 | 7.92 | 0.09 | 3.13 | 3.24 | 1.69 | 0.14 | 2.700 | 0.497 | 20.67 | 22.7 |
| 4.2 | 3.58 | 7.18 | 6.97 | -0.36 | 2.44 | 4.70 | 2.15 | -0.04 | 2.508 | 0.617 | 26.26 | 20.8 |
| 4.3 | 3.60 | 3.62 | 6.42 | -0.19 | 0.78 | 1.32 | 0.38 | -0.06 | 2.140 | 0.193 | 8.42 | 13.5 |
| 4.4 | 4.92 | 5.67 | 7.90 | -0.31 | 0.53 | 0.39 | 0.49 | -0.21 | 2.484 | 0.095 | 4.24 | 17.9 |
| 4.5 | 5.61 | 7.33 | 8.44 | -0.20 | 1.29 | 0.90 | 1.35 | -0.43 | 2.678 | 0.220 | 10.02 | 20.9 |
| 4.6 | 5.44 | 8.29 | 8.42 | 0.00 | 1.91 | 1.87 | 1.94 | -0.38 | 2.740 | 0.347 | 16.19 | 22.2 |
| 4.7 | 5.51 | 8.53 | 8.67 | 0.09 | 2.05 | 3.31 | 2.40 | -0.45 | 2.790 | 0.463 | 22.08 | 23.2 |
| 4.8 | 5.63 | 8.95 | 8.72 | 0.10 | 2.35 | 4.22 | 2.95 | -0.34 | 2.842 | 0.558 | 27.17 | 24.3 |
| 4.9 | 5.41 | 8.62 | 8.24 | 0.24 | 2.93 | 7.05 | 3.81 | -0.56 | 2.842 | 0.809 | 40.15 | 25.9 |
| 5.0 | 4.79 | 3.76 | 7.68 | 0.36 | 3.41 | 8.50 | 3.52 | -0.64 | 2.537 | 1.014 | 51.37 | 26.1 |
| 5.1 | 4.24 | 2.26 | 7.64 | 0.99 | 2.54 | 4.25 | 2.72 | -0.07 | 2.280 | 0.695 | 35.93 | 20.5 |
| 5.2 | 4.31 | 3.55 | 8.59 | 0.63 | 2.26 | 3.01 | 2.42 | 0.33 | 2.401 | 0.533 | 28.12 | 19.1 |
| 5.3 | 5.10 | 5.15 | 8.09 | -0.18 | 1.81 | 2.38 | 3.00 | 0.32 | 2.518 | 0.476 | 25.58 | 19.8 |
| 5.4 | 4.86 | 5.78 | 11.01 | 0.06 | 2.98 | 4.31 | 4.40 | 0.35 | 2.777 | 0.701 | 38.39 | 24.4 |
| 5.5 | 4.67 | 5.30 | 10.04 | -0.34 | 2.84 | 4.38 | 5.70 | 0.05 | 2.703 | 0.797 | 44.40 | 24.0 |
| 5.6 | 5.45 | 5.79 | 10.63 | -0.34 | 3.20 | 5.04 | 7.43 | -0.17 | 2.852 | 0.916 | 51.99 | 26.5 |
| 5.7 | 3.02 | 3.61 | 8.30 | 0.32 | 4.52 | 6.71 | 9.69 | -0.79 | 2.602 | 1.340 | 77.42 | 29.0 |
| 5.8 | 3.47 | 3.25 | 6.94 | 0.42 | 3.03 | 5.82 | 9.53 | -0.31 | 2.469 | 1.241 | 72.93 | 26.1 |
| 5.9 | 3.72 | 2.75 | 5.46 | 0.27 | 2.43 | 4.84 | 7.92 | 0.26 | 2.282 | 1.109 | 66.34 | 23.3 |
| 6.0 | 4.48 | 3.16 | 7.44 | -0.62 | 2.42 | 4.33 | 8.83 | -0.58 | 2.476 | 1.049 | 63.82 | 23.9 |
| 6.1 | 4.72 | 3.57 | 5.23 | 0.44 | 3.11 | 5.54 | 11.59 | -1.44 | 2.512 | 1.343 | 83.03 | 27.8 |
| 6.2 | 4.66 | 2.03 | 2.59 | 1.36 | 3.13 | 5.25 | 9.33 | -0.67 | 2.209 | 1.337 | 84.01 | 27.4 |
| 6.3 | 4.83 | 1.78 | 3.12 | 1.42 | 3.61 | 3.97 | 7.46 | 0.01 | 2.146 | 1.168 | 74.57 | 24.4 |
| 6.4 | 4.20 | 2.15 | 4.03 | 1.24 | 3.94 | 3.20 | 7.65 | 0.43 | 2.178 | 1.132 | 73.45 | 22.8 |
| 6.5 | 4.15 | 2.98 | 4.00 | 0.90 | 4.17 | 3.03 | 9.75 | 1.06 | 2.288 | 1.235 | 81.36 | 24.3 |
| 6.6 | 3.57 | 3.59 | 1.13 | 0.11 | 4.26 | 3.62 | 9.94 | 0.84 | 2.158 | 1.376 | 92.05 | 26.5 |
| 6.7 | 3.52 | 3.61 | 0.33 | 0.01 | 4.30 | 4.21 | 8.30 | 0.45 | 2.076 | 1.350 | 91.65 | 26.8 |
| 6.8 | 3.01 | 2.67 | 0.15 | 0.07 | 3.91 | 5.23 | 7.28 | 0.30 | 1.969 | 1.390 | 95.81 | 27.0 |
| 6.9 | 2.74 | 2.46 | -0.06 | 0.21 | 3.88 | 3.82 | 6.30 | 0.01 | 1.829 | 1.276 | 89.26 | 24.6 |
| 7.0 | 3.19 | 3.07 | 1.27 | 0.74 | 3.17 | 3.60 | 4.81 | -0.03 | 1.886 | 1.024 | 72.62 | 20.5 |
| 7.1 | 3.91 | 3.30 | 1.65 | 0.80 | 3.75 | 4.51 | 6.21 | 0.54 | 2.074 | 1.163 | 83.67 | 23.7 |
| 7.2 | 3.76 | 2.90 | 0.70 | 0.41 | 6.32 | 5.30 | 6.81 | 0.98 | 2.129 | 1.442 | 105.24 | 28.6 |
| 7.3 | 0.65 | 1.66 | 0.26 | 0.01 | 4.24 | 4.51 | 5.65 | 0.74 | 1.692 | 1.417 | 104.88 | 26.8 |
| 7.4 | 1.97 | 2.39 | 0.28 | -0.03 | 2.74 | 4.35 | 5.14 | 0.50 | 1.718 | 1.186 | 88.96 | 22.0 |
| 7.5 | 2.89 | 2.17 | 1.32 | 0.23 | 3.33 | 4.89 | 4.95 | 0.21 | 1.872 | 1.173 | 89.20 | 22.5 |
| 7.6 | 2.56 | 1.43 | 1.21 | 0.49 | 3.54 | 4.77 | 4.99 | 0.60 | 1.802 | 1.231 | 94.79 | 23.1 |
| 7.7 | 2.90 | 1.49 | 3.44 | 0.46 | 3.94 | 5.07 | 5.89 | 1.06 | 2.028 | 1.225 | 95.61 | 24.0 |
| 7.8 | 2.03 | 0.29 | 0.56 | -0.30 | 4.36 | 4.93 | 8.35 | 1.02 | 1.860 | 1.581 | 124.98 | 29.7 |
| 7.9 | 1.40 | 0.29 | 0.23 | -0.46 | 4.18 | 3.95 | 6.74 | 0.76 | 1.679 | 1.476 | 118.19 | 27.7 |
| 8.0 | 1.05 | 0.36 | -2.27 | -0.53 | 3.36 | 3.50 | 5.78 | 0.53 | 1.403 | 1.501 | 121.73 | 29.0 |
| 8.1 | 1.42 | 0.54 | -1.06 | -0.37 | 2.51 | 3.16 | 4.59 | 0.34 | 1.367 | 1.252 | 102.76 | 23.6 |
| 8.2 | 2.23 | 0.77 | -0.29 | -0.47 | 2.88 | 3.40 | 5.31 | 0.56 | 1.560 | 1.238 | 102.85 | 23.2 |
| 8.3 | 2.06 | 0.47 | -1.41 | -0.68 | 2.82 | 2.85 | 4.89 | 0.16 | 1.399 | 1.259 | 105.94 | 24.7 |
| 8.4 | 2.56 | 0.80 | -1.49 | -0.44 | 3.03 | 2.61 | 3.80 | -0.10 | 1.385 | 1.137 | 96.78 | 23.7 |
| 8.5 | 2.11 | 1.04 | -0.76 | -0.40 | 3.44 | 2.65 | 3.54 | -0.16 | 1.433 | 1.120 | 96.49 | 22.0 |
| 8.6 | 2.13 | 1.03 | -0.44 | -0.14 | 3.73 | 2.90 | 3.88 | -0.30 | 1.505 | 1.164 | 101.49 | 22.3 |
| 8.7 | 1.65 | 0.88 | -0.52 | 0.02 | 3.62 | 2.69 | 3.59 | -0.28 | 1.420 | 1.161 | 102.41 | 22.0 |
| 8.8 | 1.36 | 0.94 | -0.54 | 0.29 | 3.68 | 2.75 | 3.97 | -0.11 | 1.433 | 1.210 | 107.94 | 22.9 |
| 8.9 | 0.87 | 0.68 | -0.97 | 0.28 | 3.28 | 2.48 | 3.35 | 0.04 | 1.272 | 1.194 | 107.74 | 23.5 |
| 9.0 | 0.93 | 0.83 | -0.81 | 0.33 | 2.71 | 2.22 | 3.23 | 0.14 | 1.236 | 1.100 | 100.34 | 21.0 |
| 9.1 | 1.41 | 1.15 | -0.77 | 0.31 | 2.41 | 2.09 | 3.19 | 0.31 | 1.270 | 1.008 | 92.98 | 18.9 |
| 9.2 | 1.68 | 1.28 | -0.80 | 0.21 | 2.46 | 2.09 | 2.84 | 0.49 | 1.282 | 0.961 | 89.63 | 18.5 |
| 9.3 | 1.78 | 1.43 | -0.69 | 0.04 | 2.66 | 2.16 | 2.74 | 0.46 | 1.322 | 0.952 | 89.77 | 18.3 |
| 9.4 | 1.76 | 1.45 | -0.54 | -0.12 | 2.70 | 2.28 | 2.52 | 0.53 | 1.332 | 0.940 | 89.53 | 17.8 |
| 9.5 | 1.81 | 1.38 | -0.34 | -0.22 | 2.88 | 2.21 | 2.66 | 0.37 | 1.361 | 0.949 | 91.39 | 17.6 |
| 9.6 | 1.52 | 1.57 | -0.63 | -0.09 | 2.91 | 2.24 | 2.65 | 0.27 | 1.332 | 0.976 | 94.94 | 18.9 |
| 9.7 | 1.65 | 1.72 | -0.60 | -0.11 | 2.78 | 2.29 | 2.38 | 0.32 | 1.337 | 0.928 | 91.27 | 18.3 |
| 9.8 | 1.70 | 1.97 | -0.61 | -0.11 | 2.78 | 2.58 | 2.18 | 0.31 | 1.366 | 0.920 | 91.39 | 18.8 |
| 9.9 | 1.87 | 1.84 | -0.48 | -0.11 | 2.84 | 3.13 | 1.88 | 0.36 | 1.398 | 0.936 | 93.93 | 19.1 |
| 10.0 | 1.85 | 1.04 | -0.07 | -0.18 | 3.14 | 2.96 | 1.85 | 0.42 | 1.369 | 0.969 | 98.19 | 17.9 |
| 10.1 | 1.56 | 1.03 | -0.02 | -0.32 | 3.62 | 2.71 | 2.01 | 0.44 | 1.372 | 1.013 | 103.67 | 18.4 |
| 10.2 | 0.87 | 0.96 | -0.11 | -0.42 | 3.27 | 2.34 | 1.75 | 0.24 | 1.244 | 0.987 | 101.99 | 18.1 |
| 10.3 | 1.12 | 1.44 | 0.28 | -0.34 | 2.79 | 2.22 | 1.77 | 0.14 | 1.303 | 0.867 | 90.52 | 14.7 |
| 10.4 | 1.15 | 1.46 | 0.31 | -0.22 | 2.82 | 2.58 | 1.75 | 0.14 | 1.332 | 0.894 | 94.25 | 15.3 |
| 10.5 | 1.38 | 1.43 | 0.54 | -0.23 | 2.83 | 2.73 | 1.86 | 0.26 | 1.384 | 0.893 | 95.08 | 14.8 |
| 10.6 | 1.27 | 1.05 | 0.56 | -0.29 | 3.10 | 2.85 | 2.10 | 0.32 | 1.381 | 0.972 | 104.42 | 16.5 |
| 10.7 | 0.99 | 0.85 | 0.31 | -0.52 | 3.12 | 2.53 | 2.16 | 0.24 | 1.307 | 0.996 | 108.00 | 17.4 |
| 10.8 | 0.93 | 1.10 | 0.35 | -0.53 | 3.23 | 2.49 | 2.13 | 0.03 | 1.329 | 0.985 | 107.85 | 17.4 |
| 10.9 | 0.47 | 0.93 | 0.07 | -0.35 | 2.95 | 2.29 | 1.92 | -0.01 | 1.209 | 0.987 | 109.07 | 17.9 |
| 11.0 | 0.56 | 1.12 | 0.27 | -0.39 | 2.62 | 2.28 | 1.79 | -0.03 | 1.219 | 0.915 | 102.04 | 16.0 |
| 11.1 | 0.78 | 1.25 | 0.48 | -0.40 | 2.44 | 2.22 | 1.80 | -0.11 | 1.254 | 0.859 | 96.60 | 14.5 |
| 11.2 | 0.70 | 1.21 | 0.31 | -0.34 | 2.68 | 2.60 | 1.92 | -0.08 | 1.274 | 0.941 | 106.82 | 16.5 |
| 11.3 | 0.71 | 1.06 | 0.37 | -0.34 | 2.54 | 2.36 | 1.62 | -0.21 | 1.225 | 0.888 | 101.69 | 15.3 |
| 11.4 | 0.70 | 1.18 | 0.58 | -0.24 | 2.66 | 2.44 | 1.75 | -0.27 | 1.273 | 0.897 | 103.59 | 15.0 |
| 11.5 | 0.45 | 1.22 | 0.62 | -0.12 | 2.63 | 2.72 | 1.85 | -0.22 | 1.280 | 0.937 | 109.16 | 16.0 |
| 11.6 | 0.37 | 0.99 | 0.60 | -0.08 | 2.44 | 2.85 | 1.93 | -0.20 | 1.254 | 0.959 | 112.80 | 16.5 |
| 11.7 | 0.42 | 0.76 | 0.47 | -0.07 | 2.11 | 2.32 | 1.85 | -0.15 | 1.165 | 0.899 | 106.56 | 15.3 |
| 11.8 | 0.65 | 1.08 | 0.66 | -0.06 | 2.49 | 2.71 | 1.99 | -0.17 | 1.290 | 0.930 | 111.24 | 15.6 |
| 11.9 | 0.34 | 0.75 | 0.59 | 0.03 | 2.19 | 2.48 | 1.87 | -0.13 | 1.185 | 0.919 | 110.87 | 15.7 |
| 12.0 | 0.44 | 0.85 | 0.59 | -0.02 | 2.37 | 3.07 | 2.08 | -0.11 | 1.267 | 0.989 | 120.31 | 17.2 |
| 12.1 | 0.28 | 0.32 | 0.71 | -0.04 | 1.99 | 2.57 | 1.94 | -0.08 | 1.151 | 0.941 | 115.37 | 16.5 |
| 12.2 | 0.43 | 0.36 | 0.58 | -0.04 | 1.87 | 2.40 | 2.24 | -0.11 | 1.155 | 0.939 | 116.05 | 16.4 |
| 12.3 | 0.55 | 0.40 | 0.28 | 0.06 | 1.99 | 2.36 | 2.21 | -0.15 | 1.148 | 0.953 | 118.85 | 16.8 |
| 12.4 | 0.58 | 0.44 | 0.36 | 0.17 | 1.94 | 2.23 | 2.02 | -0.08 | 1.134 | 0.910 | 114.36 | 15.8 |
| 12.5 | 0.42 | 0.41 | 0.34 | 0.09 | 1.92 | 2.12 | 1.99 | 0.03 | 1.104 | 0.910 | 115.30 | 16.0 |
| 12.6 | 0.34 | 0.30 | 0.26 | 0.21 | 1.84 | 2.17 | 2.13 | 0.07 | 1.090 | 0.940 | 120.05 | 17.1 |
| 12.7 | 0.36 | 0.31 | 0.05 | 0.02 | 1.56 | 1.94 | 1.79 | 0.19 | 1.005 | 0.877 | 112.87 | 16.1 |
| 12.8 | 0.70 | 0.50 | 0.33 | -0.08 | 1.46 | 1.95 | 1.85 | 0.16 | 1.081 | 0.811 | 105.18 | 13.3 |
| 12.9 | 0.99 | 0.54 | 0.48 | -0.11 | 1.54 | 1.89 | 1.84 | 0.00 | 1.129 | 0.777 | 101.57 | 12.3 |
| 13.0 | 0.69 | 0.44 | -0.10 | 0.01 | 2.13 | 2.14 | 2.34 | -0.04 | 1.134 | 0.971 | 127.97 | 17.7 |
| 13.1 | 0.57 | 0.43 | -0.24 | 0.08 | 1.73 | 1.91 | 1.84 | 0.17 | 1.024 | 0.892 | 118.45 | 16.8 |
| 13.2 | 0.58 | 0.32 | -0.29 | -0.05 | 1.81 | 1.97 | 1.77 | 0.22 | 1.017 | 0.911 | 121.87 | 17.5 |
| 13.3 | 0.45 | 0.24 | -0.18 | -0.05 | 1.94 | 2.23 | 1.59 | 0.15 | 1.024 | 0.937 | 126.33 | 18.2 |
| 13.4 | 0.56 | 0.16 | -0.22 | -0.16 | 1.68 | 1.92 | 1.45 | 0.17 | 0.964 | 0.874 | 118.72 | 17.2 |
| 13.5 | 0.40 | 0.01 | -0.16 | -0.13 | 1.80 | 1.76 | 1.46 | 0.13 | 0.938 | 0.892 | 122.08 | 18.0 |
| 14.0 | 0.74 | 0.37 | 0.20 | -0.17 | 1.34 | 1.37 | 0.86 | 0.02 | 0.923 | 0.645 | 91.52 | 11.1 |
| 14.5 | 0.57 | 0.45 | 0.53 | -0.11 | 1.35 | 1.17 | 0.85 | -0.03 | 0.937 | 0.599 | 88.03 | 8.9 |
| 15.0 | 0.65 | 0.85 | 0.66 | -0.20 | 1.16 | 1.06 | 0.91 | 0.00 | 0.997 | 0.522 | 79.35 | 6.6 |
| 15.5 | 0.85 | 0.80 | 0.88 | -0.10 | 1.10 | 1.14 | 1.07 | -0.12 | 1.055 | 0.523 | 82.16 | 6.2 |
| 16.0 | 1.10 | 1.26 | 0.88 | -0.16 | 0.89 | 0.96 | 0.64 | -0.02 | 1.106 | 0.375 | 60.75 | 3.5 |
| 16.5 | 1.27 | 0.88 | 1.19 | -0.21 | 1.31 | 1.30 | 0.90 | -0.03 | 1.168 | 0.502 | 83.94 | 5.8 |
| 17.0 | 0.82 | 0.31 | 1.06 | 0.11 | 1.06 | 0.93 | 1.77 | -0.02 | 1.044 | 0.600 | 103.41 | 8.8 |
| 17.5 | 1.24 | 0.83 | 0.90 | -0.02 | 1.31 | 1.07 | 1.29 | -0.10 | 1.132 | 0.541 | 95.96 | 6.5 |
| 18.0 | 0.85 | 0.75 | 0.80 | 0.20 | 1.23 | 1.26 | 1.20 | -0.07 | 1.065 | 0.577 | 105.34 | 7.5 |
| 18.5 | 0.96 | 0.98 | 0.97 | 0.08 | 1.57 | 1.29 | 1.08 | -0.17 | 1.140 | 0.576 | 107.91 | 7.2 |
| 19.0 | 0.92 | 0.77 | 0.99 | 0.09 | 1.14 | 1.23 | 1.10 | 0.25 | 1.085 | 0.533 | 102.73 | 6.4 |
| 19.5 | 0.98 | 0.76 | 0.93 | -0.14 | 1.37 | 1.16 | 1.31 | 0.16 | 1.106 | 0.578 | 114.18 | 7.4 |
| 20.0 | 0.91 | 0.84 | 1.02 | -0.15 | 1.31 | 0.97 | 1.27 | 0.07 | 1.101 | 0.537 | 108.88 | 6.5 |
| 20.5 | 0.83 | 1.15 | 0.72 | -0.20 | 1.68 | 1.32 | 1.52 | -0.07 | 1.151 | 0.653 | 135.76 | 9.2 |
| 21.0 | 0.56 | 0.72 | 0.46 | -0.09 | 1.36 | 1.27 | 1.34 | -0.06 | 1.007 | 0.657 | 139.81 | 9.8 |
| 21.5 | 0.54 | 0.64 | 0.51 | 0.01 | 1.50 | 1.45 | 1.33 | -0.30 | 1.024 | 0.697 | 151.80 | 10.6 |
| 22.0 | 0.54 | 0.61 | 0.72 | 0.15 | 1.35 | 1.26 | 1.35 | -0.23 | 1.021 | 0.647 | 144.27 | 9.4 |
| 22.5 | 0.52 | 0.65 | 0.55 | 0.18 | 1.40 | 1.36 | 1.26 | 0.11 | 1.008 | 0.665 | 151.61 | 10.1 |
| 23.0 | 0.46 | 0.60 | 0.59 | 0.02 | 1.11 | 1.32 | 1.12 | -0.06 | 0.963 | 0.613 | 142.88 | 8.9 |
| 23.5 | 0.25 | 0.36 | 0.25 | -0.03 | 1.27 | 1.24 | 1.56 | 0.04 | 0.915 | 0.741 | 176.51 | 13.2 |
| 24.0 | 0.29 | 0.35 | 0.08 | -0.04 | 1.08 | 1.13 | 1.15 | 0.07 | 0.833 | 0.673 | 163.62 | 12.7 |
| 24.5 | 0.34 | 0.27 | 0.00 | -0.08 | 0.97 | 1.03 | 1.19 | 0.10 | 0.801 | 0.664 | 164.82 | 13.0 |
| 25.0 | 0.45 | 0.39 | 0.16 | -0.01 | 0.94 | 0.91 | 0.80 | -0.07 | 0.799 | 0.553 | 140.23 | 10.1 |

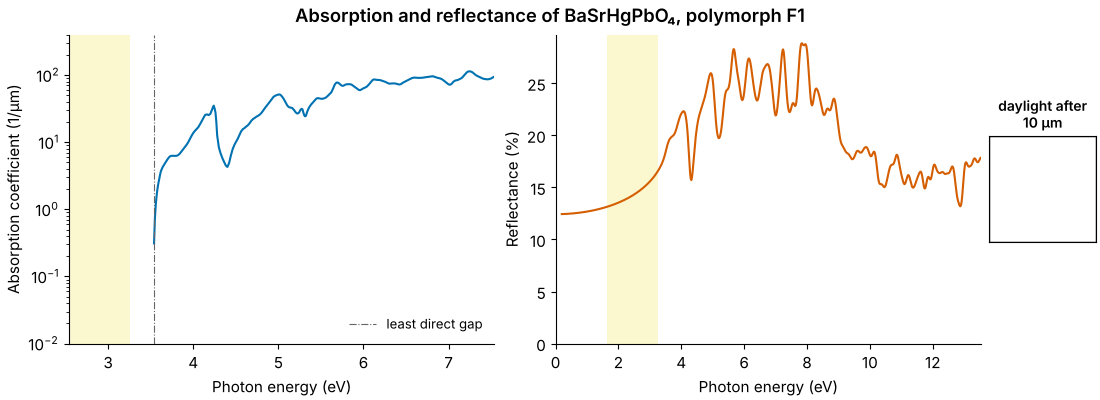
The absorption coefficient of the mean permittivity (left), and the reflectance face on as a mean over polarisations, smoothed by 0.05 eV (middle), moved up by 0.73 eV to HSE06's gap. Yellow marks the visible range. The square is the colour of daylight after 10 µm of the crystal, with no loss to reflection.

Daylight that has passed 10 µm of the crystal has the CIELAB coordinates L* 100, a* 0, b* 0, which is colourless. With no shift it has L* 100, a* -11, b* 22, which is yellow-green. Daylight and the eye are the CIE's standards, D65 and the observer of 1931. Excitons, which are left out, absorb below the gap, and so could colour it.

These are the most prominent peaks of the mean ε₂ between bands below 14 eV, after smoothing by 0.1 eV. The shares are those of the transitions within 0.25 eV of each, by the shells on which they start and end.

| Energy (eV) | ε₂ | Largest shares |
| --- | --- | --- |
| 4.16 | 2.54 | O p → O p 27%, O p → Hg p 11% and O p → Pb p 10% |
| 4.96 | 4.37 | O p → O p 27%, O p → Pb p 15% and O p → Hg p 10% |
| 5.72 | 6.05 | O p → O p 28%, O p → Pb p 14% and O p → Hg p 10% |
| 7.20 | 5.24 | O p → O p 23%, O p → Pb p 13% and O p → Hg p 9% |
| 7.80 | 5.23 | O p → O p 20%, O p → Pb p 12% and O p → Ba d 10% |

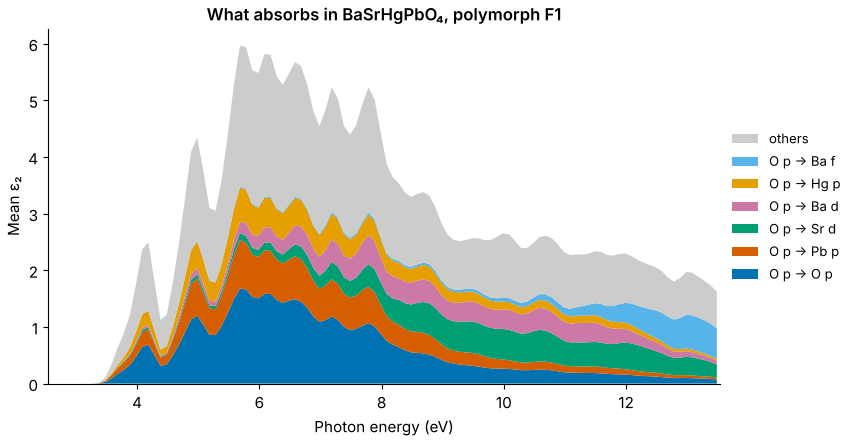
The mean ε₂, moved up by 0.73 eV to HSE06's gap, smoothed by 0.1 eV and split by the shells on which its transitions start and end. The shares are those at the coarser mesh's points, by the states' weights in the atoms' spheres.

#### Energy loss and films

A fast electron loses energy in proportion to −Im(1/ε), which peaks at a plasmon, where ε₁ passes through zero. A peak at which ε₁ stays far from zero comes from transitions between bands, and the main plasmon can lie above the range shown. Local fields, which are left out, move such peaks, and transitions above 30 eV count here only by their static part. The curve is highest near the end of its range, and isn't reliable there, since local fields can damp such a rise strongly and the calculated bands are running out.

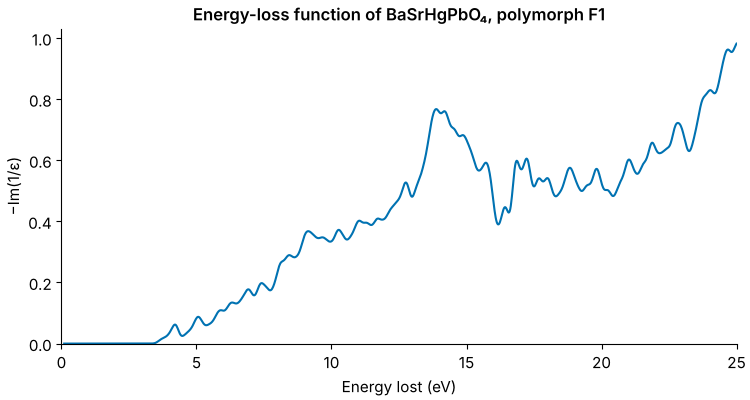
The loss function of the mean permittivity, as fast electrons would see it at small angles, moved up by 0.73 eV to HSE06's gap, smoothed by 0.1 eV.

| Peak (eV) | −Im(1/ε) | ε₁ there | ε₂ there |
| --- | --- | --- | --- |
| 13.88 | 0.77 | 0.27 | 1.25 |
| 17.22 | 0.61 | 0.66 | 1.12 |

A free-standing film of thickness d passes the share |(1 − r²) e^(iδ) / (1 − r² e^(2iδ))|² of the light, with r = (√ε − 1)/(√ε + 1) and δ = 2π √ε d/λ. The table gives it in %, for the mean permittivity.

| Wavelength (nm) | 50 nm | 200 nm | 1000 nm |
| --- | --- | --- | --- |
| 193 | 2.0 | 0.0 | 0.0 |
| 248 | 5.1 | 0.0 | 0.0 |
| 355 | 58.5 | 73.3 | 99.7 |
| 405 | 54.2 | 64.3 | 53.5 |
| 486 | 56.3 | 83.3 | 84.4 |
| 589 | 61.8 | 57.7 | 60.8 |
| 656 | 65.4 | 66.6 | 59.6 |
| 1064 | 81.3 | 80.4 | 99.5 |
| 1550 | 89.9 | 60.7 | 70.9 |
| 2500 | 95.8 | 67.0 | 67.8 |

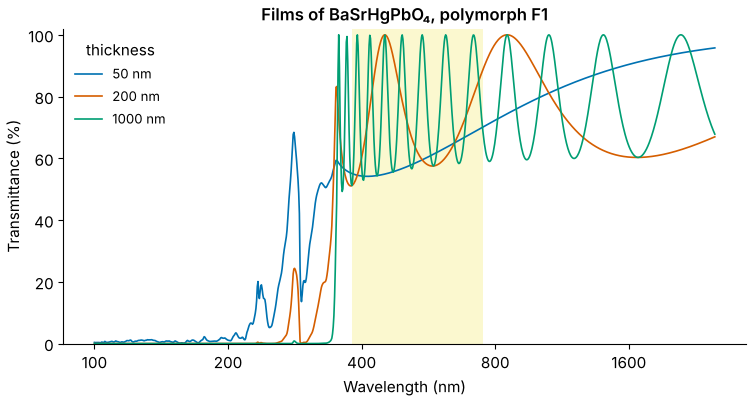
The transmittance of free-standing films of fine grains, with their interference fringes, moved up by 0.73 eV to HSE06's gap. Yellow marks the visible range.

#### Refractive index

Under the gap the principal indices are the roots of the tensor's eigenvalues, and the birefringence is the greatest less the least. The lattice's part, which lowers the index in the infrared, is left out.

| Wavelength (nm) | Least | Middle | Greatest | Mean | Birefringence |
| --- | --- | --- | --- | --- | --- |
| 405 | 2.241 | 2.300 | 2.411 | 2.317 | 0.171 |
| 486 | 2.139 | 2.211 | 2.324 | 2.225 | 0.185 |
| 589 | 2.088 | 2.160 | 2.273 | 2.174 | 0.185 |
| 656 | 2.070 | 2.141 | 2.254 | 2.155 | 0.185 |
| 1064 | 2.029 | 2.098 | 2.210 | 2.112 | 0.181 |
| 1550 | 2.017 | 2.086 | 2.197 | 2.100 | 0.180 |
| 2500 | 2.011 | 2.079 | 2.190 | 2.093 | 0.179 |
| 5000 | 2.008 | 2.076 | 2.186 | 2.090 | 0.179 |

The Abbe number is (n₅₈₉ − 1)/(n₄₈₆ − n₆₅₆) = 1.1738/0.06955 = 17. Infrared phonons and excitons, which are missing, would both lower it.

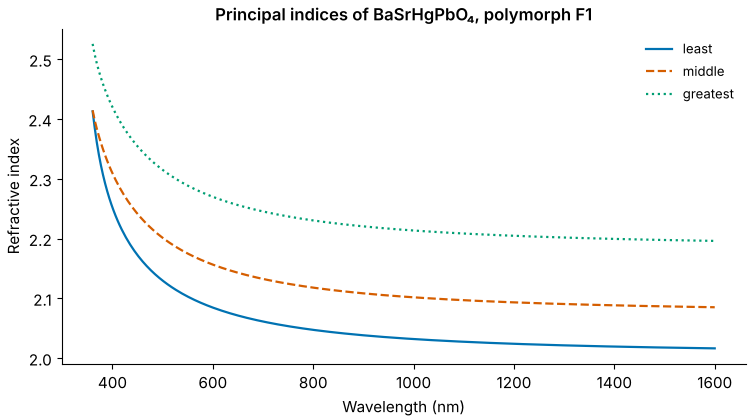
The three principal refractive indices where the crystal doesn't absorb by direct transitions, moved up by 0.73 eV to HSE06's gap. The lattice's part is left out.

Up to 2.65 eV the mean permittivity fits Sellmeier's form n² = 2.5336 + 1.8361 λ²/(λ² − 0.05710), with λ in µm, and misses by 4.1e-04 as a root mean square. From it come the group index, n − λ dn/dλ, and the dispersion of the group velocity, λ³/(2πc²) d²n/dλ². The lattice's part, which turns the dispersion negative in the infrared, is left out.

| Wavelength (nm) | Index | Group index | Dispersion (fs²/mm) |
| --- | --- | --- | --- |
| 486 | 2.226 | 2.573 | 1230 |
| 589 | 2.175 | 2.374 | 768 |
| 656 | 2.157 | 2.307 | 618 |
| 1064 | 2.114 | 2.162 | 292 |
| 1550 | 2.101 | 2.123 | 185 |
| 2500 | 2.094 | 2.103 | 110 |

#### Excitons

The gap is indirect, so this is the exciton between the two band edges, and not the one that light makes directly. The band structure's run gave the edges' curvatures along x, y and z, as inverse masses in units of the free electron's: 0.231, 0.388, 0.294 for holes and 0.399, 1.018, 1.186 for electrons. Their means are 0.304 and 0.868, so the reduced mass is μ = 1/(0.304 + 0.868) = 0.853. With the electronic permittivity ε = 4.37, the hydrogen model binds an exciton by 13.606 eV × μ/ε² = 608 meV, at a radius of 0.529 Å × ε/μ = 2.7 Å. That radius is under 8 Å, the least at which the model is trusted here, so the number only says that the exciton is tightly bound.

#### As a solar absorber

A film of thickness d with a mirror behind it absorbs the share 1 − exp(−2αd) of each energy in the standard spectrum AM1.5G (ASTM G173, 1000 W/m²), which gives its short-circuit current J. Its dark current is taken as the emission of a perfect absorber with its gap of 3.3687 eV, without spin–orbit coupling, at 300 K: J₀ = 2πq (kT)³ (x² + 2x + 2) exp(−x)/(h³c²) = 1.21e-50 mA/cm², with q the electron's charge and x the gap over kT. So a weak edge lowers the current, and isn't allowed to raise the open-circuit voltage, V = kT ln(J/J₀ + 1)/q. The efficiency is the greatest power on the diode's curve, J × V × the fill factor, over the sunlight's. All the sunlight above the gap would give 0.7 mA/cm² and 1.9%, which is Shockley and Queisser's limit. Defects, reflection and transport are left out.

| Thickness (nm) | J (mA/cm²) | Share of the light above the gap (%) | V (V) | Fill factor | Efficiency (%) |
| --- | --- | --- | --- | --- | --- |
| 50 | 0.14 | 21 | 2.921 | 0.950 | 0.4 |
| 100 | 0.22 | 33 | 2.933 | 0.950 | 0.6 |
| 200 | 0.30 | 44 | 2.940 | 0.950 | 0.8 |
| 500 | 0.35 | 53 | 2.944 | 0.950 | 1.0 |
| 1000 | 0.37 | 55 | 2.946 | 0.950 | 1.0 |
| 2000 | 0.37 | 56 | 2.946 | 0.950 | 1.0 |
| 5000 | 0.37 | 56 | 2.946 | 0.950 | 1.0 |

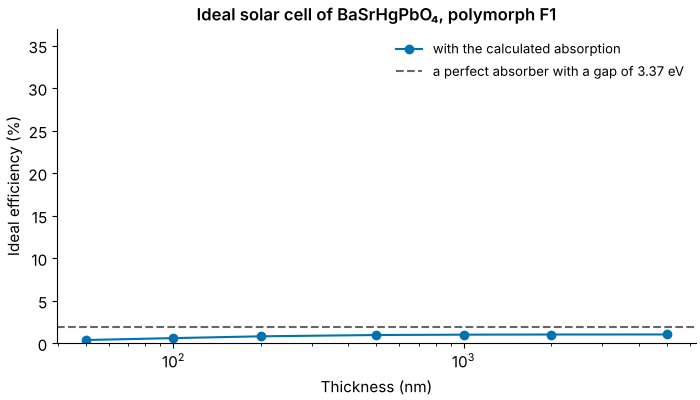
An ideal solar cell's efficiency against the film's thickness, with two passes of the light and a perfect absorber's dark current.

#### Error bars

Each value was found again from the coarser mesh's spectrum, and with the gap raised by its own error bar. Its error bar is the root of the sum of the two changes' squares. That covers the sampling of the Brillouin zone alone. The last column has each value with r²SCAN+rVV10's own gap, and so shows how much it hangs on the functional. Neither covers excitons, local fields or the lattice's motion.

|  | Finer mesh | Coarser mesh | Gap raised by its error bar | ± | With no shift |
| --- | --- | --- | --- | --- | --- |
| Mean electronic permittivity after the shift | 4.369 | 4.367 | 4.368 | 0.003 | 4.736 |
| Least principal permittivity | 4.027 | 4.024 | 4.026 | 0.004 | 4.351 |
| Greatest principal permittivity | 4.776 | 4.774 | 4.774 | 0.002 | 5.190 |
| Mean index at 589 nm | 2.1738 | 2.1728 | 2.1733 | 0.0011 | 2.3115 |
| Birefringence at 589 nm without local fields | 0.1854 | 0.1864 | 0.1854 | 0.0010 | 0.1877 |
| Abbe number | 16.9 | 17.0 | 16.9 | 0.1 | 9.4 |
| Energy at which absorption first reaches 1 per µm (eV) | 3.555 | 3.573 | 3.559 | 0.018 | 2.828 |
| Absorption 0.5 eV above the least direct gap (1/µm) | 15.65 | 15.69 | 15.67 | 0.05 | 12.68 |
| Absorption 1 eV above the least direct gap (1/µm) | 12.46 | 12.35 | 12.43 | 0.11 | 10.33 |
| Ideal solar efficiency of a 500 nm film (%) | 0.98 | 0.93 | 0.97 | 0.06 | 6.14 |
| Ideal solar efficiency of a 2 µm film (%) | 1.04 | 1.04 | 1.03 | 0.01 | 6.48 |
| Solar limit of a perfect absorber with the same gap (%) | 1.88 | 1.88 | 1.87 | 0.02 | 10.00 |
| Reflectance at 589 nm (%) | 13.67 | 13.66 | 13.67 | 0.02 | 15.68 |

The error bar of HSE06's gaps is the 0.0028 eV between its two meshes, and covers the mesh alone.

#### Limits

The least gap is 0.17 eV under the least direct one, and absorption between the two, which needs a phonon, is left out.

The shift rests on HSE06. Another hybrid can give another gap, which the error bars don't cover.

The exciton's radius is too small for the hydrogen model, so its binding is only a rough size.

Local fields differ between the axes, so they can change the birefringence by far more than its error bar here. A self-consistent response to a field includes them, and this spectrum doesn't.

```

mean index at 589 nm: 2.199, not 2.174 (1% more)
local fields are still left out, and the other values, tables and pictures keep the first bands
wall time: 172 s on 16 CPU cores (Intel(R) Xeon(R) Processor @ 2.80GHz)
```

Further known sources of error: the limited number of empty bands; the mesh of k-points or wave vectors.

## Carrier masses, polarons and mobility of BaSrHgPbO4 (F1)

The bands are VASP's, in r²SCAN, with a Hubbard U where the polymorph has one.

The values are those of one ordering, F1-1, which stands for 99% of the polymorph at 300 K. The other orderings are left out, and so is the scattering by disorder.

### The bands

The cell, in Å, is the one relaxed in r²SCAN+rVV10, with 8 atoms. Tensors below are in its Cartesian frame, directions in square brackets are the nearest short multiples of its vectors, within 8°, and k-points are fractions of its reciprocal vectors.

```
    0.0000     3.8103     0.0000
   -2.2664     0.0000     5.8441
    6.9047    -1.9052     0.0246
```

The density was found in r²SCAN with spin–orbit coupling, in VASP, with plane waves to 500 eV on a 7×5×7 mesh. rVV10, which serves the forces, is left out.

VASP printed these iterations, with the energy, its change and the residuals:

```
       N       E                     dE             d eps       ncg     rms          rms(c)
DAV:   1    -0.197155536143E+03   -0.19716E+03   -0.18965E+00 42968   0.151E+01    0.108E+01
DAV:   2    -0.197029829108E+03    0.12571E+00   -0.32408E-01 51504   0.740E+00    0.839E+00
DAV:   3    -0.197039568035E+03   -0.97389E-02   -0.76587E-01 56632   0.812E+00    0.239E+00
DAV:   4    -0.196988593764E+03    0.50974E-01   -0.13419E-01 51632   0.429E+00    0.235E+00
DAV:   5    -0.196981620766E+03    0.69730E-02   -0.48110E-02 55248   0.204E+00    0.111E+00
DAV:   6    -0.196980410849E+03    0.12099E-02   -0.70431E-03 53232   0.670E-01    0.253E-01
DAV:   7    -0.196980540277E+03   -0.12943E-03   -0.15292E-03 52712   0.307E-01    0.168E-01
DAV:   8    -0.196980475021E+03    0.65256E-04   -0.15258E-04 40888   0.169E-01    0.111E-01
DAV:   9    -0.196980467922E+03    0.70993E-05   -0.14367E-04 39264   0.146E-01    0.371E-02
DAV:  10    -0.196980470163E+03   -0.22414E-05   -0.28786E-05 23592   0.705E-02    0.121E-02
DAV:  11    -0.196980472128E+03   -0.19646E-05   -0.12072E-05 21088   0.468E-02    0.164E-02
DAV:  12    -0.196980473032E+03   -0.90436E-06   -0.56926E-06 20792   0.410E-02
   1 F= -.19698047E+03 E0= -.19698047E+03  d E =-.994698E-18  mag=     0.0000     0.0000     0.0000
```

Transport needs the bands' slopes within a few kT of each edge, which a uniform mesh smooths over where a valley is narrow. So the levels were found on a 12×8×12 mesh. No band bends sharply enough near an edge to need a finer spacing there. The mesh has 320 distinct k-points. 10 valence and 4 conduction bands come within 1.2 eV of the edges, and BoltzTraP2 fitted each by a Fourier series that reaches 143 Å in real space. The density, the levels and the fit took 5185 s on 16 CPUs (Intel Xeon).

These are the levels in eV that VASP returned at the 160 k-points that come nearest to either edge, with the nearest first. V1 is the highest valence level and C1 the lowest conduction level.

| k | V3 | V2 | V1 | C1 | C2 | C3 |
| --- | --- | --- | --- | --- | --- | --- |
| (0, 0.125, 0.333) | 2.2367 | 2.8886 | 2.8951 | 5.6851 | 5.7234 | 7.1229 |
| (0.083, 0.5, 0) | 2.4756 | 3.0554 | 3.0647 | 5.8767 | 5.9587 | 6.8937 |
| (0, 0, 0.5) | 2.1755 | 2.8573 | 2.8573 | 5.6864 | 5.6864 | 7.3815 |
| (0.083, 0.5, 0.083) | 2.4717 | 3.0502 | 3.0590 | 5.9343 | 6.0192 | 6.8233 |
| (0, 0.5, 0) | 2.4762 | 3.0546 | 3.0546 | 5.8087 | 5.8087 | 6.8858 |
| (0, 0.5, 0.083) | 2.4803 | 3.0537 | 3.0540 | 5.8310 | 5.8463 | 6.8352 |
| (0, 0.125, 0.417) | 2.2287 | 2.8823 | 2.8845 | 5.6979 | 5.7364 | 7.2383 |
| (0.167, 0.5, −0.083) | 2.4694 | 3.0350 | 3.0504 | 6.0937 | 6.1816 | 7.0262 |
| (0, 0, 0.417) | 2.1748 | 2.8495 | 2.8567 | 5.7019 | 5.7052 | 7.2714 |
| (0, 0.5, 0.167) | 2.4858 | 3.0448 | 3.0479 | 5.9061 | 5.9395 | 6.7525 |
| (0.083, 0.375, 0) | 2.4426 | 3.0315 | 3.0476 | 5.8551 | 5.9501 | 6.8682 |
| (0.167, 0.5, 0) | 2.4639 | 3.0323 | 3.0467 | 6.1201 | 6.2072 | 6.9857 |
| (0, 0.375, 0.083) | 2.4422 | 3.0305 | 3.0463 | 5.7492 | 5.8133 | 6.8874 |
| (0.083, 0.375, −0.083) | 2.4438 | 3.0296 | 3.0460 | 5.9300 | 6.0313 | 6.7494 |
| (0, 0.25, 0.25) | 2.3507 | 2.9641 | 2.9734 | 5.7045 | 5.7780 | 6.9941 |
| (0, 0.25, 0.167) | 2.3489 | 2.9691 | 2.9890 | 5.7047 | 5.7784 | 6.9088 |
| (0.083, 0.5, 0.167) | 2.4684 | 3.0344 | 3.0440 | 6.0365 | 6.1281 | 6.7363 |
| (0, 0.375, 0) | 2.4420 | 3.0247 | 3.0428 | 5.8024 | 5.8570 | 6.7742 |
| (0.083, 0.375, 0.083) | 2.4363 | 3.0282 | 3.0422 | 5.8363 | 5.9280 | 6.9241 |
| (0, 0.125, 0.25) | 2.2398 | 2.8841 | 2.9005 | 5.7113 | 5.7485 | 6.9702 |
| (0, 0.375, 0.167) | 2.4463 | 3.0289 | 3.0386 | 5.7595 | 5.8310 | 6.9143 |
| (0.083, 0.375, −0.167) | 2.4390 | 3.0213 | 3.0379 | 6.0404 | 6.1541 | 6.6283 |
| (0.167, 0.5, 0.083) | 2.4510 | 3.0249 | 3.0368 | 6.1930 | 6.2798 | 6.8907 |
| (0, 0.375, −0.083) | 2.4465 | 3.0175 | 3.0350 | 5.9079 | 5.9463 | 6.6425 |
| (0.167, 0.375, −0.083) | 2.4445 | 3.0170 | 3.0316 | 6.1222 | 6.2149 | 6.9376 |
| (0.167, 0.375, −0.167) | 2.4342 | 3.0186 | 3.0306 | 6.2211 | 6.3193 | 6.8126 |
| (0, 0.5, 0.25) | 2.4911 | 3.0193 | 3.0270 | 6.0150 | 6.0655 | 6.6918 |
| (0.083, 0.375, 0.167) | 2.4313 | 3.0167 | 3.0266 | 5.8772 | 5.9671 | 6.9143 |
| (0.167, 0.375, 0) | 2.4446 | 3.0075 | 3.0241 | 6.0693 | 6.1560 | 7.0144 |
| (0.167, 0.5, 0.167) | 2.4386 | 3.0134 | 3.0236 | 6.2857 | 6.3853 | 6.7950 |
| (0, 0.375, −0.167) | 2.4490 | 3.0062 | 3.0219 | 6.0335 | 6.0408 | 6.5684 |
| (0.167, 0.375, −0.25) | 2.4201 | 3.0092 | 3.0209 | 6.3371 | 6.4533 | 6.6885 |
| (0.083, 0.375, −0.25) | 2.4313 | 3.0032 | 3.0202 | 6.1347 | 6.2670 | 6.5883 |
| (0.083, 0.5, 0.25) | 2.4679 | 3.0061 | 3.0187 | 6.1477 | 6.2510 | 6.6929 |
| (0.083, 0, 0.417) | 2.2223 | 2.8420 | 2.8515 | 5.7366 | 5.7878 | 7.2278 |
| (0, 0.375, 0.25) | 2.4513 | 3.0119 | 3.0128 | 5.8302 | 5.9064 | 6.8887 |
| (0.167, 0.5, 0.25) | 2.4338 | 2.9993 | 3.0119 | 6.3470 | 6.4801 | 6.7731 |
| (0.167, 0.375, 0.083) | 2.4346 | 2.9948 | 3.0114 | 6.0688 | 6.1489 | 7.0206 |
| (0, 0.125, 0.5) | 2.2158 | 2.8664 | 2.8758 | 5.7421 | 5.7790 | 7.2901 |
| (0.167, 0.375, −0.333) | 2.4100 | 2.9905 | 3.0052 | 6.3848 | 6.5623 | 6.6491 |
| (0.167, 0.5, 0.333) | 2.4359 | 2.9870 | 3.0040 | 6.3583 | 6.4996 | 6.8828 |
| (0, 0, 0.333) | 2.1733 | 2.8318 | 2.8463 | 5.7472 | 5.7534 | 7.0992 |
| (0.167, 0.5, 0.417) | 2.4384 | 2.9822 | 3.0011 | 6.3551 | 6.4950 | 6.9809 |
| (0.083, 0.375, 0.25) | 2.4312 | 2.9944 | 3.0010 | 5.9664 | 6.0540 | 6.8795 |
| (0.083, 0.125, 0.333) | 2.2656 | 2.8768 | 2.8867 | 5.7504 | 5.8107 | 7.1351 |
| (0, 0.375, −0.25) | 2.4486 | 2.9858 | 2.9979 | 6.0903 | 6.1197 | 6.6174 |
| (0.167, 0.375, 0.167) | 2.4209 | 2.9831 | 2.9971 | 6.1165 | 6.1915 | 6.9765 |
| (0, 0.25, 0.333) | 2.3492 | 2.9448 | 2.9462 | 5.7550 | 5.8254 | 7.0447 |
| (0.083, 0.375, −0.333) | 2.4216 | 2.9765 | 2.9930 | 6.1666 | 6.2974 | 6.6903 |
| (0, 0.5, 0.333) | 2.4943 | 2.9794 | 2.9905 | 6.1200 | 6.1723 | 6.7028 |
| (0.083, 0.125, 0.25) | 2.2693 | 2.8803 | 2.8952 | 5.7611 | 5.8261 | 7.0312 |
| (0, 0.25, 0.083) | 2.3461 | 2.9585 | 2.9867 | 5.7612 | 5.8334 | 6.7829 |
| (0.083, 0.5, 0.333) | 2.4686 | 2.9729 | 2.9885 | 6.2158 | 6.3293 | 6.7497 |
| (0.167, 0.375, −0.417) | 2.4136 | 2.9709 | 2.9883 | 6.3566 | 6.5107 | 6.8195 |
| (0.083, 0.25, 0.083) | 2.3539 | 2.9625 | 2.9850 | 5.8188 | 5.9134 | 6.8562 |
| (0.167, 0.375, 0.25) | 2.4147 | 2.9740 | 2.9830 | 6.1925 | 6.2712 | 6.9256 |
| (0.083, 0.25, 0) | 2.3599 | 2.9554 | 2.9813 | 5.8998 | 6.0090 | 6.7182 |
| (0, 0.375, 0.333) | 2.4544 | 2.9728 | 2.9812 | 5.9411 | 6.0128 | 6.8660 |
| (0.083, 0, 0.333) | 2.2200 | 2.8352 | 2.8473 | 5.7709 | 5.8298 | 7.1353 |
| (0.25, 0.5, 0.333) | 2.3900 | 2.9736 | 2.9787 | 6.4039 | 6.5041 | 7.0261 |
| (0.083, 0.25, 0.167) | 2.3484 | 2.9605 | 2.9773 | 5.7852 | 5.8714 | 6.9588 |
| (0, 0.125, 0.167) | 2.2394 | 2.8656 | 2.8918 | 5.7733 | 5.8089 | 6.7975 |
| (0.167, 0.375, 0.5) | 2.4261 | 2.9595 | 2.9754 | 6.3255 | 6.4650 | 6.9649 |
| (0.25, 0.5, 0.25) | 2.3918 | 2.9715 | 2.9754 | 6.4042 | 6.5050 | 6.9839 |
| (0.083, 0.375, 0.333) | 2.4351 | 2.9646 | 2.9737 | 6.0723 | 6.1569 | 6.8678 |
| (0.25, 0.5, 0.167) | 2.4003 | 2.9663 | 2.9726 | 6.3862 | 6.4763 | 6.9911 |
| (0.167, 0.25, −0.083) | 2.3699 | 2.9593 | 2.9723 | 6.2023 | 6.3218 | 6.7526 |
| (0.25, 0.5, −0.167) | 2.4407 | 2.9533 | 2.9722 | 6.2687 | 6.3434 | 7.2302 |
| (0.083, 0.125, 0.417) | 2.2582 | 2.8669 | 2.8751 | 5.7781 | 5.8392 | 7.1866 |
| (0.167, 0.375, 0.333) | 2.4203 | 2.9667 | 2.9721 | 6.2615 | 6.3609 | 6.9166 |
| (0.25, 0.5, 0) | 2.4318 | 2.9556 | 2.9718 | 6.2970 | 6.3711 | 7.1653 |
| (0.25, 0.5, 0.083) | 2.4164 | 2.9601 | 2.9716 | 6.3436 | 6.4211 | 7.0681 |
| (0.167, 0.375, 0.417) | 2.4278 | 2.9594 | 2.9698 | 6.3014 | 6.4247 | 6.9668 |
| (0, 0.25, 0) | 2.3495 | 2.9369 | 2.9688 | 5.8616 | 5.9277 | 6.6182 |
| (0.083, 0.25, −0.083) | 2.3617 | 2.9421 | 2.9683 | 6.0021 | 6.1375 | 6.5954 |
| (0.167, 0.25, −0.167) | 2.3527 | 2.9549 | 2.9680 | 6.3188 | 6.4769 | 6.6559 |
| (0.25, 0.375, −0.25) | 2.4068 | 2.9579 | 2.9678 | 6.4257 | 6.4768 | 6.9898 |
| (0.167, 0.25, 0) | 2.3818 | 2.9511 | 2.9672 | 6.0909 | 6.1882 | 6.8829 |
| (0.083, 0.5, 0.417) | 2.4683 | 2.9498 | 2.9666 | 6.2349 | 6.3500 | 6.8917 |
| (0.25, 0.375, −0.333) | 2.3940 | 2.9626 | 2.9655 | 6.4893 | 6.5526 | 6.8996 |
| (0.25, 0.375, −0.167) | 2.4220 | 2.9498 | 2.9654 | 6.3394 | 6.3995 | 7.0997 |
| (0.083, 0.375, −0.417) | 2.4177 | 2.9499 | 2.9649 | 6.1712 | 6.2876 | 6.8611 |
| (0.25, 0.375, −0.417) | 2.3928 | 2.9594 | 2.9641 | 6.4869 | 6.5746 | 6.9059 |
| (0, 0.375, −0.333) | 2.4433 | 2.9588 | 2.9637 | 6.1084 | 6.1467 | 6.7635 |
| (0.25, 0.375, 0.5) | 2.4010 | 2.9523 | 2.9610 | 6.4402 | 6.5424 | 6.9677 |
| (0.083, 0.25, 0.25) | 2.3466 | 2.9485 | 2.9590 | 5.8045 | 5.8856 | 7.0133 |
| (0.25, 0.375, −0.083) | 2.4323 | 2.9397 | 2.9583 | 6.2707 | 6.3395 | 7.1716 |
| (0.167, 0.25, 0.083) | 2.3832 | 2.9363 | 2.9560 | 6.0159 | 6.0991 | 6.9846 |
| (0.25, 0.375, 0.417) | 2.4053 | 2.9440 | 2.9541 | 6.3927 | 6.5026 | 6.9766 |
| (0.167, 0.25, −0.25) | 2.3381 | 2.9384 | 2.9538 | 6.3485 | 6.5748 | 6.6342 |
| (0.083, 0.375, 0.417) | 2.4374 | 2.9406 | 2.9536 | 6.1474 | 6.2353 | 6.9163 |
| (0.5, 0, 0.25) | 2.4867 | 2.9057 | 2.9520 | 6.1574 | 6.2117 | 6.7754 |
| (0, 0.5, 0.417) | 2.4927 | 2.9420 | 2.9511 | 6.1851 | 6.2156 | 6.8065 |
| (0.083, 0.375, 0.5) | 2.4305 | 2.9351 | 2.9495 | 6.1719 | 6.2726 | 6.9761 |
| (0, 0.375, 0.417) | 2.4521 | 2.9349 | 2.9494 | 6.0529 | 6.1020 | 6.8876 |
| (0.083, 0.25, −0.167) | 2.3618 | 2.9261 | 2.9491 | 6.0693 | 6.2309 | 6.5596 |
| (0.25, 0.375, 0) | 2.4342 | 2.9295 | 2.9485 | 6.2335 | 6.3070 | 7.1804 |
| (0, 0.125, −0.417) | 2.1993 | 2.8481 | 2.8627 | 5.8020 | 5.8348 | 7.1852 |
| (0.25, 0.375, 0.333) | 2.4028 | 2.9346 | 2.9457 | 6.3519 | 6.4572 | 6.9566 |
| (0.5, 0, 0.167) | 2.4755 | 2.9037 | 2.9446 | 6.1357 | 6.1769 | 6.8326 |
| (0, 0.25, −0.083) | 2.3567 | 2.9145 | 2.9430 | 5.9673 | 6.0132 | 6.5261 |
| (0.167, 0.25, 0.167) | 2.3759 | 2.9214 | 2.9430 | 5.9890 | 6.0635 | 7.0320 |
| (0, 0, 0.25) | 2.1729 | 2.8033 | 2.8243 | 5.8092 | 5.8178 | 6.9017 |
| (0.25, 0.375, 0.083) | 2.4267 | 2.9221 | 2.9399 | 6.2317 | 6.3072 | 7.1316 |
| (0.083, 0.125, 0.167) | 2.2714 | 2.8742 | 2.8954 | 5.8106 | 5.8881 | 6.8861 |
| (0.25, 0.375, 0.25) | 2.4019 | 2.9256 | 2.9387 | 6.3073 | 6.3971 | 6.9808 |
| (0, 0.375, −0.417) | 2.4388 | 2.9315 | 2.9370 | 6.1278 | 6.1478 | 6.9267 |
| (0.25, 0.25, −0.167) | 2.3659 | 2.9290 | 2.9369 | 6.4482 | 6.5153 | 6.8912 |
| (0.25, 0.375, 0.167) | 2.4128 | 2.9206 | 2.9362 | 6.2613 | 6.3400 | 7.0520 |
| (0.083, 0.25, 0.333) | 2.3457 | 2.9294 | 2.9357 | 5.8664 | 5.9437 | 7.0394 |
| (0.25, 0.25, −0.25) | 2.3599 | 2.9292 | 2.9349 | 6.5478 | 6.6110 | 6.7919 |
| (0.417, 0, −0.25) | 2.4515 | 2.9006 | 2.9349 | 6.3131 | 6.3632 | 6.9374 |
| (0.167, 0.25, −0.333) | 2.3531 | 2.9174 | 2.9334 | 6.3010 | 6.4882 | 6.7725 |
| (0, 0.375, 0.5) | 2.4449 | 2.9187 | 2.9323 | 6.1237 | 6.1368 | 6.9724 |
| (0.25, 0.25, −0.083) | 2.3794 | 2.9174 | 2.9308 | 6.3345 | 6.4060 | 6.9938 |
| (0, 0.5, 0.5) | 2.4894 | 2.9300 | 2.9300 | 6.2135 | 6.2135 | 6.9436 |
| (0.167, 0.25, 0.25) | 2.3692 | 2.9098 | 2.9299 | 6.0116 | 6.0824 | 7.0328 |
| (0.25, 0.25, −0.333) | 2.3806 | 2.9177 | 2.9286 | 6.5429 | 6.6342 | 6.8055 |
| (0.417, 0, −0.333) | 2.4353 | 2.8957 | 2.9283 | 6.2573 | 6.3003 | 6.9955 |
| (0.083, 0.25, −0.25) | 2.3597 | 2.9104 | 2.9281 | 6.0737 | 6.2191 | 6.6656 |
| (0.5, 0, 0.083) | 2.4442 | 2.9022 | 2.9269 | 6.0985 | 6.1180 | 6.9467 |
| (0, 0.25, 0.417) | 2.3423 | 2.9150 | 2.9251 | 5.8362 | 5.8974 | 7.0872 |
| (0.417, 0.125, −0.333) | 2.4175 | 2.8948 | 2.9235 | 6.3144 | 6.3356 | 6.9599 |
| (0.5, 0.125, 0.25) | 2.4542 | 2.8812 | 2.9217 | 6.1510 | 6.2163 | 6.7908 |
| (0.083, 0, 0.25) | 2.2168 | 2.8203 | 2.8370 | 5.8290 | 5.9050 | 6.9808 |
| (0.5, 0.125, 0.167) | 2.4621 | 2.8782 | 2.9192 | 6.1674 | 6.2035 | 6.8092 |
| (0.417, 0.125, −0.25) | 2.4165 | 2.8885 | 2.9183 | 6.3203 | 6.3756 | 6.9338 |
| (0.083, 0.125, 0.5) | 2.2464 | 2.8534 | 2.8634 | 5.8321 | 5.8994 | 7.1712 |
| (0.417, 0.125, −0.417) | 2.4126 | 2.8929 | 2.9181 | 6.2412 | 6.2833 | 6.9991 |
| (0.25, 0.25, −0.417) | 2.4037 | 2.9020 | 2.9173 | 6.4610 | 6.5873 | 6.8718 |
| (0, 0.25, −0.167) | 2.3707 | 2.8997 | 2.9171 | 6.0195 | 6.0308 | 6.5802 |
| (0.083, 0.25, 0.417) | 2.3426 | 2.9084 | 2.9169 | 5.9459 | 6.0214 | 7.0609 |
| (0.167, 0.25, 0.333) | 2.3709 | 2.9019 | 2.9169 | 6.0718 | 6.1468 | 7.0136 |
| (0.417, 0, 0) | 2.4235 | 2.8890 | 2.9168 | 6.1875 | 6.2366 | 7.0122 |
| (0.25, 0.25, 0) | 2.3906 | 2.8975 | 2.9154 | 6.2392 | 6.3115 | 7.0561 |
| (0.167, 0.25, −0.417) | 2.3764 | 2.9017 | 2.9142 | 6.2531 | 6.4058 | 6.9105 |
| (0.083, 0.25, −0.333) | 2.3444 | 2.8980 | 2.9118 | 6.0607 | 6.1797 | 6.8326 |
| (0.5, 0.125, 0.333) | 2.4266 | 2.8801 | 2.9106 | 6.1036 | 6.1759 | 6.8772 |
| (0.5, 0, 0) | 2.4053 | 2.9096 | 2.9096 | 6.0873 | 6.0873 | 7.0336 |
| (0, 0.25, 0.5) | 2.3303 | 2.8945 | 2.9095 | 5.9186 | 5.9624 | 7.1306 |
| (0.333, 0.125, −0.333) | 2.4107 | 2.8870 | 2.9083 | 6.4603 | 6.5358 | 6.9507 |
| (0.333, 0.25, −0.417) | 2.3867 | 2.8916 | 2.9083 | 6.4654 | 6.5177 | 6.9572 |
| (0.333, 0.25, −0.333) | 2.3636 | 2.8956 | 2.9083 | 6.4942 | 6.5450 | 6.9684 |
| (0.333, 0.125, −0.25) | 2.3937 | 2.8900 | 2.9067 | 6.4926 | 6.5675 | 6.9453 |
| (0.083, 0.25, 0.5) | 2.3351 | 2.8945 | 2.9062 | 6.0113 | 6.0919 | 7.0663 |
| (0.167, 0.25, 0.417) | 2.3781 | 2.8980 | 2.9053 | 6.1443 | 6.2367 | 6.9990 |
| (0.333, 0, −0.167) | 2.3998 | 2.8869 | 2.9053 | 6.4828 | 6.5713 | 6.9424 |
| (0.5, 0.125, 0.083) | 2.4476 | 2.8738 | 2.9053 | 6.1261 | 6.1613 | 6.9191 |
| (0.417, 0, 0.083) | 2.4317 | 2.8815 | 2.9052 | 6.1434 | 6.2079 | 6.9013 |
| (0.417, 0.125, 0.5) | 2.4115 | 2.8857 | 2.9047 | 6.1739 | 6.2438 | 6.9329 |
| (0.083, 0.25, −0.417) | 2.3279 | 2.8916 | 2.9045 | 6.0458 | 6.1420 | 6.9877 |
| (0.417, 0.125, −0.167) | 2.4047 | 2.8742 | 2.9041 | 6.2684 | 6.3432 | 6.9859 |
| (0.333, 0, −0.25) | 2.3990 | 2.8823 | 2.9040 | 6.4477 | 6.5390 | 6.9620 |
| (0.25, 0.25, 0.5) | 2.4090 | 2.8853 | 2.9036 | 6.3805 | 6.5101 | 6.8819 |
| (0.333, 0.375, −0.417) | 2.3225 | 2.8910 | 2.9032 | 6.4448 | 6.4865 | 7.0254 |
| (0.167, 0.25, 0.5) | 2.3828 | 2.8972 | 2.9028 | 6.2055 | 6.3264 | 6.9825 |
| (0.333, 0.375, 0.5) | 2.3390 | 2.8892 | 2.9020 | 6.4221 | 6.4745 | 6.9999 |
| (0, 0.25, −0.417) | 2.3197 | 2.8868 | 2.9016 | 5.9769 | 5.9979 | 7.0568 |
| (0.25, 0.125, −0.167) | 2.3220 | 2.8918 | 2.9001 | 6.4930 | 6.6393 | 6.7828 |
| (0.333, 0.125, −0.167) | 2.3718 | 2.8816 | 2.8999 | 6.4525 | 6.5392 | 6.9809 |

BoltzTraP2 returned 3.0662 eV for the valence band's top and 5.6840 eV for the conduction band's bottom. Their difference is a gap of 2.618 eV, against 2.635 eV in the run that relaxed the cell, which had rVV10 and other settings, and no spin–orbit coupling. A semilocal gap is too narrow, and a hybrid functional widens it by mixing in exact exchange. In separate runs in our DFT code, the dielectric-dependent hybrid of r²SCAN made this state's gap 1.491 eV wider than r²SCAN did, so for transport the two sides were moved that much further apart. That matters only for carriers that heat excites across it, and leaves the masses as they are.

A series can swing between its points, so 40 further k-points beside the edges were calculated and kept out of the fit:

| k | V1 calculated | V1 fitted | C1 calculated | C1 fitted |
| --- | --- | --- | --- | --- |
| (0.002, −0.009, 0.419) | 2.8561 | 2.8561 | 5.7035 | 5.7048 |
| (−0.013, −0.007, 0.43) | 2.8564 | 2.8563 | 5.7002 | 5.7031 |
| (−0.008, 0.024, 0.377) | 2.8577 | 2.8579 | 5.7083 | 5.7083 |
| (−0.034, 0.044, 0.406) | 2.8626 | 2.8627 | 5.6971 | 5.7002 |
| (0.002, −0.009, −0.498) | 2.8577 | 2.8574 | 5.6850 | 5.6865 |
| (−0.013, −0.007, −0.486) | 2.8578 | 2.8574 | 5.6836 | 5.6871 |
| (−0.008, 0.024, 0.46) | 2.8595 | 2.8592 | 5.6842 | 5.6866 |
| (−0.034, 0.044, 0.49) | 2.8609 | 2.8605 | 5.6898 | 5.6940 |
| (0.002, 0.116, 0.336) | 2.8908 | 2.8908 | 5.6854 | 5.6855 |
| (−0.013, 0.119, 0.347) | 2.8915 | 2.8914 | 5.6863 | 5.6865 |
| (−0.008, 0.149, 0.294) | 2.9125 | 2.9124 | 5.6889 | 5.6889 |
| (−0.034, 0.169, 0.323) | 2.9202 | 2.9201 | 5.7004 | 5.7003 |
| (0.002, 0.116, 0.419) | 2.8813 | 2.8813 | 5.6945 | 5.6949 |
| (−0.013, 0.119, 0.43) | 2.8817 | 2.8817 | 5.6984 | 5.6987 |
| (−0.008, 0.149, 0.377) | 2.8981 | 2.8989 | 5.6961 | 5.6957 |
| (−0.034, 0.169, 0.406) | 2.9035 | 2.9036 | 5.7267 | 5.7263 |
| (0.002, 0.241, 0.252) | 2.9683 | 2.9683 | 5.7013 | 5.7014 |
| (−0.013, 0.244, 0.264) | 2.9683 | 2.9683 | 5.7057 | 5.7057 |
| (−0.008, 0.274, 0.211) | 2.9955 | 2.9956 | 5.7055 | 5.7050 |
| (−0.034, 0.294, 0.24) | 2.9996 | 2.9995 | 5.7358 | 5.7352 |
| (0.002, 0.491, 0.002) | 3.0552 | 3.0546 | 5.8058 | 5.8083 |
| (−0.013, 0.494, 0.014) | 3.0558 | 3.0551 | 5.8034 | 5.8090 |
| (−0.008, −0.476, −0.039) | 3.0562 | 3.0549 | 5.7998 | 5.8055 |
| (−0.034, −0.456, −0.011) | 3.0579 | 3.0569 | 5.7999 | 5.8063 |
| (0.002, 0.491, 0.086) | 3.0545 | 3.0541 | 5.8253 | 5.8271 |
| (−0.013, 0.494, 0.097) | 3.0549 | 3.0543 | 5.8298 | 5.8321 |
| (−0.008, −0.476, 0.044) | 3.0554 | 3.0544 | 5.8195 | 5.8196 |
| (−0.034, −0.456, 0.073) | 3.0563 | 3.0556 | 5.8408 | 5.8434 |
| (0.086, 0.491, 0.002) | 3.0647 | 3.0647 | 5.8797 | 5.8796 |
| (0.07, 0.494, 0.014) | 3.0631 | 3.0630 | 5.8536 | 5.8553 |
| (0.075, −0.476, −0.039) | 3.0640 | 3.0638 | 5.8543 | 5.8555 |
| (0.049, −0.456, −0.011) | 3.0592 | 3.0588 | 5.8252 | 5.8293 |
| (0.086, 0.491, 0.086) | 3.0585 | 3.0585 | 5.9346 | 5.9344 |
| (0.07, 0.494, 0.097) | 3.0574 | 3.0572 | 5.9118 | 5.9125 |
| (0.075, −0.476, 0.044) | 3.0616 | 3.0617 | 5.8976 | 5.8981 |
| (0.049, −0.456, 0.073) | 3.0562 | 3.0559 | 5.8917 | 5.8933 |
| (0.169, 0.491, −0.081) | 3.0489 | 3.0489 | 6.1009 | 6.1007 |
| (0.154, 0.494, −0.07) | 3.0565 | 3.0565 | 6.0543 | 6.0545 |
| (0.159, −0.476, −0.123) | 3.0523 | 3.0522 | 6.0699 | 6.0701 |
| (0.133, −0.456, −0.094) | 3.0601 | 3.0600 | 5.9885 | 5.9884 |

Over all the bands, weighted by how near each level is to its edge, the root mean square miss is 1.6 meV. The series overshoots the calculated edges by 2 meV at most.

### Valleys and band edges

A valley is a minimum of a band's distance from the gap. Minima with a barrier of under 15 meV between them count as one valley, which is placed at a point of symmetry if it holds one, and its depth is that of its lowest point. These lie within 0.3 eV of their edge. Copies are those that symmetry makes, less any that are joined in that way, and more copies or bands hold more carriers at the same energy. Each band here holds one electron to a cell, since the two spins are counted apart.

| Carriers | k | Depth (eV) | Copies | Bands |
| --- | --- | --- | --- | --- |
| holes | (0, 0.5, 0) | 0.000 | 1 | 2 |
| holes | (0.49, 0, −0.25) | 0.113 | 2 | 1 |
| holes | (0.5, 0, 0.5) | 0.157 | 1 | 1 |
| electrons | (0, 0, 0.5) | 0.000 | 1 | 2 |

The highest valence band is 0.35 eV wide among the calculated points, and the lowest conduction band 0.86 eV.

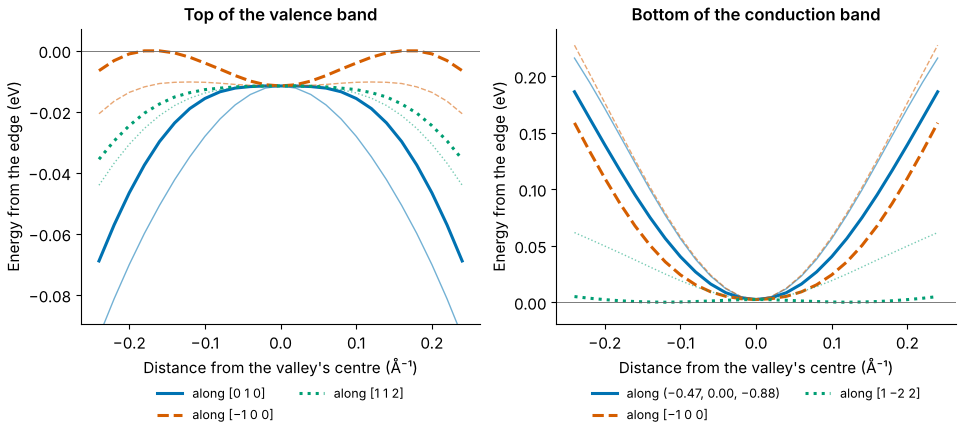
The interpolated bands of BaSrHgPbO4 (F1) near each edge, in r²SCAN with spin–orbit coupling, along the three principal axes of that side's conductivity. Thick lines are the band at the edge, and thin ones any of the next three that come into view. The two panels have their own scales.

The band at the holes' edge, in eV from that edge, through k = (0, 0.5, 0):

| Distance (Å⁻¹) | Along [0 1 0] | Along [−1 0 0] | Along [1 1 2] |
| --- | --- | --- | --- |
| −0.24 | −0.0689 | −0.0066 | −0.0356 |
| −0.22 | −0.0571 | −0.0033 | −0.0296 |
| −0.20 | −0.0466 | −0.0011 | −0.0246 |
| −0.18 | −0.0375 | −0.0001 | −0.0205 |
| −0.16 | −0.0298 | −0.0001 | −0.0175 |
| −0.14 | −0.0237 | −0.0008 | −0.0152 |
| −0.12 | −0.0190 | −0.0022 | −0.0138 |
| −0.10 | −0.0157 | −0.0041 | −0.0128 |
| −0.08 | −0.0135 | −0.0061 | −0.0123 |
| −0.06 | −0.0123 | −0.0082 | −0.0119 |
| −0.04 | −0.0118 | −0.0100 | −0.0117 |
| −0.02 | −0.0116 | −0.0112 | −0.0116 |
| 0.00 | −0.0116 | −0.0116 | −0.0116 |
| 0.02 | −0.0116 | −0.0112 | −0.0116 |
| 0.04 | −0.0118 | −0.0100 | −0.0117 |
| 0.06 | −0.0123 | −0.0082 | −0.0119 |
| 0.08 | −0.0135 | −0.0061 | −0.0123 |
| 0.10 | −0.0157 | −0.0041 | −0.0128 |
| 0.12 | −0.0190 | −0.0022 | −0.0138 |
| 0.14 | −0.0237 | −0.0008 | −0.0152 |
| 0.16 | −0.0298 | −0.0001 | −0.0175 |
| 0.18 | −0.0375 | −0.0001 | −0.0205 |
| 0.20 | −0.0466 | −0.0011 | −0.0246 |
| 0.22 | −0.0571 | −0.0033 | −0.0296 |
| 0.24 | −0.0689 | −0.0066 | −0.0356 |

Its rise is its mean move away from the gap at ±0.04 Å⁻¹, and a parabola has m/mₑ = 3.81 eV Å² × k² over that rise. These masses are the fitted series' at this one point, and the next section's average over all the warm carriers.

| Along | Rise (meV) | Mass (mₑ) |
| --- | --- | --- |
| [0 1 0] | 0.20 | flat |
| [−1 0 0] | −1.60 | bends towards the gap |
| [1 1 2] | 0.10 | flat |

The band at the electrons' edge, in eV from that edge, through k = (0, 0, 0.5):

| Distance (Å⁻¹) | Along (−0.47, 0.00, −0.88) | Along [−1 0 0] | Along [1 −2 2] |
| --- | --- | --- | --- |
| −0.24 | 0.1861 | 0.1586 | 0.0050 |
| −0.22 | 0.1626 | 0.1335 | 0.0035 |
| −0.20 | 0.1393 | 0.1097 | 0.0023 |
| −0.18 | 0.1167 | 0.0875 | 0.0013 |
| −0.16 | 0.0950 | 0.0675 | 0.0006 |
| −0.14 | 0.0748 | 0.0502 | 0.0002 |
| −0.12 | 0.0564 | 0.0357 | 0.0000 |
| −0.10 | 0.0403 | 0.0242 | 0.0002 |
| −0.08 | 0.0268 | 0.0154 | 0.0006 |
| −0.06 | 0.0161 | 0.0092 | 0.0011 |
| −0.04 | 0.0084 | 0.0052 | 0.0017 |
| −0.02 | 0.0039 | 0.0031 | 0.0022 |
| 0.00 | 0.0024 | 0.0024 | 0.0024 |
| 0.02 | 0.0039 | 0.0031 | 0.0022 |
| 0.04 | 0.0084 | 0.0052 | 0.0017 |
| 0.06 | 0.0161 | 0.0092 | 0.0011 |
| 0.08 | 0.0268 | 0.0154 | 0.0006 |
| 0.10 | 0.0403 | 0.0242 | 0.0002 |
| 0.12 | 0.0564 | 0.0357 | 0.0000 |
| 0.14 | 0.0748 | 0.0502 | 0.0002 |
| 0.16 | 0.0950 | 0.0675 | 0.0006 |
| 0.18 | 0.1167 | 0.0875 | 0.0013 |
| 0.20 | 0.1393 | 0.1097 | 0.0023 |
| 0.22 | 0.1626 | 0.1335 | 0.0035 |
| 0.24 | 0.1861 | 0.1586 | 0.0050 |

Its rises and masses are found in the same way.

| Along | Rise (meV) | Mass (mₑ) |
| --- | --- | --- |
| (−0.47, 0.00, −0.88) | 6.00 | 1.0 |
| [−1 0 0] | 2.80 | 2.2 |
| [1 −2 2] | −0.70 | bends towards the gap |

### Effective masses

The mass that counts for conduction averages over every valley and band that the carriers occupy. With one time τ between collisions, σ = ne²τ/m, so the calculated σ/τ and n give the tensor 1/m without any knowledge of τ.

For holes at 300 K, BoltzTraP2 returned these densities and conductivities, with σ/τ in 10¹⁶ S/(m s):

| Fermi level into the band (eV) | Holes per cm³ | xx | xy | xz | yy | yz | zz |
| --- | --- | --- | --- | --- | --- | --- | --- |
| −0.270 | 1.10×10¹⁶ | 0.0054 | 0.0000 | −0.0030 | 0.0051 | 0.0000 | 0.0100 |
| −0.250 | 2.37×10¹⁶ | 0.0116 | 0.0000 | −0.0065 | 0.0111 | 0.0000 | 0.0216 |
| −0.230 | 5.15×10¹⁶ | 0.0252 | 0.0000 | −0.0141 | 0.0240 | 0.0000 | 0.0468 |
| −0.210 | 1.12×10¹⁷ | 0.0547 | 0.0000 | −0.0306 | 0.0520 | 0.0000 | 0.1013 |
| −0.190 | 2.42×10¹⁷ | 0.1185 | 0.0000 | −0.0662 | 0.1126 | 0.0000 | 0.2196 |
| −0.170 | 5.24×10¹⁷ | 0.2568 | 0.0000 | −0.1435 | 0.2440 | 0.0000 | 0.4760 |
| −0.150 | 1.14×10¹⁸ | 0.5563 | 0.0000 | −0.3109 | 0.5287 | 0.0000 | 1.0312 |
| −0.130 | 2.46×10¹⁸ | 1.2042 | 0.0000 | −0.6730 | 1.1447 | 0.0000 | 2.2325 |
| −0.110 | 5.31×10¹⁸ | 2.6020 | 0.0000 | −1.4547 | 2.4751 | 0.0000 | 4.8265 |
| −0.090 | 1.15×10¹⁹ | 5.6025 | 0.0000 | −3.1342 | 5.3366 | 0.0000 | 10.4035 |
| −0.070 | 2.45×10¹⁹ | 11.9716 | −0.0001 | −6.7065 | 11.4374 | 0.0000 | 22.2824 |
| −0.050 | 5.18×10¹⁹ | 25.1833 | −0.0002 | −14.1498 | 24.2130 | 0.0000 | 47.1052 |

Between those rows, the 1.0×10¹⁷ holes per cm³ of a net doping of 10¹⁷ have this σ/τ, in the same unit:

```
    0.049014     0.000000    -0.027387
    0.000000     0.046569     0.000000
   -0.027387     0.000000     0.090832
```

Dividing by ne²/mₑ = 0.2818, also in that unit, gives 1/m in 1/mₑ:

```
    0.17394     0.00000    -0.09719
    0.00000     0.16526     0.00000
   -0.09719     0.00000     0.32234
```

Its principal masses are 2.7 along [0 1 0], 6.1 along [1 0 0] and 7.9 along [1 1 2]. The conductivity mass of grains side by side is their harmonic mean, 4.53 mₑ. The Fermi level lies 0.213 eV from the edge, inside the gap, where one parabolic band of free electrons would hold 6.67×10¹⁵ per cm³. The density-of-states mass is therefore (1.00×10¹⁷/6.67×10¹⁵)^(2/3) = 6.08 mₑ.

With four different tenths of the k-points left out of the fit, though never the two at the edges, the conductivity mass is 4.540, 4.534, 4.540 and 4.535. Its largest change, 0.0052 mₑ, is taken as the error from the sampling.

For electrons at 300 K, BoltzTraP2 returned these densities and conductivities, with σ/τ in 10¹⁶ S/(m s):

| Fermi level into the band (eV) | Electrons per cm³ | xx | xy | xz | yy | yz | zz |
| --- | --- | --- | --- | --- | --- | --- | --- |
| −0.220 | 1.40×10¹⁶ | 0.0148 | 0.0000 | 0.0171 | 0.0396 | 0.0000 | 0.0377 |
| −0.200 | 3.02×10¹⁶ | 0.0321 | 0.0000 | 0.0371 | 0.0858 | 0.0000 | 0.0817 |
| −0.180 | 6.55×10¹⁶ | 0.0696 | 0.0000 | 0.0803 | 0.1860 | 0.0000 | 0.1770 |
| −0.160 | 1.42×10¹⁷ | 0.1508 | 0.0000 | 0.1740 | 0.4030 | 0.0000 | 0.3836 |
| −0.140 | 3.07×10¹⁷ | 0.3267 | 0.0000 | 0.3769 | 0.8729 | 0.0000 | 0.8306 |
| −0.120 | 6.65×10¹⁷ | 0.7067 | 0.0000 | 0.8152 | 1.8885 | 0.0001 | 1.7966 |
| −0.100 | 1.44×10¹⁸ | 1.5255 | 0.0000 | 1.7589 | 4.0767 | 0.0001 | 3.8765 |
| −0.080 | 3.08×10¹⁸ | 3.2774 | 0.0001 | 3.7753 | 8.7592 | 0.0003 | 8.3208 |
| −0.060 | 6.55×10¹⁸ | 6.9717 | 0.0002 | 8.0150 | 18.6371 | 0.0006 | 17.6669 |
| −0.040 | 1.36×10¹⁹ | 14.5405 | 0.0005 | 16.6501 | 38.8882 | 0.0013 | 36.7065 |
| −0.020 | 2.73×10¹⁹ | 29.2454 | 0.0010 | 33.2399 | 78.2802 | 0.0029 | 73.2895 |
| 0.000 | 5.16×10¹⁹ | 55.4842 | 0.0018 | 62.2817 | 148.6990 | 0.0056 | 137.2790 |
| +0.020 | 8.98×10¹⁹ | 97.3503 | 0.0024 | 107.3440 | 261.3140 | 0.0086 | 236.1640 |

Between those rows, the 1.0×10¹⁷ electrons per cm³ of a net doping of 10¹⁷ have this σ/τ, in the same unit:

```
    0.1062     0.0000     0.1226
    0.0000     0.2839     0.0000
    0.1226     0.0000     0.2701
```

Dividing by ne²/mₑ = 0.2818, also in that unit, gives 1/m in 1/mₑ:

```
    0.377     0.000     0.435
    0.000     1.007     0.000
    0.435     0.000     0.959
```

Its principal masses are 0.84 along (0.47, 0.00, 0.88), 0.99 along [1 0 0] and 6.9 along [1 −2 2]. The conductivity mass of grains side by side is their harmonic mean, 1.28 mₑ. The Fermi level lies 0.169 eV from the edge, inside the gap, where one parabolic band of free electrons would hold 3.62×10¹⁶ per cm³. The density-of-states mass is therefore (1.00×10¹⁷/3.62×10¹⁶)^(2/3) = 1.97 mₑ.

With four different tenths of the k-points left out of the fit, though never the two at the edges, the conductivity mass is 1.294, 1.279, 1.281 and 1.283. Its largest change, 0.014 mₑ, is taken as the error from the sampling. BoltzTraP2's four fits and sums, for both carriers, took 66 s on 4 CPUs (Intel Xeon @ 2.80GHz).

Hotter carriers reach further from the edge, where a band is no longer a parabola and other valleys begin:

| Carriers | T (K) | Lightest | Middle | Heaviest | Conductivity mass | Density-of-states mass |
| --- | --- | --- | --- | --- | --- | --- |
| holes | 300 | 2.70 | 6.05 | 7.95 | 4.53 | 6.08 |
| holes | 600 | 3.38 | 6.50 | 12.8 | 5.68 | 6.24 |
| holes | 900 | 4.44 | 7.87 | 18.8 | 7.40 | 6.23 |
| electrons | 300 | 0.840 | 0.993 | 6.92 | 1.28 | 1.97 |
| electrons | 600 | 0.945 | 0.963 | 6.72 | 1.34 | 1.89 |
| electrons | 900 | 0.986 | 1.09 | 7.17 | 1.45 | 1.89 |

A semilocal gap is too narrow, and that can make light carriers too light. As a check, the levels 0.04 Å⁻¹ to either side of each edge were calculated in r²SCAN and in the hybrid HSE06, both without spin–orbit coupling, though on different meshes, of 7×5×7 and 5×3×5. Bands that meet at an edge are averaged. Between the two edges' k-points the gap is 2.66 eV in r²SCAN and 3.38 eV in HSE06. The two functionals together took 7108 s on 16 CPUs (AMD EPYC).

VASP printed this for the hybrid's density:

```
       N       E                     dE             d eps       ncg     rms          rms(c)
DAV:   1    -0.575278154801E+02   -0.57528E+02   -0.48177E+00  3704   0.401E+01    0.407E+00
DAV:   2    -0.575232213566E+02    0.45941E-02   -0.34926E-01  4144   0.697E+00    0.306E+00
DAV:   3    -0.574753131180E+02    0.47908E-01   -0.57021E-02  4168   0.382E+00    0.194E+00
DAV:   4    -0.574603414947E+02    0.14972E-01   -0.25629E-02  4104   0.239E+00    0.140E+00
DAV:   5    -0.574548079736E+02    0.55335E-02   -0.70500E-03  4144   0.150E+00    0.104E+00
DAV:   6    -0.574523196104E+02    0.24884E-02   -0.28930E-03  4304   0.940E-01    0.744E-01
DAV:   7    -0.574512524396E+02    0.10672E-02   -0.89162E-04  4160   0.540E-01    0.531E-01
DAV:   8    -0.574507638853E+02    0.48855E-03   -0.36984E-04  4120   0.302E-01    0.382E-01
DAV:   9    -0.574505269286E+02    0.23696E-03   -0.96900E-05  2392   0.175E-01    0.280E-01
DAV:  10    -0.574504119277E+02    0.11500E-03   -0.82952E-05  2688   0.120E-01    0.205E-01
DAV:  11    -0.574503580707E+02    0.53857E-04   -0.36175E-05  2048   0.815E-02    0.151E-01
DAV:  12    -0.574503317327E+02    0.26338E-04   -0.19934E-05  1712   0.630E-02    0.112E-01
DAV:  13    -0.574503204972E+02    0.11235E-04   -0.25550E-05  1888   0.561E-02    0.794E-02
DAV:  14    -0.574503162373E+02    0.42599E-05   -0.14256E-05  1632   0.449E-02    0.591E-02
DAV:  15    -0.574503149315E+02    0.13058E-05   -0.91673E-06  1632   0.432E-02
   1 F= -.57450315E+02 E0= -.57450315E+02  d E =-.462535E-67
```

The levels in eV are:

| Carriers | Functional | At the edge | +axis 1 | +axis 2 | +axis 3 | −axis 1 | −axis 2 | −axis 3 |
| --- | --- | --- | --- | --- | --- | --- | --- | --- |
| holes | r²SCAN | 3.07100 | 3.06940 | 3.07190 | 3.07100 | 3.06940 | 3.07190 | 3.07100 |
| holes | HSE06 | 2.57970 | 2.57750 | 2.58100 | 2.57900 | 2.57750 | 2.58100 | 2.57900 |
| electrons | r²SCAN | 5.73510 | 5.74340 | 5.74140 | 5.73670 | 5.74340 | 5.74140 | 5.73670 |
| electrons | HSE06 | 5.96030 | 5.96930 | 5.96730 | 5.96140 | 5.96930 | 5.96730 | 5.96140 |

A rise is the mean of the two sides' distances from the edge, and a mass is 3.81 eV Å² × (0.04 Å⁻¹)² over it.

| Carriers | Along | Rise in r²SCAN (meV) | Rise in HSE06 (meV) | Mass in r²SCAN | Mass in HSE06 |
| --- | --- | --- | --- | --- | --- |
| holes | [0 1 0] | 1.60 | 2.20 | 3.8 | 2.8 |
| holes | [−1 0 0] | −0.90 | −1.30 | flat | flat |
| holes | [1 1 2] | 0.00 | 0.70 | flat | 8.7 |
| electrons | (−0.47, 0.00, −0.88) | 8.30 | 9.00 | 0.73 | 0.68 |
| electrons | [−1 0 0] | 6.30 | 7.00 | 0.97 | 0.87 |
| electrons | [1 −2 2] | 1.60 | 1.10 | 3.8 | 5.5 |

At the edges HSE06 makes the electrons 0.95 times as heavy as r²SCAN does. The mobilities rest on r²SCAN's masses, and where polar phonons rule they go about as the mass to the power −3/2.

### Polarons

A carrier in a polar crystal polarises the ions round it, and drags that cloud along. The coupling comes from the gap between the electronic permittivity ε∞ and the static one ε₀, which were calculated with the infrared response:

```
    4.123     0.000     0.066
    0.000     4.542     0.000
    0.066     0.000     4.728
```

```
    9.113     0.000    -0.067
    0.000    14.090     0.000
   -0.067     0.000    10.917
```

For long waves along x, y and z the longitudinal modes are the zeros of ε(ω), and each contributes a part of 1/ε∞ − 1/ε₀, here divided by three for the mean over the directions. The strongest are:

| Wave along | Energy (meV) | Frequency (THz) | Part of 1/ε∞ − 1/ε₀ |
| --- | --- | --- | --- |
| y | 51.3 | 12.40 | 0.0489 |
| x | 50.1 | 12.13 | 0.0347 |
| z | 81.4 | 19.69 | 0.0164 |
| x | 37.9 | 9.16 | 0.0055 |
| z | 48.3 | 11.68 | 0.0040 |
| z | 20.4 | 4.93 | 0.0037 |
| z | 34.2 | 8.27 | 0.0035 |
| z | 22.1 | 5.35 | 0.0034 |
| z | 67.4 | 16.31 | 0.0027 |
| z | 71.9 | 17.39 | 0.0024 |
| x | 63.9 | 15.45 | 0.0010 |
| z | 8.3 | 2.00 | 0.0010 |
| z | 5.6 | 1.35 | 0.0010 |
| z | 15.5 | 3.75 | 0.0009 |
| x | 11.0 | 2.65 | 0.0008 |
| x | 75.4 | 18.24 | 0.0006 |
| z | 11.0 | 2.65 | 0.0006 |

All of them add up to 0.1340. They are replaced by the one phonon that a slow carrier would absorb as often, which is 44.1 meV at 300 K.

For holes, with their conductivity mass at 300 K, Fröhlich's coupling is α = (1/ε∞ − 1/ε₀) √(m Ry/ħω) = 0.1340 × √(4.53 × 13.606/0.0441) = 5.01. Feynman's model ties the carrier by a spring to a second particle that stands for the cloud, and chooses its two frequencies v and w, in units of ω, to make the energy least. At 0 K they are 4.04 and 2.14, which binds the polaron by 241 meV. At 300 K the free energy is least for 6.94 and 2.98. The length √(ħ/mω) is 6.2 Å, so the radius is 6.2 × √(3v/(2(v² − w²))) = 3.2 Å. That is under 5 Å, no more than a few bonds, so the continuum fails: its binding isn't to be believed, and its mass and mobility aren't given. Such a carrier is likely to trap itself on one site and move by hopping.

For electrons, with their conductivity mass at 300 K, Fröhlich's coupling is α = (1/ε∞ − 1/ε₀) √(m Ry/ħω) = 0.1340 × √(1.28 × 13.606/0.0441) = 2.66. Feynman's model ties the carrier by a spring to a second particle that stands for the cloud, and chooses its two frequencies v and w, in units of ω, to make the energy least. At 0 K they are 3.36 and 2.62, which binds the polaron by 122 meV. At 300 K the free energy is least for 5.32 and 3.68. The length √(ħ/mω) is 11.6 Å, so the radius is 11.6 × √(3v/(2(v² − w²))) = 8.5 Å. That is only a few atoms, so the continuum is marginal. The mass rises by a factor of about (v/w)² = 2.09, and Hellwarth and Biaggio's formula gives a mobility of 6.3 cm²/(V s).

| Carriers | T (K) | Phonon (meV) | α | v | w | Radius (Å) | Mobility (cm²/(V s)) |
| --- | --- | --- | --- | --- | --- | --- | --- |
| holes | 300 | 44.1 | 5.01 | 6.94 | 2.98 | 3.2 | none |
| holes | 600 | 45.3 | 4.95 | 10.73 | 5.94 | 2.7 | none |
| holes | 900 | 45.4 | 4.94 | 14.72 | 9.21 | 2.5 | none |
| electrons | 300 | 44.1 | 2.66 | 5.32 | 3.68 | 8.5 | 6.3 |
| electrons | 600 | 45.3 | 2.63 | 8.99 | 6.83 | 7.2 | 3.6 |
| electrons | 900 | 45.4 | 2.63 | 12.83 | 10.25 | 6.5 | 2.9 |

The model takes one round, parabolic band, with its mass at 300 K in every row, and one phonon, and leaves out the short-range pull of the lattice, which can trap a carrier even where the radius is large. Unlike the Boltzmann solver below, it allows for a collision that only deflects a carrier slightly, and doesn't follow hot carriers into other parts of the bands.

### Deformation potentials

A sound wave scatters a carrier by moving its level. So the cell was stretched and sheared by ±1% in each of the six ways, which takes 10 distinct runs, and every level was followed on an 8×5×8 mesh, without spin–orbit coupling. The atoms shift with each strain, as they would in a sound wave, by the linear response of the potential PET-MAD, at most 0.028 Å here. Without rVV10 the cell isn't quite at rest, so a strain can lower the energy. A periodic cell has no vacuum to measure from, so levels are measured from the mean electrostatic potential at the atoms' cores. The table has the highest valence and lowest conduction levels on that mesh. The first strained cell took 254 s on 16 CPUs (AMD EPYC).

For the unstrained cell VASP printed:

```
       N       E                     dE             d eps       ncg     rms          rms(c)
DAV:   1    -0.192612141794E+03   -0.19261E+03   -0.18720E+00 28896   0.134E+01    0.134E+01
DAV:   2    -0.192488542541E+03    0.12360E+00   -0.37125E-01 30283   0.782E+00    0.769E+00
DAV:   3    -0.192485576799E+03    0.29657E-02   -0.87960E-02 30632   0.403E+00    0.144E+00
DAV:   4    -0.192484613803E+03    0.96300E-03   -0.14937E-02 31693   0.132E+00    0.391E-01
DAV:   5    -0.192484833574E+03   -0.21977E-03   -0.32274E-03 29352   0.463E-01    0.392E-01
DAV:   6    -0.192484909085E+03   -0.75511E-04   -0.68746E-04 34227   0.298E-01    0.117E-01
DAV:   7    -0.192484842922E+03    0.66163E-04   -0.25116E-04 28344   0.226E-01    0.536E-02
DAV:   8    -0.192484844429E+03   -0.15070E-05   -0.44897E-05 18206   0.736E-02    0.141E-02
DAV:   9    -0.192484844179E+03    0.25001E-06   -0.98323E-06 13672   0.386E-02
   1 F= -.19248484E+03 E0= -.19248484E+03  d E =-.280974E-21
```

Its potentials at the cores, in eV, are O −119.3387, O −119.4928, O −118.7616, O −118.9738, Sr −59.9329, Ba −87.2443, Hg −97.2509 and Pb −56.6791. A shift in the table is the change in a level less the change in their mean.

| Strain | Energy change (meV) | Core potential (eV) | Valence top (eV) | Conduction bottom (eV) | Top's shift (meV) | Bottom's shift (meV) |
| --- | --- | --- | --- | --- | --- | --- |
| none | 0.0 | −97.2093 | 3.0617 | 5.7352 | 0.0 | 0.0 |
| +xx | −6.9 | −97.2936 | 2.9746 | 5.6570 | −2.8 | +6.1 |
| −xx | 14.8 | −97.1232 | 3.1517 | 5.8150 | +4.0 | −6.3 |
| +yy | −7.0 | −97.2916 | 2.9832 | 5.6368 | +3.8 | −16.1 |
| −yy | 15.6 | −97.1255 | 3.1414 | 5.8353 | −4.1 | +16.3 |
| +zz | −4.5 | −97.2918 | 2.9913 | 5.6344 | +12.2 | −18.2 |
| −zz | 17.8 | −97.1248 | 3.1365 | 5.8384 | −9.7 | +18.7 |
| +yz | 1.5 | −97.2091 | 3.0629 | 5.7349 | +1.0 | −0.5 |
| +xz | 1.3 | −97.2123 | 3.0653 | 5.7487 | +6.7 | +16.6 |
| −xz | 1.1 | −97.2057 | 3.0597 | 5.7209 | −5.5 | −17.8 |
| +xy | 1.2 | −97.2090 | 3.0627 | 5.7354 | +0.7 | −0.1 |

A deformation potential is the size of a level's shift over the strain, averaged over both signs. AMSET takes each level's own. To sum them up, each level counts by exp(−ΔE/30 meV), where ΔE is its distance from the edge. These levels have 58% of the weight at the holes' edge, with their potentials in eV:

| Level | k | ΔE (meV) | Weight | xx | yy | zz | yz | xz | xy |
| --- | --- | --- | --- | --- | --- | --- | --- | --- | --- |
| V1 | (0.125, 0.4, −0.125) | 0 | 0.042 | 0.34 | 0.39 | 1.07 | 0.08 | 0.66 | 0.04 |
| V1 | (0.125, −0.4, 0) | 0 | 0.042 | 0.34 | 0.39 | 1.07 | 0.08 | 0.66 | 0.04 |
| V1 | (−0.125, 0.4, 0) | 0 | 0.042 | 0.34 | 0.39 | 1.07 | 0.08 | 0.66 | 0.04 |
| V1 | (−0.125, −0.4, 0.125) | 0 | 0.042 | 0.34 | 0.39 | 1.07 | 0.08 | 0.66 | 0.04 |
| V1 | (0, 0.4, 0.125) | 2 | 0.040 | 0.28 | 0.58 | 1.28 | 0.02 | 0.40 | 0.03 |
| V1 | (0, −0.4, −0.125) | 2 | 0.040 | 0.28 | 0.58 | 1.28 | 0.02 | 0.40 | 0.03 |
| V1 | (0.125, 0.4, 0) | 3 | 0.038 | 0.24 | 0.48 | 1.23 | 0.05 | 0.60 | 0.06 |
| V1 | (0.125, −0.4, −0.125) | 3 | 0.038 | 0.24 | 0.48 | 1.23 | 0.05 | 0.60 | 0.06 |
| V1 | (−0.125, 0.4, 0.125) | 3 | 0.038 | 0.24 | 0.48 | 1.23 | 0.05 | 0.60 | 0.06 |
| V1 | (−0.125, −0.4, 0) | 3 | 0.038 | 0.24 | 0.48 | 1.23 | 0.05 | 0.60 | 0.06 |
| V1 | (0, 0.4, 0) | 4 | 0.037 | 0.16 | 0.58 | 1.46 | 0.02 | 0.16 | 0.03 |
| V1 | (0, −0.4, 0) | 4 | 0.037 | 0.16 | 0.58 | 1.46 | 0.02 | 0.16 | 0.03 |
| V1 | (0, 0.4, −0.125) | 14 | 0.027 | 0.42 | 0.37 | 1.09 | 0.02 | 0.47 | 0.03 |
| V1 | (0, −0.4, 0.125) | 14 | 0.027 | 0.42 | 0.37 | 1.09 | 0.02 | 0.47 | 0.03 |
| V1 | (0.125, 0.4, −0.25) | 16 | 0.025 | 0.48 | 0.32 | 0.60 | 0.15 | 0.97 | 0.04 |
| V1 | (0.125, −0.4, 0.125) | 16 | 0.025 | 0.48 | 0.32 | 0.61 | 0.15 | 0.98 | 0.04 |

The mean over all the levels is:

```
    0.34     0.05     0.78
    0.05     0.46     0.08
    0.78     0.08     0.93
```

These levels have 99% of the weight at the electrons' edge, with their potentials in eV:

| Level | k | ΔE (meV) | Weight | xx | yy | zz | yz | xz | xy |
| --- | --- | --- | --- | --- | --- | --- | --- | --- | --- |
| C1 | (0, 0, 0.5) | 0 | 0.453 | 0.62 | 1.62 | 1.85 | 0.05 | 1.72 | 0.01 |
| C1 | (0, 0, 0.375) | 42 | 0.111 | 0.35 | 1.82 | 1.98 | 0.05 | 1.76 | 0.01 |
| C1 | (0, 0, −0.375) | 42 | 0.111 | 0.35 | 1.82 | 1.98 | 0.05 | 1.76 | 0.01 |
| C1 | (0, 0.2, 0.25) | 44 | 0.106 | 0.18 | 2.21 | 1.38 | 0.05 | 2.62 | 0.01 |
| C1 | (0, −0.2, −0.25) | 44 | 0.106 | 0.18 | 2.21 | 1.38 | 0.05 | 2.62 | 0.01 |
| C1 | (0, 0.2, 0.375) | 82 | 0.029 | 0.17 | 1.99 | 1.47 | 0.04 | 2.06 | 0.00 |
| C1 | (0, −0.2, −0.375) | 82 | 0.029 | 0.17 | 1.99 | 1.47 | 0.04 | 2.06 | 0.00 |
| C1 | (0, 0.2, 0.125) | 119 | 0.008 | 0.85 | 2.74 | 1.79 | 0.04 | 2.97 | 0.00 |
| C1 | (0, −0.2, −0.125) | 119 | 0.008 | 0.85 | 2.74 | 1.79 | 0.04 | 2.97 | 0.00 |
| C1 | (0, 0.4, 0.125) | 127 | 0.007 | 1.10 | 2.68 | 1.61 | 0.04 | 3.48 | 0.00 |
| C1 | (0, −0.4, −0.125) | 127 | 0.007 | 1.10 | 2.68 | 1.61 | 0.04 | 3.48 | 0.00 |
| C1 | (0, 0, 0.25) | 148 | 0.003 | 0.35 | 2.42 | 2.23 | 0.04 | 1.99 | 0.00 |
| C1 | (0, 0, −0.25) | 148 | 0.003 | 0.35 | 2.42 | 2.23 | 0.04 | 1.99 | 0.00 |
| C1 | (0.125, 0, 0.375) | 157 | 0.002 | 0.62 | 1.58 | 1.62 | 0.07 | 1.91 | 0.10 |
| C1 | (0.125, 0, 0.5) | 157 | 0.002 | 0.62 | 1.58 | 1.62 | 0.07 | 1.91 | 0.10 |
| C1 | (−0.125, 0, 0.5) | 157 | 0.002 | 0.62 | 1.58 | 1.62 | 0.07 | 1.91 | 0.10 |

The mean over all the levels is:

```
    0.45     0.01     2.00
    0.01     1.86     0.04
    2.00     0.04     1.75
```

### Mobility from the Boltzmann equation

AMSET 0.6.0 sums each state's rate of scattering into all the others, weighted by the overlaps of their orbitals (from the strained runs' mesh, without spin–orbit coupling), and then solves the Boltzmann equation with each state's own time. It counts polar optical phonons, from the permittivities and the one effective phonon above; sound waves, from the deformation potentials and the elastic constants; their piezoelectric fields; and ionised dopants, screened by the carriers. The carriers aren't allowed to screen the phonons' fields. To shorten its table of energies, AMSET is given a gap of 25 kT at most, which shows in the Fermi levels that it prints and lets heat excite too many carriers. That can spoil the conductivity and the Seebeck coefficient of the lightest doping, of which only the mobility is used. The elastic constants from the calculation of the elasticity, in GPa, were:

```
   75.0    34.1    40.7     0.0    23.4     0.0
   34.1    83.0    42.0     0.0     5.1     0.0
   40.7    42.0   134.9     0.0    19.7     0.0
    0.0     0.0     0.0    31.0     0.0    -0.6
   23.4     5.1    19.7     0.0    23.0     0.0
    0.0     0.0     0.0    -0.6     0.0    24.8
```

The piezoelectric constants from the calculation of the infrared response, in C/m², with rows for x, y and z and columns for the strains xx, yy, zz, yz, xz and xy, were:

```
   -0.114    -0.006     0.077     0.000    -0.022     0.000
    0.000     0.000     0.000     0.042     0.000    -0.072
    0.137     0.105     0.311     0.000    -0.066     0.000
```

For electrons at 300 K the rates were summed on a 39×25×39 mesh. Its first doping is so light that it stands for the pure crystal, and a negative one means electrons. AMSET printed:

```
DOS parameters:
  ├── emin: -0.36 eV
  ├── emax: 1.34 eV
  ├── dos weight: 1
  └── n points: 393
Generating tetrahedral DOS:
  └── time: 3.2799 s
Intrinsic DOS Fermi level: 0.3231 eV
Calculated Fermi levels:
  conc [cm⁻³]    temp [K]    E_fermi [eV]
-------------  ----------  --------------
    -1.00e+15         300          0.3663
    -3.00e+17         300          0.5079
    -1.00e+18         300          0.5391
    -3.00e+18         300          0.5678
    -1.00e+19         300          0.6000
    -3.00e+19         300          0.6313
    -1.00e+20         300          0.6728
    -3.00e+20         300          0.7294
    -1.00e+21         300          0.8407
Calculated Fermi–Dirac cut-offs:
  ├── min: -0.163 eV
  └── max: 1.119 eV
Scattering mechanisms to be calculated: ADP, IMP, PIE, POP
Initializing deformation potential interpolator
Inverse screening length (β) and impurity concentration (Nᵢᵢ):
  conc [cm⁻³]    temp [K]    β² [a₀⁻²]    Nᵢᵢ [cm⁻³]
-------------  ----------  -----------  ------------
    -1.00e+15         300     2.62e-07      1.00e+15
    -3.00e+17         300     5.16e-05      3.00e+17
    -1.00e+18         300     1.71e-04      1.00e+18
    -3.00e+18         300     5.08e-04      3.00e+18
    -1.00e+19         300     1.63e-03      1.00e+19
    -3.00e+19         300     4.41e-03      3.00e+19
    -1.00e+20         300     1.10e-02      1.00e+20
    -3.00e+20         300     2.03e-02      3.00e+20
    -1.00e+21         300     3.48e-02      1.00e+21
Initializing POP scattering
  ├── average N_po: 0.2219
  ├── ω_po: 67 2π THz
  └── ħω: 0.0441 eV
Forking 16 processes to calculate scattering
  └── time: 1.7104 s
Scattering information:
  └── # ir k-points: 9760
Calculating rates for spin-up band 1
  ├── # k-points within Fermi–Dirac cut-offs: 0
  └── time: 0.0339 s
Calculating rates for spin-up band 2
  ├── # k-points within Fermi–Dirac cut-offs: 21213
  └── time: 1117.8834 s
Calculating rates for spin-down band 1
  ├── # k-points within Fermi–Dirac cut-offs: 0
  └── time: 0.0118 s
Calculating rates for spin-down band 2
  ├── # k-points within Fermi–Dirac cut-offs: 12275
  └── time: 477.7882 s
Interpolating missing scattering rates
  └── time: 0.3466 s
Filling spin-up scattering rates [s⁻¹] outside FD cutoffs with:
  conc [cm⁻³]    temp [K]       ADP       IMP       PIE       POP
-------------  ----------  --------  --------  --------  --------
    -1.00e+15         300  2.49e+13  4.78e+10  6.55e+11  3.29e+14
    -3.00e+17         300  2.49e+13  1.08e+12  6.55e+11  3.29e+14
    -1.00e+18         300  2.49e+13  2.13e+12  6.55e+11  3.29e+14
    -3.00e+18         300  2.49e+13  4.09e+12  6.55e+11  3.29e+14
    -1.00e+19         300  2.49e+13  8.22e+12  6.55e+11  3.29e+14
    -3.00e+19         300  2.49e+13  1.47e+13  6.55e+11  3.28e+14
    -1.00e+20         300  2.49e+13  2.69e+13  6.55e+11  3.27e+14
    -3.00e+20         300  2.49e+13  4.91e+13  6.55e+11  3.25e+14
    -1.00e+21         300  2.49e+13  9.81e+13  6.55e+11  3.18e+14
Filling spin-down scattering rates [s⁻¹] outside FD cutoffs with:
  conc [cm⁻³]    temp [K]       ADP       IMP       PIE       POP
-------------  ----------  --------  --------  --------  --------
    -1.00e+15         300  1.91e+13  3.60e+10  5.05e+11  3.07e+14
    -3.00e+17         300  1.91e+13  8.35e+11  5.05e+11  3.07e+14
    -1.00e+18         300  1.91e+13  1.68e+12  5.05e+11  3.07e+14
    -3.00e+18         300  1.91e+13  3.25e+12  5.05e+11  3.07e+14
    -1.00e+19         300  1.91e+13  6.52e+12  5.05e+11  3.06e+14
    -3.00e+19         300  1.91e+13  1.15e+13  5.05e+11  3.06e+14
    -1.00e+20         300  1.91e+13  2.08e+13  5.05e+11  3.05e+14
    -3.00e+20         300  1.91e+13  3.76e+13  5.05e+11  3.01e+14
    -1.00e+21         300  1.91e+13  7.43e+13  5.05e+11  2.92e+14
Calculating conductivity, Seebeck, and electronic thermal conductivity
  └── time: 1.2711 s
Calculating overall mobility
  └── time: 1.0420 s
Average conductivity (σ), Seebeck (S) and mobility (μ) results:
  conc [cm⁻³]    temp [K]    σ [S/m]    S [µV/K]    μ [cm²/Vs]
-------------  ----------  ---------  ----------  ------------
    -1.00e+15         300   1.94e-01   -9.29e+02           9.4
    -3.00e+17         300   4.16e+01   -6.21e+02           8.7
    -1.00e+18         300   1.31e+02   -5.20e+02           8.2
    -3.00e+18         300   3.65e+02   -4.29e+02           7.6
    -1.00e+19         300   1.09e+03   -3.30e+02           6.8
    -3.00e+19         300   2.94e+03   -2.40e+02           6.1
    -1.00e+20         300   8.22e+03   -1.52e+02           5.1
    -3.00e+20         300   2.06e+04   -8.98e+01           4.3
    -1.00e+21         300   5.41e+04   -4.40e+01           3.4
```

Without the dopants' scattering, the mobility that it returned for the pure crystal is, in cm²/(V s):

```
    4.40     0.00     5.33
    0.00    11.82     0.00
    5.33     0.00    12.08
```

Its mean is 9.43, and a coarser mesh of 31×19×31 gives 9.79. Single entries are less sure, and any that symmetry forbids come from the mesh. By how much the mobility falls as each cause's rates rise, the scattering is 90% by polar optical phonons, 8% by sound waves' deformation of the bands and 2% by sound waves' piezoelectric fields. With a mass of 1.28 mₑ the time between collisions is τ = μm/e = 6.9 fs. The thermal speed √(3kT/m) is 1.0 Å/fs, so the free path is 7.1 Å. That is only a few atomic spacings, so band transport is doubtful here. AMSET's two meshes together took 2156 s on 16 CPUs (AMD EPYC).

| Electrons per cm³ | Fermi level into the band (eV) | μ xx | μ yy | μ zz | Mean μ | Mean without the dopants' scattering |
| --- | --- | --- | --- | --- | --- | --- |
| 3×10¹⁷ | −0.138 | 4.05 | 10.8 | 11.1 | 8.65 | 9.42 |
| 10¹⁸ | −0.107 | 3.83 | 10.3 | 10.5 | 8.19 | 9.38 |
| 3×10¹⁸ | −0.079 | 3.57 | 9.57 | 9.64 | 7.59 | 9.29 |
| 10¹⁹ | −0.046 | 3.23 | 8.71 | 8.56 | 6.83 | 8.96 |
| 3×10¹⁹ | −0.015 | 2.92 | 7.91 | 7.53 | 6.12 | 8.16 |
| 10²⁰ | +0.026 | 2.50 | 6.79 | 6.10 | 5.13 | 6.46 |
| 3×10²⁰ | +0.083 | 2.15 | 5.91 | 4.77 | 4.28 | 5.26 |
| 10²¹ | +0.194 | 1.69 | 5.24 | 3.20 | 3.37 | 4.48 |

For electrons at 600 K the rates were summed on a 31×19×31 mesh. Its first doping is so light that it stands for the pure crystal, and a negative one means electrons. AMSET printed:

```
Average conductivity (σ), Seebeck (S) and mobility (μ) results:
  conc [cm⁻³]    temp [K]    σ [S/m]    S [µV/K]    μ [cm²/Vs]
-------------  ----------  ---------  ----------  ------------
    -1.00e+15         600   1.00e-01   -7.82e+02           2.6
    -3.00e+17         600   1.24e+01   -7.26e+02           2.6
    -1.00e+18         600   4.07e+01   -6.23e+02           2.5
    -3.00e+18         600   1.20e+02   -5.30e+02           2.5
    -1.00e+19         600   3.85e+02   -4.30e+02           2.4
    -3.00e+19         600   1.11e+03   -3.38e+02           2.3
    -1.00e+20         600   3.44e+03   -2.41e+02           2.1
    -3.00e+20         600   9.36e+03   -1.60e+02           1.9
    -1.00e+21         600   2.62e+04   -8.78e+01           1.6
```

Without the dopants' scattering, the mobility that it returned for the pure crystal is, in cm²/(V s):

```
    1.28     0.00     1.39
    0.00     3.57     0.00
    1.39     0.00     3.03
```

Its mean is 2.63, and a coarser mesh of 23×15×23 gives 2.72. By how much the mobility falls as each cause's rates rise, the scattering is 93% by polar optical phonons, 6% by sound waves' deformation of the bands and 1% by sound waves' piezoelectric fields. With a mass of 1.34 mₑ the time between collisions is τ = μm/e = 2.0 fs. The thermal speed √(3kT/m) is 1.4 Å/fs, so the free path is 2.9 Å. That is no more than an atomic spacing, so the Boltzmann equation has failed here, and the value shows only that the mobility is low. AMSET's two meshes together took 1290 s on 16 CPUs (AMD EPYC).

| Electrons per cm³ | Fermi level into the band (eV) | μ xx | μ yy | μ zz | Mean μ | Mean without the dopants' scattering |
| --- | --- | --- | --- | --- | --- | --- |
| 3×10¹⁷ | −0.328 | 1.26 | 3.50 | 2.97 | 2.58 | 2.63 |
| 10¹⁸ | −0.266 | 1.24 | 3.46 | 2.93 | 2.54 | 2.63 |
| 3×10¹⁸ | −0.209 | 1.22 | 3.39 | 2.86 | 2.49 | 2.62 |
| 10¹⁹ | −0.146 | 1.18 | 3.29 | 2.75 | 2.40 | 2.60 |
| 3×10¹⁹ | −0.087 | 1.13 | 3.17 | 2.60 | 2.30 | 2.54 |
| 10²⁰ | −0.018 | 1.06 | 3.01 | 2.37 | 2.15 | 2.39 |
| 3×10²⁰ | +0.059 | 0.969 | 2.84 | 2.04 | 1.95 | 2.17 |
| 10²¹ | +0.183 | 0.796 | 2.61 | 1.50 | 1.64 | 1.87 |

For electrons at 900 K the rates were summed on a 29×19×29 mesh. Its first doping is so light that it stands for the pure crystal, and a negative one means electrons. AMSET printed:

```
Average conductivity (σ), Seebeck (S) and mobility (μ) results:
  conc [cm⁻³]    temp [K]    σ [S/m]    S [µV/K]    μ [cm²/Vs]
-------------  ----------  ---------  ----------  ------------
    -1.00e+15         900   8.89e-02   -7.52e+02           1.4
    -3.00e+17         900   6.73e+00   -7.86e+02           1.4
    -1.00e+18         900   2.23e+01   -6.83e+02           1.4
    -3.00e+18         900   6.62e+01   -5.89e+02           1.4
    -1.00e+19         900   2.17e+02   -4.87e+02           1.4
    -3.00e+19         900   6.35e+02   -3.94e+02           1.3
    -1.00e+20         900   2.03e+03   -2.94e+02           1.3
    -3.00e+20         900   5.70e+03   -2.06e+02           1.2
    -1.00e+21         900   1.64e+04   -1.19e+02           1.0
```

Without the dopants' scattering, the mobility that it returned for the pure crystal is, in cm²/(V s):

```
    0.69     0.00     0.70
    0.00     2.07     0.00
    0.70     0.00     1.48
```

Its mean is 1.41, and a coarser mesh of 23×15×23 gives 1.45. By how much the mobility falls as each cause's rates rise, the scattering is 93% by polar optical phonons, 7% by sound waves' deformation of the bands and under 1% by sound waves' piezoelectric fields. With a mass of 1.45 mₑ the time between collisions is τ = μm/e = 1.2 fs. The thermal speed √(3kT/m) is 1.7 Å/fs, so the free path is 2.0 Å. That is no more than an atomic spacing, so the Boltzmann equation has failed here, and the value shows only that the mobility is low. AMSET's two meshes together took 1275 s on 16 CPUs (AMD EPYC).

| Electrons per cm³ | Fermi level into the band (eV) | μ xx | μ yy | μ zz | Mean μ | Mean without the dopants' scattering |
| --- | --- | --- | --- | --- | --- | --- |
| 3×10¹⁷ | −0.541 | 0.686 | 2.05 | 1.46 | 1.40 | 1.41 |
| 10¹⁸ | −0.447 | 0.681 | 2.04 | 1.45 | 1.39 | 1.41 |
| 3×10¹⁸ | −0.362 | 0.675 | 2.02 | 1.44 | 1.38 | 1.41 |
| 10¹⁹ | −0.268 | 0.663 | 1.99 | 1.41 | 1.35 | 1.40 |
| 3×10¹⁹ | −0.181 | 0.647 | 1.95 | 1.36 | 1.32 | 1.39 |
| 10²⁰ | −0.082 | 0.620 | 1.89 | 1.29 | 1.27 | 1.36 |
| 3×10²⁰ | +0.018 | 0.580 | 1.82 | 1.16 | 1.19 | 1.28 |
| 10²¹ | +0.162 | 0.491 | 1.67 | 0.908 | 1.02 | 1.13 |

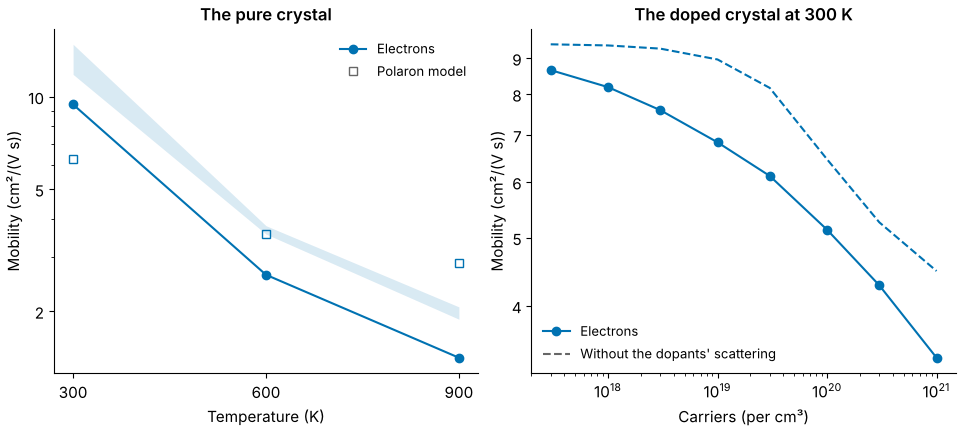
The mobility of electrons in BaSrHgPbO4 (F1), from the Boltzmann equation with calculated scattering rates. Lines are means over the three directions, and the shading on the left runs from the worst direction to the best, leaving out any along which the mass is over 3 at 300 K. Open squares are the polaron model's values, which count polar phonons alone and keep the mass at 300 K. On the right each carrier comes from one singly charged dopant. The free path is too short for the Boltzmann equation for electrons at 600 and 900 K.

### Rates of scattering

A carrier can emit a polar phonon only once it has that much energy, so that rate steps up there. Dopants scatter slow carriers most.

At 300 K AMSET returned these rates for electrons, per ps, averaged over the states in each range of energy. The dopants' are for 10¹⁹ per cm³.

| Energy from the edge (eV) | States | Deformation | Dopants | Piezoelectric | Polar phonons |
| --- | --- | --- | --- | --- | --- |
| 0.006 | 100 | 4.57 | 114 | 3.81 | 84.7 |
| 0.015 | 132 | 7.47 | 75.4 | 2.52 | 80.3 |
| 0.024 | 160 | 9.09 | 47.3 | 1.72 | 77.8 |
| 0.033 | 176 | 10.7 | 35.1 | 1.36 | 75.5 |
| 0.044 | 216 | 11.0 | 26.1 | 1.07 | 105 |
| 0.053 | 196 | 11.0 | 21.8 | 0.970 | 292 |
| 0.063 | 258 | 13.3 | 19.2 | 0.879 | 328 |
| 0.073 | 202 | 13.9 | 16.1 | 0.820 | 341 |
| 0.082 | 274 | 15.2 | 15.0 | 0.774 | 347 |
| 0.092 | 290 | 15.6 | 13.3 | 0.710 | 346 |
| 0.101 | 288 | 15.9 | 12.8 | 0.709 | 351 |
| 0.112 | 348 | 19.5 | 11.9 | 0.718 | 346 |
| 0.122 | 286 | 21.9 | 16.0 | 0.826 | 334 |
| 0.131 | 402 | 24.6 | 16.5 | 0.922 | 341 |
| 0.141 | 376 | 26.8 | 18.0 | 0.917 | 324 |
| 0.150 | 430 | 24.7 | 11.6 | 0.719 | 343 |
| 0.160 | 370 | 27.0 | 10.4 | 0.681 | 349 |
| 0.169 | 392 | 26.5 | 8.46 | 0.615 | 371 |
| 0.180 | 440 | 28.4 | 7.75 | 0.584 | 388 |
| 0.189 | 448 | 25.9 | 7.09 | 0.543 | 386 |
| 0.199 | 450 | 27.2 | 6.42 | 0.522 | 376 |
| 0.209 | 450 | 28.6 | 6.36 | 0.517 | 374 |
| 0.219 | 436 | 28.7 | 6.05 | 0.496 | 368 |
| 0.227 | 476 | 29.8 | 6.27 | 0.509 | 364 |

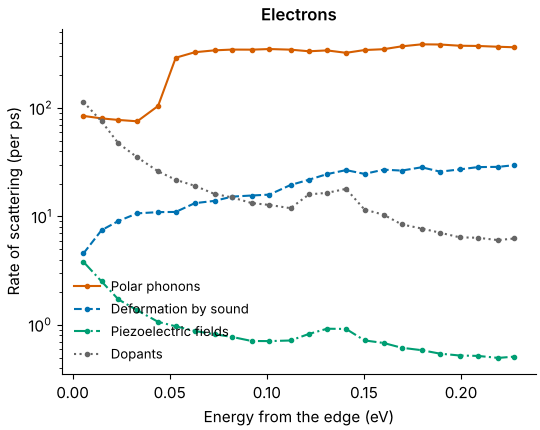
The rates at which electrons in BaSrHgPbO4 (F1) are scattered at 300 K, by cause, averaged over the states at each energy. The dopants' rate is for the doping that the table gives.

### The undoped crystal, and its dopants

A band holds carriers as N = 2(m kT/2πħ²)^(3/2) levels at its edge would, with m the density-of-states mass above. Heat then excites nᵢ = √(N_c N_v) exp(−E_g/2kT) of each kind. The gap is 2.618 + 1.491 = 4.109 eV, with the correction from the dielectric-dependent hybrid of r²SCAN, and is kept at its value for atoms at rest. Hybrids differ in how much exact exchange they mix in, and so in the gap. In the check of the masses above, HSE06 widens it by 3.381 − 2.664 = 0.717 eV. That would multiply nᵢ at 300 K by exp((1.491 − 0.717) eV/2kT), which is about 3.2×10⁶, and shows how uncertain nᵢ is.

| T (K) | N_c (per cm³) | N_v (per cm³) | E_g/2kT | nᵢ (per cm³) | Fermi level above the valence top (eV) |
| --- | --- | --- | --- | --- | --- |
| 300 | 6.93×10¹⁹ | 3.76×10²⁰ | 79.47 | 4.97×10⁻¹⁵ | 2.076 |
| 600 | 1.84×10²⁰ | 1.11×10²¹ | 39.73 | 2500 | 2.101 |
| 900 | 3.40×10²⁰ | 2.03×10²¹ | 26.49 | 2.60×10⁹ | 2.124 |

A singly charged acceptor that kept the band's shape would hold one of its holes as a hydrogen atom does. With the mean static permittivity of 11.37, it is bound by 13.606 eV × 4.53/11.37² = 477 meV, at a radius of 0.529 Å × 11.37/4.53 = 1.3 Å. That is under 5 Å, too small for this picture, so the real level depends on the dopant and is likely to be deep.

A singly charged donor that kept the band's shape would hold one of its electrons as a hydrogen atom does. With the mean static permittivity of 11.37, it is bound by 13.606 eV × 1.28/11.37² = 135 meV, at a radius of 0.529 Å × 11.37/1.28 = 4.7 Å. That is under 5 Å, too small for this picture, so the real level depends on the dopant and is likely to be deep.

Doping fills the band, which moves the absorption edge up once the Fermi level is inside it, and the free carriers reflect light below their plasma energy ħ√((σ/τ)/(ε_vac ε∞)), where ε_vac is the vacuum's permittivity. Carriers with a mass over 3 are left out. With a mean ε∞ of 4.46, at 300 K:

| Carriers | Per cm³ | Fermi level into the band (eV) | Mean σ/τ (10¹⁶ S/(m s)) | Plasma energy (eV) |
| --- | --- | --- | --- | --- |
| electrons | 10¹⁸ | −0.109 | 2.20 | 0.0155 |
| electrons | 10¹⁹ | −0.049 | 22.0 | 0.0491 |
| electrons | 10²⁰ | +0.024 | 221 | 0.156 |
| electrons | 10²¹ | +0.193 | 1940 | 0.462 |

### The Hall effect

With one kind of carrier alone, a Hall measurement gives n/r in place of the carriers' density n. With one time between collisions, the factor r is 1 for a single parabolic band, and departs from it where bands are warped or where light and heavy carriers conduct together. The sums were taken on a mesh of 135×99×75. For each carrier, S is the sum of v²(−∂f/∂E) along an axis, in 1/mₑ, and A is that of the slopes times the band's curvature in the plane of two axes, in 1/mₑ². For a field along axis 3, r₃ = A₁₂/(S₁S₂), and likewise for the others. None is given where the carriers would have to move along an axis with a mass over 3, since they would hop. A time that changes with energy would raise r. The fit and these sums took 54 s on 16 CPUs (AMD EPYC).

For electrons, axes 1, 2 and 3 lie along (0.47, 0.00, 0.88), [1 0 0] and [1 −2 2].

| T (K) | Per cm³ | S₁ | S₂ | S₃ | A₂₃ | A₁₃ | A₁₂ | r₃ |
| --- | --- | --- | --- | --- | --- | --- | --- | --- |
| 300 | 10¹⁷ | 1.191 | 1.008 | 0.1445 | 0.1638 | 0.1541 | 1.219 | 1.02 |
| 300 | 10¹⁹ | 1.188 | 1.011 | 0.1458 | 0.1651 | 0.1546 | 1.220 | 1.02 |
| 300 | 10²⁰ | 1.161 | 1.035 | 0.1547 | 0.1729 | 0.1548 | 1.215 | 1.01 |
| 600 | 10¹⁷ | 1.057 | 1.038 | 0.1497 | 0.1594 | 0.1123 | 1.082 | 0.99 |
| 600 | 10¹⁹ | 1.055 | 1.039 | 0.1498 | 0.1593 | 0.1114 | 1.079 | 0.99 |
| 600 | 10²⁰ | 1.030 | 1.043 | 0.1501 | 0.1577 | 0.1030 | 1.052 | 0.98 |
| 900 | 10¹⁷ | 0.9122 | 1.014 | 0.1418 | 0.1393 | 0.06919 | 0.8713 | 0.94 |
| 900 | 10¹⁹ | 0.9100 | 1.014 | 0.1417 | 0.1390 | 0.06848 | 0.8682 | 0.94 |
| 900 | 10²⁰ | 0.8896 | 1.012 | 0.1407 | 0.1364 | 0.06206 | 0.8397 | 0.93 |

### Limits

A mass's error bar is its largest change when a tenth of the k-points is left out of the fit. An error bar on a value with calculated scattering is its change on a coarser mesh. That covers the sampling alone, and not the functional or the model. The electrons' coupling to polar phonons is α = 2.7, and AMSET's rates are only of the first order in it, so their mobility from the Boltzmann equation is rough. Along [1 −2 2] the electrons' mass is over 3, so their motion that way would be by hopping, and band transport's values along it aren't to be believed. At 600 and 900 K the electrons' free path is no more than an atomic spacing, so the Boltzmann equation fails there, with all that rests on it. No Boltzmann mobility is given for holes. The holes' conductivity mass is over 3 electron masses, so they would go only about an atomic spacing between collisions, and band transport doesn't describe them. Scattering by optical phonons' short-range forces, by other defects and by grain boundaries is left out, which makes a mobility too high. AMSET counts each collision with a polar phonon in full, though most only deflect a carrier slightly, which makes it too low. These mobilities are of carriers that stay in their bands. One that traps itself on a site hops in every direction, and its band's mobility then doesn't apply. AMSET can't tell whether that happens. Whether the crystal can be doped is a question for its defects.

Further known sources of error: a numerical error that none of the above covers.

## The gap against temperature of BaSrHgPbO4 in polymorph F1

Structure: F1-1 (Cm), 8 atoms, which stands for 99% of the polymorph's weight at 300 K; these results are for that ordering alone

Atoms move even at 0 K, and that moves the band edges. The shift is found here by freezing the motion. In a supercell every phonon is given its root mean square amplitude at a temperature, with a random sign, and DFT gives the levels of that one arrangement. Each pattern of signs is calculated forward and reversed, which cancels every term that is odd in the displacements, and several patterns show how much is left of the cross terms between modes. The same signs serve at every temperature. Freezing the atoms is sound between levels that lie far more than a phonon's energy apart, and is rough for closer ones.

The levels are from VASP with r²SCAN+rVV10 at a cutoff of 500 eV. The density is summed at the one wave vector (¼, ¼, ¼) of the supercell, which can split degenerate levels a little, and the wave vectors of the band edges are added with no weight. The weighted point alone sets the Fermi level, so the occupations that VASP prints at the others mean nothing, and the edges are found by counting bands. Only differences from the same supercell at rest are used. A single edge's shift is measured from the cell's mean electrostatic potential, and only the gap's is free of that reference.

### The supercells and their phonons

A displaced supercell samples only the phonons whose waves fit it, so it should be wide in every direction. Among the multiples of the cell of its size, the roundest was taken, and a smaller one to show how much the size matters.

| Supercell | Atoms | Rows, in the cell's vectors | Lengths (Å) | Volume (Å³) |
| --- | --- | --- | --- | --- |
| Main | 64 | 0 1 −1; 3 0 1; −1 −2 −1 | 11.03, 11.77, 12.10 | 1232 |
| Small | 32 | 0 1 1; −2 0 −1; −2 −1 0 | 7.72, 8.96, 9.87 | 616 |

The phonons come from PET-MAD, a potential learned from r²SCAN, which is the one meant here unless another is named, by displacements of 0.02 Å at DFT's lattice. Its atoms were first relaxed, and moved by at most 0.017 Å. The modes are then laid on DFT's own positions. All of that took 27 s of wall time on 16 virtual x86-64 CPUs (AMD EPYC), loading included. The main supercell has 189 modes besides the translations, all real. Their frequencies in THz are:

```
1.23 1.23 1.26 1.26 1.39 1.43 1.52 1.52 1.52 1.52 1.52 1.54 1.54 1.59 1.59 1.63
1.66 1.66 1.73 1.73 1.77 1.80 1.80 1.81 1.81 1.87 1.87 1.92 1.92 1.92 1.92 1.93
2.00 2.00 2.00 2.10 2.10 2.13 2.29 2.29 2.32 2.33 2.33 2.43 2.43 2.49 2.49 2.65
2.66 2.69 2.69 2.76 2.77 2.77 2.93 2.93 2.97 3.19 3.19 3.29 3.29 3.31 3.31 3.40
3.60 3.60 3.64 3.64 3.66 3.67 3.67 3.71 3.92 3.92 4.02 4.03 4.03 4.13 4.13 4.26
4.26 4.64 4.74 4.74 4.84 4.84 4.84 4.84 4.97 4.97 5.01 5.15 5.24 6.42 6.42 6.42
6.43 6.50 6.50 6.71 6.71 6.82 6.83 6.83 6.97 6.97 6.98 6.98 7.03 7.15 7.15 7.26
7.26 7.28 7.28 7.29 7.59 7.59 7.64 7.65 7.65 7.68 7.99 8.04 8.04 8.10 8.22 8.28
8.28 8.34 8.36 8.44 8.44 8.53 8.53 8.54 8.54 8.59 8.59 8.60 8.64 8.64 9.19 9.19
9.37 9.37 9.42 9.45 9.45 9.82 10.06 10.71 10.71 10.73 10.73 10.75 10.75 11.12 11.12 11.17
11.30 11.30 11.37 11.51 11.51 15.11 15.11 15.15 15.21 15.23 15.23 15.36 15.36 17.03 17.03 17.06
17.13 17.27 17.27 17.47 17.47 18.21 18.21 18.23 18.24 18.55 18.55 18.96 18.96
```

A mode of angular frequency ω has the mean square amplitude σ² = (ħ/2ω) coth(ħω/2kT), in coordinates weighted by the square root of the mass. Summed over the modes, that gives each element's root mean square displacement along one axis, in pm:

| T (K) | O | Sr | Ba | Hg | Pb |
| --- | --- | --- | --- | --- | --- |
| 0 | 6.3 | 3.9 | 3.6 | 3.5 | 3.3 |
| 75 | 6.8 | 4.5 | 4.5 | 4.9 | 4.6 |
| 150 | 7.8 | 5.7 | 6.0 | 6.7 | 6.3 |
| 300 | 10.1 | 7.8 | 8.3 | 9.3 | 8.8 |
| 600 | 13.9 | 10.9 | 11.7 | 13.2 | 12.4 |

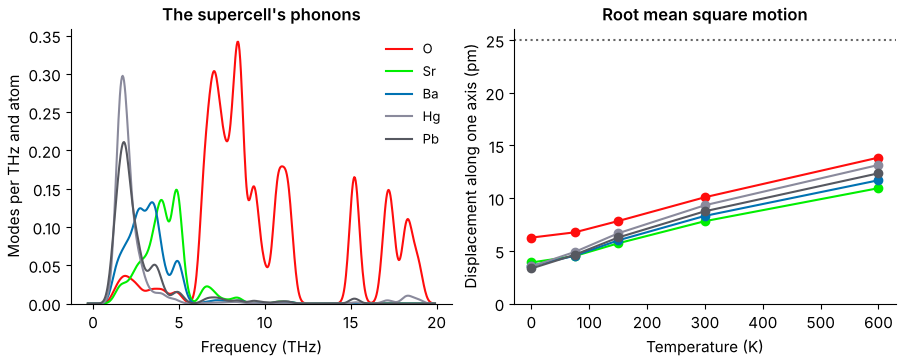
The phonons from which the supercell of 64 atoms is displaced, divided among the elements by their shares of each mode's kinetic energy (left), and each element's harmonic motion (right). Temperatures at which any element passes the dotted line aren't used.

Harmonic motion is taken as a guide only up to 25 pm, and the supercells are displaced as at 0, 300 and 600 K.

### The main supercell, of 64 atoms

At rest its 640 electrons fill 320 bands. VASP's settings, its cycles and its levels round the gap were:

```
ENCUT = 500
EDIFF = 1.92e-05
NBANDS = 378
ISMEAR = 0
SIGMA = 0.02
METAGGA = R2SCAN
LUSE_VDW = True
BPARAM = 11.95
CPARAM = 0.0093
ISYM = -1
```

```
       N       E                     dE             d eps       ncg     rms          rms(c)
DAV:   1    -0.152062959260E+04   -0.15206E+04   -0.15547E+01  3240   0.163E+01    0.270E+01
DAV:   2    -0.152046336482E+04    0.16623E+00   -0.13262E+00  4230   0.524E+00    0.161E+01
DAV:   3    -0.152046219386E+04    0.11710E-02   -0.53960E-01  4185   0.275E+00    0.261E+00
DAV:   4    -0.152044211969E+04    0.20074E-01   -0.12802E-01  4140   0.149E+00    0.179E+00
DAV:   5    -0.152044233993E+04   -0.22024E-03   -0.81256E-03  3945   0.328E-01    0.596E-01
DAV:   6    -0.152044236304E+04   -0.23115E-04   -0.23007E-03  4305   0.210E-01    0.514E-01
DAV:   7    -0.152044235701E+04    0.60332E-05   -0.29978E-04  3480   0.787E-02    0.895E-02
DAV:   8    -0.152044233274E+04    0.24268E-04   -0.17603E-04  2745   0.435E-02    0.754E-02
DAV:   9    -0.152044231121E+04    0.21531E-04   -0.18840E-05  1755   0.269E-02    0.420E-02
DAV:  10    -0.152044231377E+04   -0.25577E-05   -0.13129E-05  1680   0.220E-02    0.145E-02
DAV:  11    -0.152044231834E+04   -0.45671E-05   -0.76236E-06  1560   0.186E-02    0.306E-03
DAV:  12    -0.152044231821E+04    0.12697E-06   -0.53355E-06  1575   0.133E-02
   1 F= -.15204423E+04 E0= -.15204423E+04  d E =-.129600-103
```

```
 k-point     2 :      -0.4363    0.3182   -0.0636
  band No.  band energies     occupation
    315       2.8351      2.00000
    316       2.8521      2.00000
    317       2.8727      2.00000
    318       2.8918      2.00000
    319       2.9435      2.00000
    320       3.0509      2.00000
    321       5.9051      0.00000
    322       6.0354      0.00000
    323       6.1996      0.00000
    324       6.2068      0.00000
    325       6.2701      0.00000
    326       6.2790      0.00000
 k-point     3 :      -0.5000   -0.5000   -0.5000
  band No.  band energies     occupation
    315       2.8104      2.00000
    316       2.8498      2.00000
    317       2.9262      2.00000
    318       2.9262      2.00000
    319       3.0114      2.00000
    320       3.0114      2.00000
    321       5.6838      0.00000
    322       6.2401      0.00000
    323       6.2401      0.00000
    324       6.2770      0.00000
    325       6.3614      0.00000
    326       6.3614      0.00000
```
The first 8 valence levels, from the gap outwards: 3.0509 2.9435 2.8918 2.8727 2.8521 2.8351 2.8147 2.7390

In the supercell's zone the valence edge lies at (−0.436, 0.318, −0.064), and the conduction edge at (−0.5, −0.5, −0.5). The gap at rest is 5.6838 − 3.0509 = 2.6329 eV, the energy is −1520.4423 eV, and the root mean square force 0.007 eV/Å.

Vibrations mix levels that are closer than a phonon's energy, which here reaches 78 meV. So each edge is followed as the mean of a group of levels, cut off at the widest spacing that starts within 78 meV of the edge and ends beyond 35 meV. That is one level for the valence edge, at 3.0509 eV, and one level for the conduction edge, at 5.6838 eV. Their separation at rest is 2.6329 eV, and its change is taken as the gap's shift.

#### Main supercell at 0 K

Pattern 1, forward: 12 cycles, energy −1519.0549 eV, root mean square force 0.513 eV/Å.

```
 k-point     2 :      -0.4363    0.3182   -0.0636
  band No.  band energies     occupation
    315       2.8645      2.00000
    316       2.8882      2.00000
    317       2.9256      2.00000
    318       2.9825      2.00000
    319       2.9934      2.00000
    320       3.1375      2.00000
    321       5.8360      0.00000
    322       5.9597      0.00000
    323       6.1120      0.00000
    324       6.2040      0.00000
    325       6.2539      0.00000
    326       6.3116      0.00000
 k-point     3 :      -0.5000   -0.5000   -0.5000
  band No.  band energies     occupation
    315       2.8425      2.00000
    316       2.9063      2.00000
    317       2.9412      2.00000
    318       2.9823      2.00000
    319       3.0571      2.00000
    320       3.1164      2.00000
    321       5.6828      0.00000
    322       6.0490      0.00000
    323       6.1366      0.00000
    324       6.2915      0.00000
    325       6.3877      0.00000
    326       6.3985      0.00000
```
The first 8 valence levels, from the gap outwards: 3.1375 2.9934 2.9825 2.9256 2.8882 2.8645 2.7684 2.6193

Pattern 1, reversed: 12 cycles, energy −1519.1829 eV, root mean square force 0.403 eV/Å.

```
 k-point     2 :      -0.4363    0.3182   -0.0636
  band No.  band energies     occupation
    315       2.7703      2.00000
    316       2.8194      2.00000
    317       2.8709      2.00000
    318       2.9217      2.00000
    319       2.9794      2.00000
    320       3.1811      2.00000
    321       5.6690      0.00000
    322       5.8726      0.00000
    323       5.9888      0.00000
    324       6.0667      0.00000
    325       6.1615      0.00000
    326       6.2466      0.00000
 k-point     3 :      -0.5000   -0.5000   -0.5000
  band No.  band energies     occupation
    315       2.7819      2.00000
    316       2.8095      2.00000
    317       2.9170      2.00000
    318       2.9363      2.00000
    319       3.0012      2.00000
    320       3.1945      2.00000
    321       5.5190      0.00000
    322       5.9432      0.00000
    323       6.0840      0.00000
    324       6.1951      0.00000
    325       6.2728      0.00000
    326       6.3558      0.00000
```
The first 8 valence levels, from the gap outwards: 3.1811 2.9794 2.9217 2.8709 2.8194 2.7703 2.7346 2.6860

Pattern 2, forward: 12 cycles, energy −1519.0787 eV, root mean square force 0.440 eV/Å.

```
 k-point     2 :      -0.4363    0.3182   -0.0636
  band No.  band energies     occupation
    315       2.7376      2.00000
    316       2.8063      2.00000
    317       2.8407      2.00000
    318       2.8713      2.00000
    319       2.9120      2.00000
    320       3.0433      2.00000
    321       5.7825      0.00000
    322       5.9292      0.00000
    323       6.0228      0.00000
    324       6.1493      0.00000
    325       6.1740      0.00000
    326       6.2781      0.00000
 k-point     3 :      -0.5000   -0.5000   -0.5000
  band No.  band energies     occupation
    315       2.7825      2.00000
    316       2.7936      2.00000
    317       2.8500      2.00000
    318       2.8924      2.00000
    319       2.9636      2.00000
    320       3.0337      2.00000
    321       5.5897      0.00000
    322       6.0941      0.00000
    323       6.1501      0.00000
    324       6.2200      0.00000
    325       6.2953      0.00000
    326       6.3494      0.00000
```
The first 8 valence levels, from the gap outwards: 3.0433 2.9120 2.8713 2.8407 2.8063 2.7376 2.7050 2.6480

Pattern 2, reversed: 13 cycles, energy −1519.1403 eV, root mean square force 0.466 eV/Å.

```
 k-point     2 :      -0.4363    0.3182   -0.0636
  band No.  band energies     occupation
    315       2.8892      2.00000
    316       2.9134      2.00000
    317       2.9667      2.00000
    318       3.0290      2.00000
    319       3.0656      2.00000
    320       3.1798      2.00000
    321       5.7754      0.00000
    322       5.9698      0.00000
    323       6.1139      0.00000
    324       6.1627      0.00000
    325       6.2197      0.00000
    326       6.2773      0.00000
 k-point     3 :      -0.5000   -0.5000   -0.5000
  band No.  band energies     occupation
    315       2.8786      2.00000
    316       2.9263      2.00000
    317       3.0069      2.00000
    318       3.0265      2.00000
    319       3.1014      2.00000
    320       3.1689      2.00000
    321       5.6210      0.00000
    322       6.0954      0.00000
    323       6.1589      0.00000
    324       6.2302      0.00000
    325       6.3178      0.00000
    326       6.3362      0.00000
```
The first 8 valence levels, from the gap outwards: 3.1798 3.0656 3.0290 2.9667 2.9134 2.8892 2.8173 2.7731

Pattern 3, forward: 12 cycles, energy −1519.1159 eV, root mean square force 0.455 eV/Å.

```
 k-point     2 :      -0.4363    0.3182   -0.0636
  band No.  band energies     occupation
    315       2.7678      2.00000
    316       2.8190      2.00000
    317       2.8890      2.00000
    318       2.9127      2.00000
    319       2.9827      2.00000
    320       3.0986      2.00000
    321       5.6752      0.00000
    322       5.8713      0.00000
    323       6.0453      0.00000
    324       6.1065      0.00000
    325       6.2542      0.00000
    326       6.2803      0.00000
 k-point     3 :      -0.5000   -0.5000   -0.5000
  band No.  band energies     occupation
    315       2.7790      2.00000
    316       2.7885      2.00000
    317       2.9261      2.00000
    318       2.9366      2.00000
    319       2.9923      2.00000
    320       3.0978      2.00000
    321       5.5337      0.00000
    322       5.9500      0.00000
    323       6.1257      0.00000
    324       6.1888      0.00000
    325       6.2764      0.00000
    326       6.4279      0.00000
```
The first 8 valence levels, from the gap outwards: 3.0986 2.9827 2.9127 2.8890 2.8190 2.7678 2.6943 2.6247

Pattern 3, reversed: 12 cycles, energy −1519.0994 eV, root mean square force 0.464 eV/Å.

```
 k-point     2 :      -0.4363    0.3182   -0.0636
  band No.  band energies     occupation
    315       2.7966      2.00000
    316       2.8747      2.00000
    317       2.9118      2.00000
    318       2.9807      2.00000
    319       3.0826      2.00000
    320       3.1558      2.00000
    321       5.8105      0.00000
    322       5.9759      0.00000
    323       6.0762      0.00000
    324       6.1878      0.00000
    325       6.2501      0.00000
    326       6.3050      0.00000
 k-point     3 :      -0.5000   -0.5000   -0.5000
  band No.  band energies     occupation
    315       2.8024      2.00000
    316       2.9121      2.00000
    317       2.9233      2.00000
    318       2.9861      2.00000
    319       3.0978      2.00000
    320       3.1690      2.00000
    321       5.6207      0.00000
    322       6.0802      0.00000
    323       6.1651      0.00000
    324       6.3258      0.00000
    325       6.3578      0.00000
    326       6.4416      0.00000
```
The first 8 valence levels, from the gap outwards: 3.1558 3.0826 2.9807 2.9118 2.8747 2.7966 2.7666 2.6875

| Pattern | Separation, forward (eV) | Reversed (eV) | Their mean (eV) | Less that at rest (meV) | Valence edge's shift (meV) | Conduction edge's shift (meV) |
| --- | --- | --- | --- | --- | --- | --- |
| 1 | 2.5453 | 2.3379 | 2.4416 | −191.3 | +108.4 | −82.9 |
| 2 | 2.5464 | 2.4412 | 2.4938 | −139.1 | +60.7 | −78.5 |
| 3 | 2.4351 | 2.4649 | 2.4500 | −182.9 | +76.3 | −106.6 |

The mean shift of the gap is −171.1 meV, with a standard error of 16.2 meV over the 3 patterns.

#### Main supercell at 300 K

Pattern 1, forward: 12 cycles, energy −1517.5285 eV, root mean square force 0.632 eV/Å.

```
 k-point     2 :      -0.4363    0.3182   -0.0636
  band No.  band energies     occupation
    315       2.8668      2.00000
    316       2.8820      2.00000
    317       2.9259      2.00000
    318       2.9716      2.00000
    319       3.0243      2.00000
    320       3.1888      2.00000
    321       5.7730      0.00000
    322       5.8606      0.00000
    323       6.0315      0.00000
    324       6.1506      0.00000
    325       6.2088      0.00000
    326       6.2603      0.00000
 k-point     3 :      -0.5000   -0.5000   -0.5000
  band No.  band energies     occupation
    315       2.8558      2.00000
    316       2.9010      2.00000
    317       2.9392      2.00000
    318       2.9881      2.00000
    319       3.0430      2.00000
    320       3.1793      2.00000
    321       5.6483      0.00000
    322       5.9285      0.00000
    323       6.0500      0.00000
    324       6.1980      0.00000
    325       6.3127      0.00000
    326       6.3738      0.00000
```
The first 8 valence levels, from the gap outwards: 3.1888 3.0243 2.9716 2.9259 2.8820 2.8668 2.7766 2.6320

Pattern 1, reversed: 12 cycles, energy −1517.7770 eV, root mean square force 0.503 eV/Å.

```
 k-point     2 :      -0.4363    0.3182   -0.0636
  band No.  band energies     occupation
    315       2.7646      2.00000
    316       2.8209      2.00000
    317       2.8864      2.00000
    318       2.9449      2.00000
    319       3.0039      2.00000
    320       3.1965      2.00000
    321       5.6157      0.00000
    322       5.7460      0.00000
    323       5.9423      0.00000
    324       6.0740      0.00000
    325       6.1533      0.00000
    326       6.2158      0.00000
 k-point     3 :      -0.5000   -0.5000   -0.5000
  band No.  band energies     occupation
    315       2.7905      2.00000
    316       2.8003      2.00000
    317       2.9225      2.00000
    318       2.9840      2.00000
    319       3.0113      2.00000
    320       3.2179      2.00000
    321       5.4811      0.00000
    322       5.8161      0.00000
    323       6.0635      0.00000
    324       6.1737      0.00000
    325       6.2755      0.00000
    326       6.3155      0.00000
```
The first 8 valence levels, from the gap outwards: 3.1965 3.0039 2.9449 2.8864 2.8209 2.7646 2.7190 2.6771

Pattern 2, forward: 12 cycles, energy −1517.5158 eV, root mean square force 0.551 eV/Å.

```
 k-point     2 :      -0.4363    0.3182   -0.0636
  band No.  band energies     occupation
    315       2.7169      2.00000
    316       2.7976      2.00000
    317       2.8300      2.00000
    318       2.8576      2.00000
    319       2.8899      2.00000
    320       3.0349      2.00000
    321       5.7093      0.00000
    322       5.8566      0.00000
    323       5.9527      0.00000
    324       6.1039      0.00000
    325       6.1522      0.00000
    326       6.2666      0.00000
 k-point     3 :      -0.5000   -0.5000   -0.5000
  band No.  band energies     occupation
    315       2.7505      2.00000
    316       2.7913      2.00000
    317       2.8418      2.00000
    318       2.8797      2.00000
    319       2.9333      2.00000
    320       3.0298      2.00000
    321       5.5330      0.00000
    322       6.0242      0.00000
    323       6.0994      0.00000
    324       6.1418      0.00000
    325       6.2660      0.00000
    326       6.3062      0.00000
```
The first 8 valence levels, from the gap outwards: 3.0349 2.8899 2.8576 2.8300 2.7976 2.7169 2.6699 2.6208

Pattern 2, reversed: 12 cycles, energy −1517.7406 eV, root mean square force 0.535 eV/Å.

```
 k-point     2 :      -0.4363    0.3182   -0.0636
  band No.  band energies     occupation
    315       2.9068      2.00000
    316       2.9348      2.00000
    317       3.0109      2.00000
    318       3.0779      2.00000
    319       3.1296      2.00000
    320       3.2429      2.00000
    321       5.6784      0.00000
    322       5.8845      0.00000
    323       6.0346      0.00000
    324       6.1192      0.00000
    325       6.1637      0.00000
    326       6.2086      0.00000
 k-point     3 :      -0.5000   -0.5000   -0.5000
  band No.  band energies     occupation
    315       2.9023      2.00000
    316       2.9483      2.00000
    317       3.0441      2.00000
    318       3.0755      2.00000
    319       3.1502      2.00000
    320       3.2368      2.00000
    321       5.5456      0.00000
    322       6.0010      0.00000
    323       6.0656      0.00000
    324       6.1769      0.00000
    325       6.2254      0.00000
    326       6.2596      0.00000
```
The first 8 valence levels, from the gap outwards: 3.2429 3.1296 3.0779 3.0109 2.9348 2.9068 2.8226 2.8004

Pattern 3, forward: 12 cycles, energy −1517.6802 eV, root mean square force 0.558 eV/Å.

```
 k-point     2 :      -0.4363    0.3182   -0.0636
  band No.  band energies     occupation
    315       2.7702      2.00000
    316       2.8248      2.00000
    317       2.9022      2.00000
    318       2.9257      2.00000
    319       2.9951      2.00000
    320       3.1446      2.00000
    321       5.5922      0.00000
    322       5.7068      0.00000
    323       6.0155      0.00000
    324       6.0680      0.00000
    325       6.2380      0.00000
    326       6.2562      0.00000
 k-point     3 :      -0.5000   -0.5000   -0.5000
  band No.  band energies     occupation
    315       2.7891      2.00000
    316       2.7973      2.00000
    317       2.9372      2.00000
    318       2.9538      2.00000
    319       2.9941      2.00000
    320       3.1425      2.00000
    321       5.4424      0.00000
    322       5.7967      0.00000
    323       6.0619      0.00000
    324       6.1419      0.00000
    325       6.2599      0.00000
    326       6.4040      0.00000
```
The first 8 valence levels, from the gap outwards: 3.1446 2.9951 2.9257 2.9022 2.8248 2.7702 2.6693 2.5967

Pattern 3, reversed: 13 cycles, energy −1517.5662 eV, root mean square force 0.569 eV/Å.

```
 k-point     2 :      -0.4363    0.3182   -0.0636
  band No.  band energies     occupation
    315       2.7744      2.00000
    316       2.8721      2.00000
    317       2.9199      2.00000
    318       2.9811      2.00000
    319       3.0818      2.00000
    320       3.1633      2.00000
    321       5.7317      0.00000
    322       5.9336      0.00000
    323       6.0501      0.00000
    324       6.1597      0.00000
    325       6.2167      0.00000
    326       6.2972      0.00000
 k-point     3 :      -0.5000   -0.5000   -0.5000
  band No.  band energies     occupation
    315       2.7825      2.00000
    316       2.9103      2.00000
    317       2.9439      2.00000
    318       2.9840      2.00000
    319       3.0925      2.00000
    320       3.1792      2.00000
    321       5.5636      0.00000
    322       5.9989      0.00000
    323       6.1818      0.00000
    324       6.3144      0.00000
    325       6.3464      0.00000
    326       6.4004      0.00000
```
The first 8 valence levels, from the gap outwards: 3.1633 3.0818 2.9811 2.9199 2.8721 2.7744 2.7458 2.6501

| Pattern | Separation, forward (eV) | Reversed (eV) | Their mean (eV) | Less that at rest (meV) | Valence edge's shift (meV) | Conduction edge's shift (meV) |
| --- | --- | --- | --- | --- | --- | --- |
| 1 | 2.4595 | 2.2846 | 2.3720 | −260.9 | +141.8 | −119.1 |
| 2 | 2.4981 | 2.3027 | 2.4004 | −232.5 | +88.0 | −144.5 |
| 3 | 2.2978 | 2.4003 | 2.3491 | −283.8 | +103.1 | −180.8 |

The mean shift of the gap is −259.1 meV, with a standard error of 14.9 meV over the 3 patterns.

#### Main supercell at 600 K

Pattern 1, forward: 12 cycles, energy −1515.0117 eV, root mean square force 0.856 eV/Å.

```
 k-point     2 :      -0.4363    0.3182   -0.0636
  band No.  band energies     occupation
    315       2.8736      2.00000
    316       2.9103      2.00000
    317       2.9388      2.00000
    318       2.9932      2.00000
    319       3.0649      2.00000
    320       3.2611      2.00000
    321       5.6551      0.00000
    322       5.7369      0.00000
    323       5.9230      0.00000
    324       6.0558      0.00000
    325       6.1619      0.00000
    326       6.2070      0.00000
 k-point     3 :      -0.5000   -0.5000   -0.5000
  band No.  band energies     occupation
    315       2.8888      2.00000
    316       2.9132      2.00000
    317       2.9591      2.00000
    318       3.0099      2.00000
    319       3.0552      2.00000
    320       3.2589      2.00000
    321       5.5812      0.00000
    322       5.7685      0.00000
    323       5.9384      0.00000
    324       6.0940      0.00000
    325       6.1876      0.00000
    326       6.3070      0.00000
```
The first 8 valence levels, from the gap outwards: 3.2611 3.0649 2.9932 2.9388 2.9103 2.8736 2.7918 2.7242

Pattern 1, reversed: 12 cycles, energy −1515.5545 eV, root mean square force 0.673 eV/Å.

```
 k-point     2 :      -0.4363    0.3182   -0.0636
  band No.  band energies     occupation
    315       2.7557      2.00000
    316       2.8131      2.00000
    317       2.8933      2.00000
    318       2.9727      2.00000
    319       3.0647      2.00000
    320       3.2379      2.00000
    321       5.4769      0.00000
    322       5.5794      0.00000
    323       5.8721      0.00000
    324       6.0335      0.00000
    325       6.1083      0.00000
    326       6.1723      0.00000
 k-point     3 :      -0.5000   -0.5000   -0.5000
  band No.  band energies     occupation
    315       2.7838      2.00000
    316       2.8015      2.00000
    317       2.9211      2.00000
    318       3.0179      2.00000
    319       3.0679      2.00000
    320       3.2703      2.00000
    321       5.3760      0.00000
    322       5.6454      0.00000
    323       5.9903      0.00000
    324       6.1121      0.00000
    325       6.2296      0.00000
    326       6.2512      0.00000
```
The first 8 valence levels, from the gap outwards: 3.2379 3.0647 2.9727 2.8933 2.8131 2.7557 2.7091 2.6615

Pattern 2, forward: 12 cycles, energy −1514.9770 eV, root mean square force 0.753 eV/Å.

```
 k-point     2 :      -0.4363    0.3182   -0.0636
  band No.  band energies     occupation
    315       2.7245      2.00000
    316       2.8007      2.00000
    317       2.8253      2.00000
    318       2.8497      2.00000
    319       2.8928      2.00000
    320       3.0469      2.00000
    321       5.5916      0.00000
    322       5.7415      0.00000
    323       5.8445      0.00000
    324       6.0156      0.00000
    325       6.0768      0.00000
    326       6.2119      0.00000
 k-point     3 :      -0.5000   -0.5000   -0.5000
  band No.  band energies     occupation
    315       2.7507      2.00000
    316       2.8035      2.00000
    317       2.8420      2.00000
    318       2.8741      2.00000
    319       2.9160      2.00000
    320       3.0462      2.00000
    321       5.4401      0.00000
    322       5.8860      0.00000
    323       5.9892      0.00000
    324       6.0455      0.00000
    325       6.1593      0.00000
    326       6.2306      0.00000
```
The first 8 valence levels, from the gap outwards: 3.0469 2.8928 2.8497 2.8253 2.8007 2.7245 2.6444 2.6155

Pattern 2, reversed: 12 cycles, energy −1515.5295 eV, root mean square force 0.694 eV/Å.

```
 k-point     2 :      -0.4363    0.3182   -0.0636
  band No.  band energies     occupation
    315       2.9253      2.00000
    316       2.9616      2.00000
    317       3.0640      2.00000
    318       3.1370      2.00000
    319       3.2289      2.00000
    320       3.3327      2.00000
    321       5.5072      0.00000
    322       5.7803      0.00000
    323       5.9252      0.00000
    324       6.0360      0.00000
    325       6.1075      0.00000
    326       6.1319      0.00000
 k-point     3 :      -0.5000   -0.5000   -0.5000
  band No.  band energies     occupation
    315       2.9249      2.00000
    316       2.9717      2.00000
    317       3.0944      2.00000
    318       3.1385      2.00000
    319       3.2288      2.00000
    320       3.3339      2.00000
    321       5.4155      0.00000
    322       5.8777      0.00000
    323       5.9531      0.00000
    324       6.0662      0.00000
    325       6.1334      0.00000
    326       6.1871      0.00000
```
The first 8 valence levels, from the gap outwards: 3.3327 3.2289 3.1370 3.0640 2.9616 2.9253 2.8323 2.8037

Pattern 3, forward: 12 cycles, energy −1515.3892 eV, root mean square force 0.738 eV/Å.

```
 k-point     2 :      -0.4363    0.3182   -0.0636
  band No.  band energies     occupation
    315       2.7570      2.00000
    316       2.8218      2.00000
    317       2.9076      2.00000
    318       2.9451      2.00000
    319       3.0103      2.00000
    320       3.1962      2.00000
    321       5.4145      0.00000
    322       5.5053      0.00000
    323       5.9788      0.00000
    324       6.0046      0.00000
    325       6.1991      0.00000
    326       6.2353      0.00000
 k-point     3 :      -0.5000   -0.5000   -0.5000
  band No.  band energies     occupation
    315       2.7901      2.00000
    316       2.7947      2.00000
    317       2.9416      2.00000
    318       2.9538      2.00000
    319       3.0213      2.00000
    320       3.1904      2.00000
    321       5.2807      0.00000
    322       5.5904      0.00000
    323       5.9965      0.00000
    324       6.0689      0.00000
    325       6.1891      0.00000
    326       6.3133      0.00000
```
The first 8 valence levels, from the gap outwards: 3.1962 3.0103 2.9451 2.9076 2.8218 2.7570 2.6384 2.6178

Pattern 3, reversed: 12 cycles, energy −1515.0900 eV, root mean square force 0.759 eV/Å.

```
 k-point     2 :      -0.4363    0.3182   -0.0636
  band No.  band energies     occupation
    315       2.7911      2.00000
    316       2.8821      2.00000
    317       2.9521      2.00000
    318       2.9965      2.00000
    319       3.1296      2.00000
    320       3.2084      2.00000
    321       5.5940      0.00000
    322       5.8532      0.00000
    323       5.9846      0.00000
    324       6.1168      0.00000
    325       6.1729      0.00000
    326       6.2681      0.00000
 k-point     3 :      -0.5000   -0.5000   -0.5000
  band No.  band energies     occupation
    315       2.7935      2.00000
    316       2.9203      2.00000
    317       2.9727      2.00000
    318       3.0093      2.00000
    319       3.1368      2.00000
    320       3.2238      2.00000
    321       5.4610      0.00000
    322       5.8908      0.00000
    323       6.1241      0.00000
    324       6.2382      0.00000
    325       6.3172      0.00000
    326       6.3308      0.00000
```
The first 8 valence levels, from the gap outwards: 3.2084 3.1296 2.9965 2.9521 2.8821 2.7911 2.7465 2.7180

| Pattern | Separation, forward (eV) | Reversed (eV) | Their mean (eV) | Less that at rest (meV) | Valence edge's shift (meV) | Conduction edge's shift (meV) |
| --- | --- | --- | --- | --- | --- | --- |
| 1 | 2.3201 | 2.1381 | 2.2291 | −403.8 | +198.6 | −205.2 |
| 2 | 2.3932 | 2.0828 | 2.2380 | −394.9 | +138.9 | −256.0 |
| 3 | 2.0845 | 2.2526 | 2.1686 | −464.3 | +151.4 | −312.9 |

The mean shift of the gap is −421.0 meV, with a standard error of 21.8 meV over the 3 patterns.

### The small supercell, of 32 atoms

At rest its 320 electrons fill 160 bands. VASP's settings, its cycles and its levels round the gap were:

```
ENCUT = 500
EDIFF = 9.6e-06
NBANDS = 189
ISMEAR = 0
SIGMA = 0.02
METAGGA = R2SCAN
LUSE_VDW = True
BPARAM = 11.95
CPARAM = 0.0093
ISYM = -1
```

```
       N       E                     dE             d eps       ncg     rms          rms(c)
DAV:   1    -0.760467306969E+03   -0.76047E+03   -0.10930E+01  1688   0.204E+01    0.196E+01
DAV:   2    -0.760214299875E+03    0.25301E+00   -0.12321E+00  1848   0.957E+00    0.124E+01
DAV:   3    -0.760234181302E+03   -0.19881E-01   -0.56318E-01  2072   0.381E+00    0.162E+00
DAV:   4    -0.760218035733E+03    0.16146E-01   -0.10129E-01  2016   0.248E+00    0.136E+00
DAV:   5    -0.760219185935E+03   -0.11502E-02   -0.13519E-02  1864   0.619E-01    0.532E-01
DAV:   6    -0.760219112511E+03    0.73424E-04   -0.17978E-03  2184   0.276E-01    0.372E-01
DAV:   7    -0.760219095101E+03    0.17410E-04   -0.42132E-04  1952   0.111E-01    0.385E-02
DAV:   8    -0.760219107793E+03   -0.12692E-04   -0.48217E-05  1288   0.617E-02    0.551E-02
DAV:   9    -0.760219100987E+03    0.68057E-05   -0.12747E-05   864   0.310E-02    0.923E-03
DAV:  10    -0.760219102470E+03   -0.14831E-05   -0.69553E-06   832   0.237E-02    0.111E-02
DAV:  11    -0.760219101925E+03    0.54519E-06   -0.37040E-06   792   0.178E-02    0.253E-03
DAV:  12    -0.760219101676E+03    0.24906E-06   -0.23147E-06   792   0.141E-02
   1 F= -.76021910E+03 E0= -.76021910E+03  d E =0.000000E+00
```

```
 k-point     2 :       0.4363   -0.1909    0.2454
  band No.  band energies     occupation
    155       2.3901      2.00000
    156       2.4030      2.00000
    157       2.8112      2.00000
    158       2.8231      2.00000
    159       2.8442      2.00000
    160       3.0508      2.00000
    161       5.8756      0.00000
    162       6.0348      0.00000
    163       6.2237      0.00000
    164       6.3283      0.00000
    165       6.7910      0.00000
    166       7.0488      0.00000
 k-point     3 :      -0.5000   -0.5000    0.0000
  band No.  band energies     occupation
    155       2.3917      2.00000
    156       2.3917      2.00000
    157       2.8495      2.00000
    158       2.8997      2.00000
    159       2.9595      2.00000
    160       2.9595      2.00000
    161       5.6831      0.00000
    162       6.0735      0.00000
    163       6.3193      0.00000
    164       6.3196      0.00000
    165       7.0459      0.00000
    166       7.4574      0.00000
```

In the supercell's zone the valence edge lies at (0.436, −0.191, 0.245), and the conduction edge at (−0.5, −0.5, 0). The gap at rest is 5.6831 − 3.0508 = 2.6323 eV, the energy is −760.2191 eV, and the root mean square force 0.011 eV/Å.

Vibrations mix levels that are closer than a phonon's energy, which here reaches 77 meV. So each edge is followed as the mean of a group of levels, cut off at the widest spacing that starts within 77 meV of the edge and ends beyond 35 meV. That is one level for the valence edge, at 3.0508 eV, and one level for the conduction edge, at 5.6831 eV. Their separation at rest is 2.6323 eV, and its change is taken as the gap's shift.

#### Small supercell at 300 K

Pattern 1, forward: 12 cycles, energy −758.8901 eV, root mean square force 0.503 eV/Å.

```
 k-point     2 :       0.4363   -0.1909    0.2454
  band No.  band energies     occupation
    155       2.4171      2.00000
    156       2.5208      2.00000
    157       2.7404      2.00000
    158       2.7856      2.00000
    159       2.8802      2.00000
    160       3.1974      2.00000
    161       5.7188      0.00000
    162       5.9426      0.00000
    163       6.1868      0.00000
    164       6.3585      0.00000
    165       6.7914      0.00000
    166       6.9380      0.00000
 k-point     3 :      -0.5000   -0.5000    0.0000
  band No.  band energies     occupation
    155       2.4321      2.00000
    156       2.5493      2.00000
    157       2.7930      2.00000
    158       2.8498      2.00000
    159       2.8629      2.00000
    160       3.2297      2.00000
    161       5.5624      0.00000
    162       5.9841      0.00000
    163       6.1246      0.00000
    164       6.5011      0.00000
    165       7.0668      0.00000
    166       7.1563      0.00000
```

Pattern 1, reversed: 12 cycles, energy −758.7790 eV, root mean square force 0.628 eV/Å.

```
 k-point     2 :       0.4363   -0.1909    0.2454
  band No.  band energies     occupation
    155       2.5002      2.00000
    156       2.5463      2.00000
    157       2.6676      2.00000
    158       2.9034      2.00000
    159       2.9387      2.00000
    160       3.1233      2.00000
    161       5.7068      0.00000
    162       5.8928      0.00000
    163       6.1372      0.00000
    164       6.3128      0.00000
    165       6.6072      0.00000
    166       6.8987      0.00000
 k-point     3 :      -0.5000   -0.5000    0.0000
  band No.  band energies     occupation
    155       2.4974      2.00000
    156       2.5757      2.00000
    157       2.7079      2.00000
    158       2.9159      2.00000
    159       3.0226      2.00000
    160       3.0959      2.00000
    161       5.5557      0.00000
    162       5.9811      0.00000
    163       6.1132      0.00000
    164       6.4410      0.00000
    165       6.8215      0.00000
    166       7.1280      0.00000
```

Pattern 2, forward: 12 cycles, energy −758.8559 eV, root mean square force 0.541 eV/Å.

```
 k-point     2 :       0.4363   -0.1909    0.2454
  band No.  band energies     occupation
    155       2.4046      2.00000
    156       2.4494      2.00000
    157       2.6835      2.00000
    158       3.0574      2.00000
    159       3.0918      2.00000
    160       3.2543      2.00000
    161       5.6527      0.00000
    162       5.7983      0.00000
    163       6.0793      0.00000
    164       6.3487      0.00000
    165       6.7219      0.00000
    166       6.9762      0.00000
 k-point     3 :      -0.5000   -0.5000    0.0000
  band No.  band energies     occupation
    155       2.4051      2.00000
    156       2.4356      2.00000
    157       2.7114      2.00000
    158       3.1073      2.00000
    159       3.1532      2.00000
    160       3.2330      2.00000
    161       5.5374      0.00000
    162       5.7717      0.00000
    163       6.1487      0.00000
    164       6.3672      0.00000
    165       6.8544      0.00000
    166       7.1639      0.00000
```

Pattern 2, reversed: 12 cycles, energy −758.8299 eV, root mean square force 0.595 eV/Å.

```
 k-point     2 :       0.4363   -0.1909    0.2454
  band No.  band energies     occupation
    155       2.4035      2.00000
    156       2.4971      2.00000
    157       2.6110      2.00000
    158       2.7041      2.00000
    159       2.8039      2.00000
    160       3.1216      2.00000
    161       5.6788      0.00000
    162       5.8706      0.00000
    163       6.1222      0.00000
    164       6.3781      0.00000
    165       6.5360      0.00000
    166       6.8665      0.00000
 k-point     3 :      -0.5000   -0.5000    0.0000
  band No.  band energies     occupation
    155       2.4555      2.00000
    156       2.5102      2.00000
    157       2.6842      2.00000
    158       2.7329      2.00000
    159       2.7885      2.00000
    160       3.1429      2.00000
    161       5.5447      0.00000
    162       5.8977      0.00000
    163       6.2160      0.00000
    164       6.3853      0.00000
    165       6.8558      0.00000
    166       7.0065      0.00000
```

| Pattern | Separation, forward (eV) | Reversed (eV) | Their mean (eV) | Less that at rest (meV) | Valence edge's shift (meV) | Conduction edge's shift (meV) |
| --- | --- | --- | --- | --- | --- | --- |
| 1 | 2.3650 | 2.4324 | 2.3987 | −233.6 | +109.6 | −124.0 |
| 2 | 2.2831 | 2.4231 | 2.3531 | −279.2 | +137.1 | −142.0 |

The mean shift of the gap is −256.4 meV, with a standard error of 22.8 meV over the 2 patterns.

### Wider groups of levels

Displacements also make the edge's levels repel those a little further out. That narrows the gap in the real crystal too, but a supercell holds only a few of those levels, and one that happens to lie close can push far too hard. In a flat band the outermost level is also just that of the site which the displacements favour most. The mean of a wider group, cut off at the widest spacing between 0.15 and 0.35 eV from the edge, has none of these effects among its own levels, real or not, though it keeps those with deeper ones, and may take in other bands that move differently. Its difference from the edge's own shift is counted as an error. In the main supercell the wide groups have 8 and 1 of the valence and conduction levels, whose means lie 2.8088 eV apart at rest. In the small supercell the wide groups have 4 and 1 of the valence and conduction levels, whose means lie 2.8008 eV apart at rest.

| Supercell | T (K) | Pattern | Separation, forward (eV) | Reversed (eV) | Their mean less that at rest (meV) |
| --- | --- | --- | --- | --- | --- |
| Main | 0 | 1 | 2.7854 | 2.6486 | −91.8 |
| Main | 0 | 2 | 2.7692 | 2.6667 | −90.9 |
| Main | 0 | 3 | 2.6851 | 2.7137 | −109.4 |
| Main | 300 | 1 | 2.7398 | 2.6044 | −136.7 |
| Main | 300 | 2 | 2.7308 | 2.5549 | −166.0 |
| Main | 300 | 3 | 2.5888 | 2.6650 | −181.9 |
| Main | 600 | 1 | 2.6365 | 2.4875 | −246.8 |
| Main | 600 | 2 | 2.6401 | 2.3798 | −298.9 |
| Main | 600 | 3 | 2.4189 | 2.5330 | −332.9 |
| Small | 300 | 1 | 2.6615 | 2.6475 | −146.3 |
| Small | 300 | 2 | 2.5156 | 2.7345 | −175.7 |

### The amplitudes against DFT's forces

The displaced supercells also test the amplitudes. DFT's forces F do the work W = −F·u against the displacements u, which for harmonic motion is twice the energy E above rest. So 2E − W/2 is the quadratic part of DFT's energy, which should equal the potential's harmonic energy, and W/2 − E is the quartic part.

| T (K) | Pattern | Potential's harmonic energy (eV) | E, mean of the pair (eV) | W, mean of the pair (eV) | Quadratic part (eV) | Quartic part (eV) |
| --- | --- | --- | --- | --- | --- | --- |
| 0 | 1 | 1.324 | 1.323 | 2.672 | 1.311 | 0.013 |
| 0 | 2 | 1.324 | 1.333 | 2.689 | 1.321 | 0.012 |
| 0 | 3 | 1.324 | 1.335 | 2.693 | 1.323 | 0.012 |
| 300 | 1 | 2.781 | 2.790 | 5.677 | 2.741 | 0.049 |
| 300 | 2 | 2.781 | 2.814 | 5.708 | 2.774 | 0.040 |
| 300 | 3 | 2.781 | 2.819 | 5.726 | 2.775 | 0.044 |
| 600 | 1 | 5.064 | 5.159 | 10.657 | 4.990 | 0.170 |
| 600 | 2 | 5.064 | 5.189 | 10.643 | 5.057 | 0.132 |
| 600 | 3 | 5.064 | 5.203 | 10.678 | 5.067 | 0.136 |

The mean work over twice the potential's mean harmonic energy is r = 1.014 at 0 K, r = 1.026 at 300 K and r = 1.052 at 600 K. A ratio above 1, from either part, means that DFT's own amplitudes would be smaller. Their squares, and with them the shift, go as 1/√r at 0 K and nearer to 1/r when warm.

### Polar waves longer than the supercell

A periodic supercell holds no wave longer than itself, and so misses the long-range field of those longitudinal optical phonons, which binds a free electron and a free hole. That part is added by Fröhlich's model, to lowest order, over a sphere of wave vectors with the volume of the supercell's zone. Its radius is q = (6π²/1232)^(1/3) = 0.3636 Å⁻¹. A phonon of energy ħω and strength s moves an edge of mass m into the gap by s (e²k/π) [(n + 1) arctan(q/k) + (n/2) ln|(q − k)/(q + k)|], where k = √(2mω/ħ), n is its Bose occupation and e² = 14.400 eV Å. The second term, for absorption, works against the first, so this part need not grow on warming. Its singularity at q = k is rounded off over a tenth of k.

The phonons and strengths are the poles of the inverse of the direction-averaged permittivity, from this structure's Born charges, modes at Γ and electronic permittivity, ε∞ = 4.464. Those three are taken from the calculation of the permittivity and Born charges, by perturbation theory and finite displacements. The strengths add up to 0.1359, which is 1/ε∞ less the inverse of the static permittivity. The bands' curvatures are second differences of VASP's r²SCAN levels in the relaxed structure, at each edge and 0.05 Å⁻¹ to either side of it:

| Inverse mass (1/mₑ) | Along x | Along y | Along z |
| --- | --- | --- | --- |
| Holes | 0.231 | 0.388 | 0.294 |
| Electrons | 0.399 | 1.018 | 1.186 |

The masses are the inverses of these. The formula is averaged over 400 directions d, along each of which the inverse mass is the sum of d²/m over x, y and z.

| Phonon (meV) | Strength s | Hole at 0 K (meV) | Electron at 0 K (meV) | Hole at 300 K (meV) | Electron at 300 K (meV) | Hole at 600 K (meV) | Electron at 600 K (meV) |
| --- | --- | --- | --- | --- | --- | --- | --- |
| 5.52 | 0.0010 | 0.4 | 0.3 | 2.0 | 1.3 | 3.7 | 2.5 |
| 6.64 | 0.0006 | 0.3 | 0.2 | 1.1 | 0.7 | 2.0 | 1.4 |
| 8.19 | 0.0010 | 0.5 | 0.3 | 1.7 | 1.2 | 3.0 | 2.1 |
| 10.93 | 0.0012 | 0.7 | 0.5 | 1.8 | 1.3 | 3.1 | 2.2 |
| 15.34 | 0.0009 | 0.6 | 0.4 | 1.2 | 0.8 | 1.9 | 1.4 |
| 19.31 | 0.0027 | 2.0 | 1.3 | 3.2 | 2.3 | 5.1 | 3.8 |
| 21.65 | 0.0005 | 0.4 | 0.3 | 0.6 | 0.4 | 0.9 | 0.7 |
| 27.65 | 0.0001 | 0.1 | 0.1 | 0.1 | 0.1 | 0.2 | 0.2 |
| 31.13 | 0.0019 | 1.7 | 1.1 | 2.1 | 1.5 | 2.8 | 2.2 |
| 32.84 | 0.0002 | 0.2 | 0.1 | 0.2 | 0.1 | 0.2 | 0.2 |
| 34.49 | 0.0005 | 0.4 | 0.3 | 0.5 | 0.4 | 0.7 | 0.5 |
| 38.47 | 0.0256 | 23.8 | 16.6 | 27.2 | 20.2 | 34.4 | 27.7 |
| 43.15 | 0.0183 | 17.6 | 12.4 | 19.4 | 14.4 | 23.6 | 19.2 |
| 48.77 | 0.0375 | 37.3 | 26.5 | 39.9 | 29.8 | 46.5 | 38.3 |
| 66.32 | 0.0163 | 17.8 | 12.9 | 18.0 | 13.6 | 19.1 | 16.0 |
| 70.99 | 0.0084 | 9.3 | 6.8 | 9.3 | 7.1 | 9.7 | 8.2 |
| 77.11 | 0.0191 | 21.6 | 15.9 | 21.7 | 16.4 | 22.0 | 18.6 |
| Sum | 0.1359 | 134.6 | 95.9 | 150.0 | 111.6 | 178.9 | 145.3 |

Both edges move into the gap, so its shift is minus their sum. A band isn't parabolic over the whole sphere, so the sum is repeated with every mass halved and doubled, and the larger change is its error bar.

| T (K) | Shift of the gap (meV) | With the masses halved | Doubled | Error bar |
| --- | --- | --- | --- | --- |
| 0 | −230.5 | −180.8 | −282.8 | 52.3 |
| 300 | −261.6 | −210.7 | −302.2 | 50.9 |
| 600 | −324.2 | −274.7 | −328.8 | 49.5 |

Fröhlich's coupling constant, the sum of s e²k/2ħω averaged over directions, is 4.32 for holes and 2.61 for electrons with these masses. The carriers' calculation uses its own bands' thermally averaged masses and one effective phonon, so its constants differ.

### Thermal expansion

The supercells keep the static lattice. In the calculation of compression and biaxial strain, VASP's relaxations under pressure changed this polymorph's gap by dE/d ln V = −1.30 eV. The calculation of thermal expansion and heat capacity works to first order in the phonons' Grüneisen tensors, in the structure search's learned potential, which isn't PET-MAD. It gave the volume's expansion coefficient, in 10⁻⁶/K, as 23.7 at 100 K, 31.4 at 200 K, 33.8 at 300 K, 34.8 at 400 K and 35.5 at 600 K. That is joined by straight lines from zero at 0 K and integrated. This leaves out the expansion by zero-point motion, and takes the cell to swell in the shape in which it shrinks under pressure.

| T (K) | ΔV/V | Shift of the gap (meV) |
| --- | --- | --- |
| 300 | 0.00720 | −1.30 eV × 0.00720 = −9.4 |
| 600 | 0.01766 | −1.30 eV × 0.01766 = −23.0 |

### Error bars and the sum

The sampling error is the standard error over the patterns. The error from the choice of levels is the difference from the wide groups' mean shifts, of −97.4 meV at 0 K, −161.5 meV at 300 K and −292.9 meV at 600 K. The error from the size is the difference between the two supercells' wide groups at 300 K, |−161.5 − (−161.0)| = 0.5 meV, or that difference's standard error of 19.8 meV if it is more. It includes the smaller supercell's sampling noise and its coarser sum over the electrons' wave vectors, and tests no direction in which the two are equally long. At another temperature it is multiplied by the ratio of the wide groups' shifts, capped at 2. The error from the amplitudes is the shift times |1/√r − 1| at 0 K, and times |1/r − 1| above.

| T (K) | Sampling (meV) | Choice of levels (meV) | Supercell's size, by the wider groups (meV) | Amplitudes (meV) | In quadrature (meV) | DFT's restoring work over the harmonic one |
| --- | --- | --- | --- | --- | --- | --- |
| 0 | 16.2 | 73.7 | 11.9 | 1.2 | 76.4 | 1.01 |
| 300 | 14.9 | 97.5 | 19.8 | 6.4 | 100.8 | 1.03 |
| 600 | 21.8 | 128.2 | 35.8 | 21.0 | 136.5 | 1.05 |

The parts add up as follows, and their bars in quadrature.

| T (K) | In the supercell (meV) | By longer polar waves (meV) | By expansion (meV) | In all (meV) |
| --- | --- | --- | --- | --- |
| 0 | −171 ± 76 | −230 ± 52 | 0 | −401 ± 93 |
| 300 | −259 ± 101 | −262 ± 51 | −9 | −530 ± 113 |
| 600 | −421 ± 136 | −324 ± 50 | −23 | −768 ± 145 |

Between 300 and 600 K the slope is (−768 − (−530))/300 = −0.793 meV/K. The patterns' own slopes in the supercell are −0.476, −0.541 and −0.602 meV/K, with a standard error of 0.036. The errors from the levels, the size and the amplitudes change between those temperatures by 0.102, 0.054 and 0.048 meV/K, and all four in quadrature give ±0.130 meV/K.

If one phonon of energy E did it all, the supercell's shift would be A coth(E/2kT). A least-squares fit to the three temperatures gives A = −175.3 meV and E = 45.3 meV, and misses by at most 10.3 meV. Fitted one at a time, the patterns give 54.2, 38.5 and 43.8 meV, a standard error of 4.6. Fitted in the same way, the wider groups of levels give 35.7. The supercell's mean phonon has 28.0 meV.

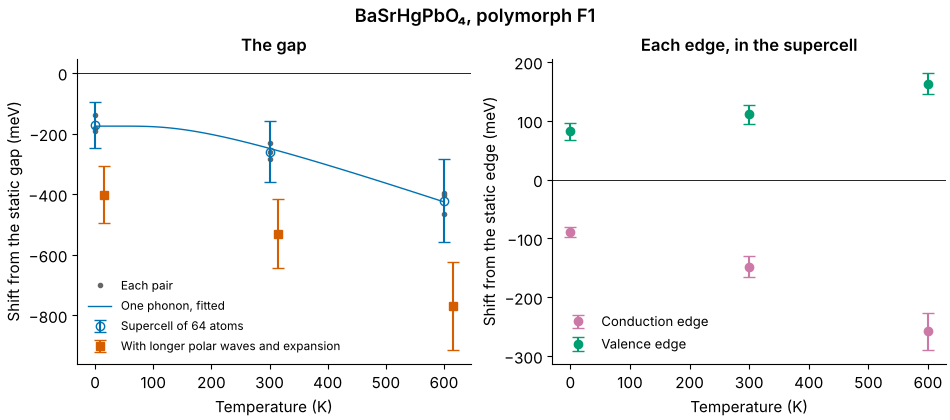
The gap's shift from its value with the atoms at rest, with its error bars (left), and each edge's shift in the main supercell, with its standard error (right). Points of one temperature are set a little apart.

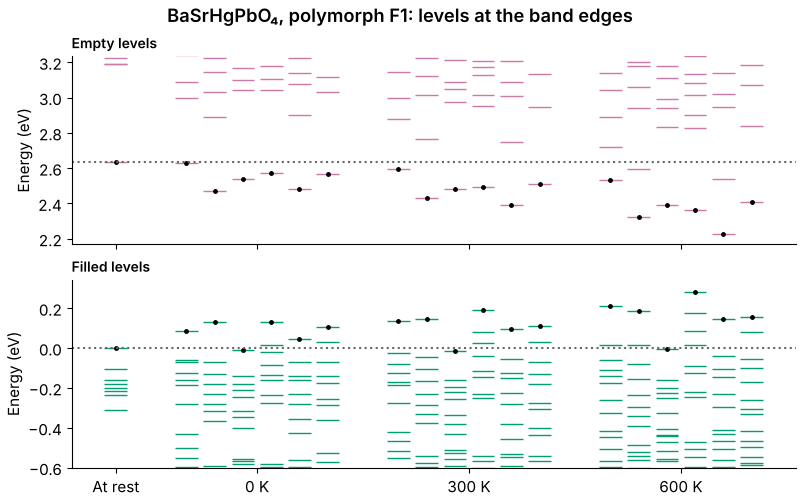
The levels at each band edge's wave vector in the main supercell, at rest and in each displaced arrangement that is used, measured from the highest filled level at rest. Black dots are the means that stand for the edges, and the dotted lines are those at rest.

### Limits

No bar covers the functional's error in the coupling, or the error of the expansion's part. Self-trapping and spin–orbit coupling are left out. Each edge is followed at one wave vector, and another may pass it.

Fröhlich's coupling constant is 4.3 for holes, from the masses at the very edges and summed over all polar phonons (thermally averaged masses and one effective phonon, as used for mobility, give other values). The longer polar waves are taken only to lowest order, which no bar covers.

The longer polar waves' part is for a free electron and a free hole, and would be smaller for a bound pair. Its bar is from halving and doubling the masses.

The expansion by zero-point motion is left out.

### Wall time and hardware

Phonons by finite displacements in PET-MAD, supercells of 64 and 32 atoms: 27 s of wall time on 16 virtual x86-64 CPUs (AMD EPYC), loading included
VASP, r²SCAN+rVV10, self-consistent supercell of 64 atoms: 9 min of wall time in one run, on 60 virtual x86-64 CPUs of shared hosts
VASP, r²SCAN+rVV10, self-consistent supercell of 64 atoms: a median of 18 min of wall time each (10 to 31 over 18 runs, to the nearest minute), on 16 virtual x86-64 CPUs of shared hosts
VASP, r²SCAN+rVV10, self-consistent supercell of 32 atoms: a median of 4 min of wall time each (4 to 6 over 5 runs, to the nearest minute), on 16 virtual x86-64 CPUs of shared hosts

## Molecular dynamics of BaSrHgPbO4, polymorph F1

Classical molecular dynamics in a learned interatomic potential, by velocity Verlet with stochastic rescaling of the velocities and of the cell, which sample the constant-temperature, constant-pressure ensemble. It asks whether the structure survives heat, where it melts, and how its atoms move. The nuclei are classical, which overstates the heat capacity and the expansion of light or stiffly bound atoms near room temperature, and understates their motion. The potential has no explicit electrons. The runs last tens of picoseconds in small boxes, so surviving them shows that nothing happens quickly, and says nothing of slow decomposition.

Polymorph F1 has several orderings. Only F1-1 was run, and it stands for orderings that have 99% of the weight at 300 K. No run is long enough for the orderings to come to equilibrium, so each keeps the one that it began with unless atoms are seen to move.

### The box

Relaxed again in the learned potential, the cell has 8 atoms, with a = 3.792, b = 6.272 and c = 7.185 Å, α = 110.7°, β = 105.3° and γ = 90.0°. Its volume is 19.173 Å³ per atom, 0.4% less than in r²SCAN+rVV10. This is the smallest cell with its shortest edges, and all directions below refer to it.

| Atom | Element | x | y | z |
| --- | --- | --- | --- | --- |
| 1 | O | 0.5535 | 0.3748 | 0.1071 |
| 2 | O | 0.7066 | 0.0463 | 0.4132 |
| 3 | O | 0.9535 | 0.9301 | 0.9070 |
| 4 | O | 0.2877 | 0.5871 | 0.5754 |
| 5 | Sr | 0.1269 | 0.2232 | 0.2539 |
| 6 | Ba | 0.3630 | 0.0577 | 0.7260 |
| 7 | Hg | 0.6278 | 0.7096 | 0.2556 |
| 8 | Pb | 0.8804 | 0.5712 | 0.7608 |

It was repeated 4×3×3 times, which gives 288 atoms and a box 14.6 Å wide at its narrowest. The time step was 2 fs, set by the lightest atom.

### Heating until it flows

Three independent runs began at 100 K and were heated at 20 K/ps at zero pressure, with the cell free to change size and shape. The first run's table has every element. Each row is a mean over 2 ps. An element's order is the projection of its 20 strongest Bragg amplitudes on those of the crystal at rest, Re Σ F(hkl) F₀(hkl)* / Σ |F₀(hkl)|². Vibration lowers it gently, and melting takes it to 0. Its move is the mean squared shift, in Å², of its atoms' mean positions since two rows before. The order counts as lost from where its mean over the atoms stays under 0.25, which sliding layers or turning groups can bring about too. The box flows from where every element's move stays over 1.5 Å².

| T (K) | Enthalpy (meV/atom) | V (Å³/atom) | O order | Sr order | Ba order | Hg order | Pb order | Mean order | O move | Sr move | Ba move | Hg move | Pb move |
| --- | --- | --- | --- | --- | --- | --- | --- | --- | --- | --- | --- | --- | --- |
| 120 | 0.0 | 19.237 | 0.99 | 0.99 | 0.99 | 0.99 | 0.99 | 0.99 | 0.00 | 0.00 | 0.00 | 0.00 | 0.00 |
| 160 | 10.5 | 19.256 | 0.98 | 0.99 | 0.99 | 0.99 | 0.99 | 0.99 | 0.00 | 0.00 | 0.00 | 0.00 | 0.00 |
| 200 | 21.3 | 19.271 | 0.98 | 0.99 | 0.99 | 0.99 | 0.99 | 0.98 | 0.00 | 0.00 | 0.00 | 0.00 | 0.00 |
| 240 | 32.2 | 19.327 | 0.97 | 0.99 | 0.99 | 0.99 | 0.99 | 0.98 | 0.00 | 0.00 | 0.00 | 0.00 | 0.00 |
| 280 | 40.7 | 19.371 | 0.97 | 0.99 | 0.99 | 0.98 | 0.98 | 0.98 | 0.00 | 0.00 | 0.00 | 0.00 | 0.00 |
| 320 | 51.5 | 19.440 | 0.96 | 0.99 | 0.98 | 0.98 | 0.98 | 0.97 | 0.00 | 0.00 | 0.00 | 0.00 | 0.00 |
| 360 | 61.9 | 19.440 | 0.95 | 0.98 | 0.98 | 0.98 | 0.98 | 0.97 | 0.00 | 0.00 | 0.00 | 0.00 | 0.00 |
| 400 | 74.7 | 19.515 | 0.95 | 0.98 | 0.98 | 0.97 | 0.98 | 0.96 | 0.00 | 0.00 | 0.00 | 0.00 | 0.00 |
| 440 | 84.5 | 19.473 | 0.94 | 0.98 | 0.98 | 0.97 | 0.97 | 0.96 | 0.00 | 0.00 | 0.00 | 0.00 | 0.00 |
| 480 | 97.1 | 19.436 | 0.94 | 0.98 | 0.97 | 0.97 | 0.97 | 0.96 | 0.00 | 0.00 | 0.00 | 0.00 | 0.00 |
| 520 | 105.2 | 19.564 | 0.94 | 0.98 | 0.97 | 0.97 | 0.97 | 0.95 | 0.00 | 0.00 | 0.00 | 0.00 | 0.00 |
| 560 | 115.8 | 19.481 | 0.93 | 0.97 | 0.97 | 0.96 | 0.97 | 0.95 | 0.00 | 0.00 | 0.00 | 0.00 | 0.00 |
| 600 | 127.6 | 19.627 | 0.92 | 0.97 | 0.96 | 0.96 | 0.96 | 0.94 | 0.00 | 0.00 | 0.00 | 0.00 | 0.00 |
| 640 | 139.5 | 19.603 | 0.91 | 0.97 | 0.96 | 0.96 | 0.96 | 0.94 | 0.00 | 0.00 | 0.00 | 0.00 | 0.00 |
| 680 | 149.1 | 19.603 | 0.91 | 0.97 | 0.96 | 0.96 | 0.96 | 0.94 | 0.00 | 0.00 | 0.00 | 0.00 | 0.00 |
| 720 | 165.7 | 19.684 | 0.90 | 0.96 | 0.96 | 0.95 | 0.95 | 0.93 | 0.00 | 0.00 | 0.00 | 0.00 | 0.00 |
| 760 | 167.3 | 19.679 | 0.91 | 0.96 | 0.96 | 0.95 | 0.95 | 0.93 | 0.00 | 0.00 | 0.00 | 0.00 | 0.00 |
| 800 | 181.0 | 19.930 | 0.89 | 0.96 | 0.96 | 0.94 | 0.95 | 0.92 | 0.00 | 0.00 | 0.00 | 0.00 | 0.00 |
| 840 | 193.5 | 19.961 | 0.89 | 0.96 | 0.96 | 0.94 | 0.95 | 0.92 | 0.00 | 0.00 | 0.00 | 0.00 | 0.00 |
| 880 | 196.5 | 19.982 | 0.88 | 0.96 | 0.95 | 0.94 | 0.95 | 0.91 | 0.00 | 0.00 | 0.00 | 0.00 | 0.00 |
| 920 | 212.3 | 19.988 | 0.87 | 0.95 | 0.95 | 0.94 | 0.95 | 0.91 | 0.00 | 0.00 | 0.00 | 0.00 | 0.00 |
| 960 | 237.7 | 19.958 | 0.85 | 0.94 | 0.94 | 0.93 | 0.93 | 0.89 | 0.00 | 0.00 | 0.00 | 0.00 | 0.00 |
| 1000 | 243.2 | 20.058 | 0.85 | 0.94 | 0.94 | 0.92 | 0.92 | 0.89 | 0.01 | 0.00 | 0.00 | 0.00 | 0.00 |
| 1040 | 248.2 | 19.995 | 0.86 | 0.95 | 0.94 | 0.93 | 0.93 | 0.90 | 0.00 | 0.00 | 0.00 | 0.00 | 0.00 |
| 1080 | 265.7 | 20.082 | 0.84 | 0.94 | 0.94 | 0.92 | 0.92 | 0.89 | 0.01 | 0.00 | 0.00 | 0.01 | 0.01 |
| 1120 | 276.2 | 20.071 | 0.84 | 0.94 | 0.93 | 0.91 | 0.93 | 0.89 | 0.00 | 0.00 | 0.00 | 0.00 | 0.01 |
| 1160 | 277.8 | 20.054 | 0.84 | 0.94 | 0.93 | 0.92 | 0.92 | 0.88 | 0.00 | 0.00 | 0.00 | 0.00 | 0.00 |
| 1200 | 298.1 | 20.187 | 0.83 | 0.94 | 0.92 | 0.92 | 0.91 | 0.88 | 0.01 | 0.00 | 0.00 | 0.00 | 0.01 |
| 1240 | 303.8 | 20.305 | 0.82 | 0.93 | 0.92 | 0.91 | 0.92 | 0.87 | 0.01 | 0.00 | 0.01 | 0.00 | 0.01 |
| 1280 | 316.4 | 20.176 | 0.82 | 0.93 | 0.92 | 0.91 | 0.91 | 0.87 | 0.01 | 0.00 | 0.01 | 0.01 | 0.01 |
| 1320 | 331.5 | 20.338 | 0.81 | 0.93 | 0.92 | 0.91 | 0.91 | 0.87 | 0.01 | 0.00 | 0.01 | 0.00 | 0.01 |
| 1360 | 345.1 | 20.455 | 0.79 | 0.93 | 0.91 | 0.91 | 0.90 | 0.85 | 0.01 | 0.00 | 0.01 | 0.01 | 0.01 |
| 1400 | 363.6 | 20.631 | 0.78 | 0.91 | 0.91 | 0.89 | 0.89 | 0.84 | 0.01 | 0.00 | 0.01 | 0.01 | 0.01 |
| 1440 | 374.7 | 20.755 | 0.77 | 0.91 | 0.90 | 0.88 | 0.88 | 0.83 | 0.01 | 0.01 | 0.01 | 0.01 | 0.01 |
| 1480 | 389.5 | 20.887 | 0.75 | 0.90 | 0.89 | 0.88 | 0.87 | 0.82 | 0.02 | 0.01 | 0.01 | 0.01 | 0.02 |
| 1520 | 388.7 | 20.275 | 0.76 | 0.91 | 0.88 | 0.88 | 0.88 | 0.82 | 0.02 | 0.01 | 0.01 | 0.01 | 0.02 |
| 1560 | 405.1 | 20.243 | 0.76 | 0.91 | 0.90 | 0.87 | 0.89 | 0.83 | 0.02 | 0.01 | 0.01 | 0.01 | 0.01 |
| 1600 | 406.6 | 20.554 | 0.76 | 0.92 | 0.91 | 0.88 | 0.88 | 0.83 | 0.02 | 0.01 | 0.01 | 0.01 | 0.02 |
| 1640 | 418.7 | 20.263 | 0.74 | 0.90 | 0.90 | 0.88 | 0.89 | 0.82 | 0.02 | 0.01 | 0.01 | 0.01 | 0.01 |
| 1680 | 437.1 | 20.584 | 0.74 | 0.89 | 0.89 | 0.86 | 0.89 | 0.81 | 0.02 | 0.01 | 0.01 | 0.01 | 0.02 |
| 1720 | 454.9 | 20.615 | 0.73 | 0.90 | 0.89 | 0.87 | 0.88 | 0.80 | 0.02 | 0.01 | 0.01 | 0.01 | 0.01 |
| 1760 | 475.9 | 20.962 | 0.69 | 0.88 | 0.87 | 0.85 | 0.85 | 0.78 | 0.03 | 0.01 | 0.02 | 0.02 | 0.03 |
| 1800 | 492.3 | 21.009 | 0.70 | 0.88 | 0.87 | 0.84 | 0.85 | 0.78 | 0.03 | 0.01 | 0.02 | 0.01 | 0.02 |
| 1840 | 517.9 | 21.128 | 0.64 | 0.86 | 0.84 | 0.82 | 0.83 | 0.74 | 0.04 | 0.01 | 0.03 | 0.02 | 0.04 |
| 1880 | 514.5 | 20.955 | 0.68 | 0.87 | 0.85 | 0.85 | 0.84 | 0.77 | 0.03 | 0.02 | 0.01 | 0.02 | 0.03 |
| 1920 | 547.1 | 21.408 | 0.64 | 0.86 | 0.85 | 0.83 | 0.83 | 0.74 | 0.05 | 0.02 | 0.02 | 0.03 | 0.05 |
| 1960 | 547.1 | 21.374 | 0.64 | 0.85 | 0.85 | 0.83 | 0.81 | 0.74 | 0.06 | 0.02 | 0.02 | 0.04 | 0.03 |
| 2000 | 563.6 | 21.391 | 0.60 | 0.85 | 0.83 | 0.80 | 0.82 | 0.71 | 0.58 | 0.03 | 0.03 | 0.03 | 0.05 |
| 2040 | 587.2 | 21.699 | 0.59 | 0.83 | 0.83 | 0.80 | 0.82 | 0.71 | 0.53 | 0.04 | 0.04 | 0.05 | 0.05 |
| 2080 | 583.9 | 21.317 | 0.58 | 0.85 | 0.83 | 0.81 | 0.80 | 0.70 | 0.44 | 0.06 | 0.05 | 0.06 | 0.08 |
| 2120 | 601.0 | 21.782 | 0.52 | 0.82 | 0.81 | 0.78 | 0.79 | 0.66 | 1.26 | 0.05 | 0.06 | 0.08 | 0.07 |
| 2160 | 660.2 | 22.683 | 0.42 | 0.77 | 0.73 | 0.74 | 0.70 | 0.58 | 1.35 | 0.12 | 0.13 | 0.17 | 0.17 |
| 2200 | 737.8 | 23.060 | 0.26 | 0.61 | 0.63 | 0.58 | 0.64 | 0.44 | 3.63 | 0.48 | 0.32 | 0.59 | 0.29 |
| 2240 | 779.8 | 23.827 | 0.14 | 0.46 | 0.43 | 0.43 | 0.40 | 0.28 | 5.86 | 0.98 | 1.29 | 3.01 | 1.72 |
| 2280 | 820.3 | 23.652 | 0.01 | 0.11 | 0.09 | 0.07 | 0.11 | 0.05 | 10.08 | 5.16 | 4.28 | 6.63 | 5.04 |
| 2320 | 847.7 | 23.472 | -0.01 | 0.02 | 0.01 | 0.03 | 0.02 | 0.00 | 15.55 | 9.45 | 8.92 | 11.16 | 9.61 |
| 2360 | 887.1 | 24.139 | 0.00 | -0.01 | 0.00 | 0.03 | -0.01 | 0.00 | 18.61 | 8.27 | 8.77 | 14.42 | 10.26 |
| 2400 | 904.0 | 25.120 | 0.00 | 0.01 | 0.06 | 0.02 | -0.03 | 0.01 | 19.27 | 12.49 | 11.47 | 15.39 | 12.04 |
| 2440 | 924.6 | 25.165 | -0.01 | -0.01 | 0.03 | 0.01 | 0.01 | 0.00 | 19.92 | 11.84 | 10.90 | 16.92 | 12.79 |

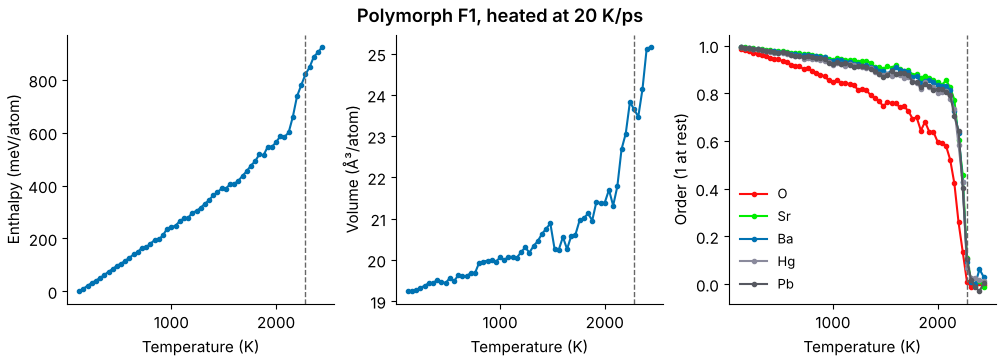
The enthalpy (from the first point), volume and each element's order as polymorph F1 is heated at 20 K/ps in the learned potential. The dashed line, at 2280 K, is where the order's mean over the atoms falls under 0.25 for good.

Heated at 20 K/ps, the crystal lost its order at about 2280 K and flowed from there. A perfect crystal with no surface superheats at this rate, so it would melt below where it flowed.

Another run, with the order's mean over the atoms, and the least move among the elements:

| T (K) | Enthalpy (meV/atom) | V (Å³/atom) | Mean order | Move |
| --- | --- | --- | --- | --- |
| 120 | 0.0 | 19.224 | 0.99 | 0.00 |
| 160 | 11.7 | 19.255 | 0.99 | 0.00 |
| 200 | 21.1 | 19.269 | 0.98 | 0.00 |
| 240 | 31.4 | 19.321 | 0.98 | 0.00 |
| 280 | 40.9 | 19.325 | 0.98 | 0.00 |
| 320 | 51.1 | 19.355 | 0.97 | 0.00 |
| 360 | 61.8 | 19.530 | 0.97 | 0.00 |
| 400 | 70.8 | 19.518 | 0.96 | 0.00 |
| 440 | 84.8 | 19.576 | 0.96 | 0.00 |
| 480 | 95.9 | 19.566 | 0.96 | 0.00 |
| 520 | 102.8 | 19.559 | 0.95 | 0.00 |
| 560 | 112.7 | 19.510 | 0.95 | 0.00 |
| 600 | 124.4 | 19.364 | 0.94 | 0.00 |
| 640 | 141.1 | 19.594 | 0.94 | 0.00 |
| 680 | 157.0 | 19.715 | 0.93 | 0.00 |
| 720 | 161.6 | 19.688 | 0.93 | 0.00 |
| 760 | 172.0 | 19.669 | 0.93 | 0.00 |
| 800 | 184.6 | 19.693 | 0.92 | 0.00 |
| 840 | 192.9 | 19.816 | 0.92 | 0.00 |
| 880 | 202.5 | 19.862 | 0.91 | 0.00 |
| 920 | 213.2 | 19.921 | 0.91 | 0.00 |
| 960 | 227.6 | 19.927 | 0.90 | 0.00 |
| 1000 | 242.4 | 19.822 | 0.90 | 0.00 |
| 1040 | 258.7 | 19.786 | 0.89 | 0.00 |
| 1080 | 257.8 | 19.950 | 0.89 | 0.00 |
| 1120 | 275.2 | 19.854 | 0.89 | 0.00 |
| 1160 | 285.6 | 19.830 | 0.88 | 0.00 |
| 1200 | 301.2 | 20.066 | 0.87 | 0.00 |
| 1240 | 314.5 | 20.238 | 0.86 | 0.01 |
| 1280 | 326.9 | 20.511 | 0.86 | 0.01 |
| 1320 | 330.6 | 20.427 | 0.85 | 0.00 |
| 1360 | 346.4 | 20.447 | 0.85 | 0.00 |
| 1400 | 362.1 | 20.512 | 0.85 | 0.01 |
| 1440 | 352.1 | 20.400 | 0.85 | 0.00 |
| 1480 | 380.6 | 20.342 | 0.83 | 0.01 |
| 1520 | 393.8 | 20.496 | 0.82 | 0.01 |
| 1560 | 417.6 | 20.700 | 0.80 | 0.01 |
| 1600 | 403.4 | 20.352 | 0.81 | 0.01 |
| 1640 | 440.5 | 20.621 | 0.80 | 0.01 |
| 1680 | 456.9 | 20.662 | 0.79 | 0.01 |
| 1720 | 447.9 | 20.575 | 0.80 | 0.01 |
| 1760 | 466.7 | 20.680 | 0.79 | 0.01 |
| 1800 | 489.4 | 20.652 | 0.79 | 0.01 |
| 1840 | 488.6 | 20.699 | 0.77 | 0.01 |
| 1880 | 530.1 | 20.862 | 0.75 | 0.02 |
| 1920 | 527.5 | 20.961 | 0.76 | 0.02 |
| 1960 | 557.4 | 21.135 | 0.74 | 0.02 |
| 2000 | 553.2 | 21.178 | 0.74 | 0.02 |
| 2040 | 582.0 | 21.259 | 0.70 | 0.03 |
| 2080 | 582.5 | 21.360 | 0.72 | 0.04 |
| 2120 | 597.3 | 21.710 | 0.66 | 0.07 |
| 2160 | 675.7 | 22.084 | 0.57 | 0.11 |
| 2200 | 709.8 | 22.589 | 0.46 | 0.35 |
| 2240 | 780.8 | 23.185 | 0.32 | 1.35 |
| 2280 | 806.7 | 23.717 | 0.10 | 3.72 |
| 2320 | 841.8 | 23.885 | 0.03 | 6.81 |
| 2360 | 874.8 | 24.096 | 0.01 | 11.25 |
| 2400 | 938.8 | 25.248 | 0.01 | 10.02 |
| 2440 | 933.5 | 25.731 | 0.00 | 11.01 |

Another run, with the order's mean over the atoms, and the least move among the elements:

| T (K) | Enthalpy (meV/atom) | V (Å³/atom) | Mean order | Move |
| --- | --- | --- | --- | --- |
| 120 | 0.0 | 19.302 | 0.99 | 0.00 |
| 160 | 11.3 | 19.310 | 0.99 | 0.00 |
| 200 | 23.9 | 19.369 | 0.98 | 0.00 |
| 240 | 32.2 | 19.327 | 0.98 | 0.00 |
| 280 | 43.2 | 19.376 | 0.97 | 0.00 |
| 320 | 52.2 | 19.458 | 0.97 | 0.00 |
| 360 | 66.0 | 19.346 | 0.97 | 0.00 |
| 400 | 76.3 | 19.411 | 0.96 | 0.00 |
| 440 | 83.9 | 19.495 | 0.96 | 0.00 |
| 480 | 95.6 | 19.460 | 0.96 | 0.00 |
| 520 | 105.8 | 19.519 | 0.95 | 0.00 |
| 560 | 119.4 | 19.569 | 0.95 | 0.00 |
| 600 | 126.9 | 19.660 | 0.95 | 0.00 |
| 640 | 139.3 | 19.670 | 0.94 | 0.00 |
| 680 | 151.2 | 19.644 | 0.94 | 0.00 |
| 720 | 159.5 | 19.581 | 0.94 | 0.00 |
| 760 | 182.2 | 19.695 | 0.93 | 0.00 |
| 800 | 188.0 | 19.953 | 0.92 | 0.00 |
| 840 | 196.4 | 19.725 | 0.92 | 0.00 |
| 880 | 203.3 | 20.023 | 0.91 | 0.00 |
| 920 | 217.2 | 19.938 | 0.91 | 0.00 |
| 960 | 224.9 | 19.909 | 0.91 | 0.00 |
| 1000 | 251.9 | 20.150 | 0.90 | 0.00 |
| 1040 | 260.7 | 20.124 | 0.89 | 0.00 |
| 1080 | 264.4 | 20.020 | 0.90 | 0.00 |
| 1120 | 266.5 | 19.971 | 0.89 | 0.00 |
| 1160 | 276.3 | 20.234 | 0.89 | 0.00 |
| 1200 | 303.4 | 20.434 | 0.88 | 0.00 |
| 1240 | 323.7 | 20.444 | 0.86 | 0.00 |
| 1280 | 310.4 | 20.246 | 0.87 | 0.00 |
| 1320 | 333.8 | 20.356 | 0.86 | 0.00 |
| 1360 | 344.7 | 20.145 | 0.85 | 0.00 |
| 1400 | 363.3 | 20.154 | 0.84 | 0.01 |
| 1440 | 366.7 | 20.578 | 0.85 | 0.01 |
| 1480 | 391.7 | 20.443 | 0.83 | 0.01 |
| 1520 | 389.8 | 20.513 | 0.82 | 0.01 |
| 1560 | 405.5 | 20.245 | 0.83 | 0.01 |
| 1600 | 410.7 | 20.358 | 0.82 | 0.01 |
| 1640 | 422.5 | 20.623 | 0.82 | 0.01 |
| 1680 | 452.2 | 20.679 | 0.80 | 0.01 |
| 1720 | 459.9 | 20.568 | 0.79 | 0.01 |
| 1760 | 476.4 | 20.700 | 0.78 | 0.01 |
| 1800 | 465.5 | 20.628 | 0.80 | 0.01 |
| 1840 | 498.7 | 20.778 | 0.78 | 0.02 |
| 1880 | 503.2 | 21.103 | 0.77 | 0.01 |
| 1920 | 493.6 | 21.187 | 0.77 | 0.02 |
| 1960 | 527.7 | 21.159 | 0.75 | 0.02 |
| 2000 | 547.5 | 21.364 | 0.76 | 0.02 |
| 2040 | 576.7 | 21.471 | 0.72 | 0.03 |
| 2080 | 610.3 | 21.702 | 0.70 | 0.03 |
| 2120 | 590.8 | 21.650 | 0.69 | 0.03 |
| 2160 | 635.8 | 21.817 | 0.62 | 0.06 |
| 2200 | 669.2 | 22.321 | 0.55 | 0.22 |
| 2240 | 755.4 | 22.738 | 0.33 | 1.01 |
| 2280 | 815.5 | 23.613 | 0.10 | 2.43 |
| 2320 | 877.5 | 23.951 | 0.01 | 6.07 |
| 2360 | 894.6 | 24.011 | 0.01 | 7.45 |
| 2400 | 928.1 | 24.418 | 0.01 | 9.60 |
| 2440 | 949.8 | 24.284 | 0.01 | 10.84 |
| 2480 | 960.9 | 25.106 | 0.00 | 12.24 |

Read in the same way, the runs give:

| Run | Order lost (K) | Flows (K) |
| --- | --- | --- |
| 1 | 2280 | 2280 |
| 2 | 2280 | 2280 |
| 3 | 2280 | 2280 |

Over 3 independent heating runs the order was lost at 2280 ± 20 K. That error is the runs' scatter, and leaves out the potential's own. It is the standard error of the mean, or half the step between rows if that is larger.

### The crystal beside its own melt

A second copy of the box was melted, and cooled to 1600 K. That melt and the crystal were each followed there for 8 ps at zero pressure. The enthalpy is from the crystal at rest. Errors are from five blocks, and are doubled, since blocks so short are correlated.

|  | Enthalpy (meV/atom) | V (Å³/atom) |
| --- | --- | --- |
| Crystal | 449.9 ± 8.5 | 20.665 ± 0.103 |
| Melt | 645.9 ± 6.7 | 22.888 ± 0.225 |

So the heat of melting at that temperature is 645.9 − 449.9 = 196 ± 11 meV per atom, and the volume changes by 22.888/20.665 − 1 = 11%. A melt that is thick at that temperature may not have had time to settle, which those errors leave out.

A surface takes away the barrier to melting, so such a melt was stacked on a slab of the crystal 39.6 Å thick, cut across the c axis where that leaves the least dipole. That gave 864 atoms, 62.9 Å long, with two interfaces of 299 Å². Copies settled for 4 ps at each temperature and then ran for 40 ps at zero pressure. Melting takes up heat and freezing gives it out, so the enthalpy shows which side grows. The table has it in meV per atom, from the mean of each run's first three values.

| Time (ps) | 1280 K | 1440 K | 1600 K | 1760 K | 1920 K | 2070 K |
| --- | --- | --- | --- | --- | --- | --- |
| 1 | -1.6 | -5.2 | 5.2 | 1.9 | -5.1 | -20.8 |
| 3 | 6.6 | 12.6 | -0.3 | -8.2 | 0.2 | 5.1 |
| 5 | -5.1 | -7.4 | -4.9 | 6.3 | 4.9 | 15.6 |
| 7 | -9.2 | -0.8 | 0.2 | -0.1 | 20.6 | 17.0 |
| 9 | 4.2 | 2.6 | -8.1 | -6.4 | 23.9 | 13.2 |
| 11 | 6.5 | 0.9 | -10.5 | -2.9 | 27.4 | 18.2 |
| 13 | 6.7 | -6.1 | 14.2 | 3.2 | 31.2 | 21.0 |
| 15 | 2.9 | -2.4 | 8.0 | 7.6 | 39.9 | 36.9 |
| 17 | -2.7 | -2.1 | -13.4 | -3.7 | 53.4 | 55.7 |
| 19 | -0.6 | -13.1 | -1.0 | -2.4 | 75.6 | 57.5 |
| 21 | -3.6 | -6.0 | -9.0 | 10.4 | 66.4 | 63.3 |
| 23 | -9.9 | -8.4 | -1.5 | 6.1 | 63.9 | 52.6 |
| 25 | -4.8 | -13.3 | -1.9 | 4.3 | 82.9 | 56.0 |
| 27 | -7.9 | -13.0 | -5.8 | 10.1 | 82.0 | 57.3 |
| 29 | -9.9 | -8.3 | -4.6 | 29.6 | 82.1 | 60.0 |
| 31 | -5.2 | -12.5 | -2.1 | 31.3 | 66.0 | 42.3 |
| 33 | -9.2 | -18.8 | -1.4 | 23.0 | 71.4 | 50.4 |
| 35 | -7.5 | -17.1 | 3.1 | 23.5 | 79.9 | 39.3 |
| 37 | -10.9 | -16.7 | -10.3 | 17.2 | 81.4 | 57.8 |
| 39 | -11.1 | -22.6 | -2.1 | 15.8 | 72.6 | 52.5 |

The mean of the last three values, over the heat of melting of 196 meV per atom, is the run's rise, which is about the share of the box that melted between those times. It misses what melted sooner, so it can be small in a hot run whose slab has gone. Its error is from the scatter between successive values, taken 1.6 times since they are correlated. The table also gives the share of each element's atoms in the slab that ended within 1.5 Å of where they began, and the share of the melt's atoms within 0.7 Å of the crystal's lattice, carried on beyond its faces, at the start and at the end. A run melts if its rise is over 6% and over twice its error. If instead no element kept 30% of its places, its slab counts as gone, by melting while it settled, provided that a colder run melted. Otherwise it has only left its places, as sliding would do too. It grows if half the melt ends on the lattice, or if the enthalpy fell by 6% and the share on the lattice rose by 10 points, since a cold melt also gives out heat by relaxing.

| T (K) | Rise (%) | O kept (%) | Sr kept (%) | Ba kept (%) | Hg kept (%) | Pb kept (%) | Melt on the lattice (%) | Verdict |
| --- | --- | --- | --- | --- | --- | --- | --- | --- |
| 1280 | -5 ± 3 | 98 | 100 | 96 | 100 | 96 | 4 to 4 | steady |
| 1440 | -10 ± 4 | 97 | 100 | 97 | 100 | 93 | 1 to 9 | steady |
| 1600 | -2 ± 5 | 86 | 100 | 83 | 97 | 86 | 2 to 2 | steady |
| 1760 | 10 ± 4 | 66 | 79 | 68 | 81 | 71 | 2 to 3 | melts |
| 1920 | 40 ± 4 | 2 | 0 | 1 | 1 | 1 | 2 to 2 | melts |
| 2070 | 25 ± 5 | 0 | 1 | 1 | 0 | 0 | 3 to 2 | melts |

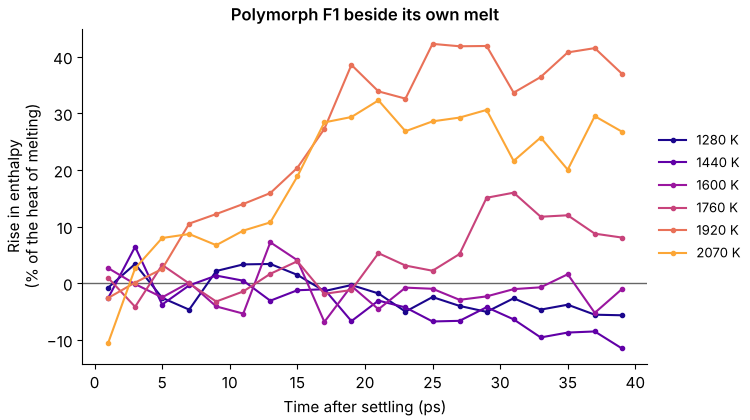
The enthalpy of a box of polymorph F1 and its melt against time, at 6 temperatures, from each run's start and as a share of the heat of melting. A rising line is melting, and a falling one is growth or a relaxing melt. A level line is a slab that neither melts nor grows, or one that has already gone.

Beside its own melt it melted from 1760 K, and at 1600 K did not clearly melt in 40 ps. It was never seen to grow, so the melting point may be well below 1760 K, and below runs in which the slab stood. A complex crystal grows far more slowly than it melts, and a slab this thin can melt a little below the bulk. This is melting to a liquid of the same composition, and a real sample may first split into other compounds, which takes longer than any of these runs.

### Runs at fixed temperatures

Independent runs began from the crystal at rest. Each settled for 10 ps and was measured for 20 ps at zero pressure, and then ran for 20 ps in its mean cell with a weak thermostat, so that the vibrations are undisturbed. The temperatures were chosen from the runs above. The enthalpy is measured from the crystal at rest, and errors are from five blocks.

| T set (K) | T found (K) | Enthalpy (meV/atom) | V (Å³/atom) | a (Å) | b (Å) | c (Å) | α (°) | β (°) | γ (°) |
| --- | --- | --- | --- | --- | --- | --- | --- | --- | --- |
| 300 | 298 | 78.0 ± 0.5 | 19.353 ± 0.019 | 3.819 ± 0.001 | 6.272 ± 0.005 | 7.197 ± 0.008 | 110.44 ± 0.14 | 105.51 ± 0.04 | 89.96 ± 0.10 |
| 625 | 610 | 162.0 ± 1.7 | 19.654 ± 0.018 | 3.832 ± 0.008 | 6.324 ± 0.009 | 7.244 ± 0.008 | 110.98 ± 0.13 | 105.31 ± 0.16 | 89.94 ± 0.09 |
| 950 | 943 | 255.3 ± 1.6 | 19.879 ± 0.032 | 3.880 ± 0.005 | 6.298 ± 0.014 | 7.249 ± 0.009 | 110.31 ± 0.21 | 105.77 ± 0.25 | 89.68 ± 0.20 |
| 1300 | 1315 | 364.1 ± 2.0 | 20.276 ± 0.045 | 3.922 ± 0.013 | 6.349 ± 0.017 | 7.265 ± 0.028 | 110.43 ± 0.36 | 105.63 ± 0.21 | 90.24 ± 0.15 |
| 1625 | 1610 | 454.7 ± 2.9 | 20.757 ± 0.078 | 3.965 ± 0.011 | 6.395 ± 0.018 | 7.344 ± 0.017 | 111.38 ± 0.27 | 105.48 ± 0.16 | 90.01 ± 0.14 |

A run that is still changing shows a drift. These are successive tenths of each measured stretch, as the enthalpy in meV per atom and V in Å³ per atom.

| Tenth | 300 K | 625 K | 950 K | 1300 K | 1625 K |
| --- | --- | --- | --- | --- | --- |
| 1 | 79.5, 19.374 | 159.2, 19.657 | 245.4, 19.778 | 365.8, 20.071 | 446.8, 20.725 |
| 2 | 77.7, 19.372 | 162.7, 19.766 | 260.3, 19.896 | 355.2, 20.233 | 454.6, 20.758 |
| 3 | 78.4, 19.421 | 157.7, 19.610 | 265.2, 19.929 | 355.5, 20.229 | 456.0, 20.871 |
| 4 | 76.9, 19.402 | 159.9, 19.605 | 255.8, 19.750 | 363.1, 20.254 | 446.9, 21.033 |
| 5 | 77.9, 19.342 | 163.7, 19.678 | 259.3, 19.817 | 366.6, 20.097 | 452.8, 20.487 |
| 6 | 78.2, 19.372 | 159.8, 19.638 | 251.4, 19.796 | 373.6, 20.391 | 448.3, 20.535 |
| 7 | 74.5, 19.295 | 158.6, 19.540 | 251.9, 19.883 | 358.3, 20.400 | 468.6, 20.782 |
| 8 | 78.0, 19.317 | 161.2, 19.713 | 250.1, 20.014 | 368.2, 20.441 | 441.9, 20.599 |
| 9 | 78.9, 19.345 | 169.7, 19.684 | 259.4, 20.039 | 358.2, 20.296 | 443.3, 20.830 |
| 10 | 80.3, 19.286 | 167.5, 19.646 | 254.1, 19.883 | 376.3, 20.352 | 488.1, 20.948 |

Straight lines were put through the runs at 300, 625, 950, 1300 and 1625 K. They take the two coldest runs, and further ones for as long as the framework stands, no element diffuses and the relaxed frame stays within 3 meV per atom of the coldest's (below). A line's slope is Σ (T − T̄) y / Σ (T − T̄)², where T is the temperature found and Σ (T − T̄)² = 1109443 K². With y = ln V, the volume's expansion is 56.985/1109443 = 51 ± 4 × 10⁻⁶/K. The same for a, b and c gives 29 ± 2, 13 ± 4 and 13 ± 3 × 10⁻⁶/K. With y the enthalpy in meV, the heat capacity is 318431/1109443 = 0.2870 meV/K per atom, or 3.33 ± 0.05 k. The errors are from the blocks' errors, or from the points' scatter about the line where that is larger. These are means over that range with classical nuclei, and a classical harmonic crystal has exactly 3 k.

### Whether it survives

The last frame of each run was relaxed at 0 K, cell and all. A crystal that only vibrated returns to its starting energy, one that gathered defects ends above it, and an end below it is a lower structure or distortion that this box can hold. The framework counts as standing if the order's mean over the atoms is over 0.2 and some element's is over 0.3.

| T (K) | O order | Sr order | Ba order | Hg order | Pb order | Mean order | Relaxed energy (meV/atom) | Relaxed V (Å³/atom) | Atoms off their sites |
| --- | --- | --- | --- | --- | --- | --- | --- | --- | --- |
| 300 | 0.96 | 0.99 | 0.98 | 0.98 | 0.98 | 0.97 | 0.0 | 19.176 | 0 |
| 625 | 0.91 | 0.97 | 0.97 | 0.96 | 0.96 | 0.94 | 0.0 | 19.177 | 0 |
| 950 | 0.88 | 0.95 | 0.95 | 0.94 | 0.94 | 0.91 | 0.0 | 19.176 | 0 |
| 1300 | 0.80 | 0.93 | 0.92 | 0.91 | 0.91 | 0.86 | 0.0 | 19.176 | 0 |
| 1625 | 0.73 | 0.90 | 0.89 | 0.87 | 0.87 | 0.81 | 0.0 | 19.176 | 0 |

The framework stood for 50 ps at 300, 625, 950, 1300 and 1625 K. Relaxed at 0 K, the last frame from 300, 625, 950, 1300 and 1625 K returned to the starting structure. No element's own diffusion was resolved while the framework stood.

### Thermal motion

The atoms' paths were followed over the last 40 ps of each run.

The mean squared displacement of O, in Å²:

| Time (ps) | 300 K | 625 K | 950 K | 1300 K | 1625 K |
| --- | --- | --- | --- | --- | --- |
| 0.05 | 0.051 | 0.107 | 0.167 | 0.245 | 0.302 |
| 0.10 | 0.048 | 0.113 | 0.198 | 0.322 | 0.429 |
| 0.15 | 0.058 | 0.129 | 0.213 | 0.343 | 0.469 |
| 0.25 | 0.078 | 0.180 | 0.292 | 0.465 | 0.624 |
| 0.45 | 0.072 | 0.166 | 0.280 | 0.469 | 0.659 |
| 0.75 | 0.063 | 0.137 | 0.233 | 0.395 | 0.575 |
| 1.35 | 0.065 | 0.149 | 0.247 | 0.406 | 0.562 |
| 2.30 | 0.064 | 0.147 | 0.256 | 0.412 | 0.585 |
| 4.00 | 0.072 | 0.151 | 0.241 | 0.397 | 0.562 |
| 6.00 | 0.069 | 0.154 | 0.248 | 0.407 | 0.569 |
| 8.00 | 0.062 | 0.141 | 0.249 | 0.411 | 0.586 |
| 10.00 | 0.065 | 0.148 | 0.243 | 0.428 | 0.574 |
| 12.00 | 0.068 | 0.149 | 0.245 | 0.419 | 0.593 |
| 14.00 | 0.063 | 0.147 | 0.243 | 0.409 | 0.553 |
| 16.00 | 0.067 | 0.147 | 0.249 | 0.422 | 0.588 |

The mean squared displacement of Sr, in Å²:

| Time (ps) | 300 K | 625 K | 950 K | 1300 K | 1625 K |
| --- | --- | --- | --- | --- | --- |
| 0.05 | 0.018 | 0.038 | 0.057 | 0.082 | 0.101 |
| 0.10 | 0.046 | 0.098 | 0.152 | 0.226 | 0.280 |
| 0.15 | 0.054 | 0.120 | 0.191 | 0.298 | 0.381 |
| 0.25 | 0.044 | 0.101 | 0.163 | 0.272 | 0.371 |
| 0.45 | 0.052 | 0.110 | 0.179 | 0.298 | 0.414 |
| 0.75 | 0.041 | 0.090 | 0.150 | 0.262 | 0.371 |
| 1.35 | 0.045 | 0.099 | 0.157 | 0.253 | 0.338 |
| 2.30 | 0.043 | 0.094 | 0.162 | 0.264 | 0.361 |
| 4.00 | 0.050 | 0.101 | 0.149 | 0.250 | 0.338 |
| 6.00 | 0.047 | 0.098 | 0.158 | 0.252 | 0.348 |
| 8.00 | 0.043 | 0.088 | 0.159 | 0.267 | 0.363 |
| 10.00 | 0.043 | 0.096 | 0.151 | 0.257 | 0.359 |
| 12.00 | 0.045 | 0.102 | 0.161 | 0.265 | 0.375 |
| 14.00 | 0.043 | 0.107 | 0.149 | 0.272 | 0.348 |
| 16.00 | 0.049 | 0.098 | 0.162 | 0.265 | 0.324 |

The mean squared displacement of Ba, in Å²:

| Time (ps) | 300 K | 625 K | 950 K | 1300 K | 1625 K |
| --- | --- | --- | --- | --- | --- |
| 0.05 | 0.012 | 0.026 | 0.039 | 0.056 | 0.068 |
| 0.10 | 0.038 | 0.080 | 0.121 | 0.176 | 0.215 |
| 0.15 | 0.058 | 0.126 | 0.192 | 0.286 | 0.353 |
| 0.25 | 0.064 | 0.147 | 0.231 | 0.365 | 0.465 |
| 0.45 | 0.065 | 0.141 | 0.219 | 0.358 | 0.473 |
| 0.75 | 0.049 | 0.100 | 0.161 | 0.277 | 0.398 |
| 1.35 | 0.051 | 0.120 | 0.187 | 0.298 | 0.379 |
| 2.30 | 0.049 | 0.107 | 0.185 | 0.302 | 0.403 |
| 4.00 | 0.056 | 0.116 | 0.172 | 0.284 | 0.370 |
| 6.00 | 0.053 | 0.118 | 0.189 | 0.292 | 0.403 |
| 8.00 | 0.044 | 0.103 | 0.178 | 0.307 | 0.403 |
| 10.00 | 0.049 | 0.112 | 0.175 | 0.301 | 0.391 |
| 12.00 | 0.054 | 0.116 | 0.174 | 0.298 | 0.407 |
| 14.00 | 0.048 | 0.110 | 0.176 | 0.284 | 0.368 |
| 16.00 | 0.051 | 0.107 | 0.183 | 0.292 | 0.401 |

The mean squared displacement of Hg, in Å²:

| Time (ps) | 300 K | 625 K | 950 K | 1300 K | 1625 K |
| --- | --- | --- | --- | --- | --- |
| 0.05 | 0.009 | 0.019 | 0.027 | 0.039 | 0.049 |
| 0.10 | 0.031 | 0.067 | 0.095 | 0.139 | 0.172 |
| 0.15 | 0.058 | 0.128 | 0.182 | 0.268 | 0.333 |
| 0.25 | 0.099 | 0.222 | 0.320 | 0.488 | 0.621 |
| 0.45 | 0.072 | 0.161 | 0.259 | 0.457 | 0.640 |
| 0.75 | 0.057 | 0.113 | 0.165 | 0.267 | 0.379 |
| 1.35 | 0.052 | 0.119 | 0.173 | 0.296 | 0.408 |
| 2.30 | 0.058 | 0.138 | 0.235 | 0.365 | 0.478 |
| 4.00 | 0.067 | 0.137 | 0.195 | 0.318 | 0.456 |
| 6.00 | 0.066 | 0.136 | 0.214 | 0.325 | 0.459 |
| 8.00 | 0.056 | 0.141 | 0.207 | 0.337 | 0.487 |
| 10.00 | 0.060 | 0.135 | 0.200 | 0.357 | 0.449 |
| 12.00 | 0.065 | 0.150 | 0.213 | 0.341 | 0.473 |
| 14.00 | 0.050 | 0.142 | 0.205 | 0.357 | 0.449 |
| 16.00 | 0.068 | 0.145 | 0.200 | 0.342 | 0.465 |

The mean squared displacement of Pb, in Å²:

| Time (ps) | 300 K | 625 K | 950 K | 1300 K | 1625 K |
| --- | --- | --- | --- | --- | --- |
| 0.05 | 0.008 | 0.018 | 0.027 | 0.038 | 0.047 |
| 0.10 | 0.027 | 0.060 | 0.092 | 0.131 | 0.159 |
| 0.15 | 0.049 | 0.110 | 0.170 | 0.243 | 0.298 |
| 0.25 | 0.079 | 0.182 | 0.288 | 0.424 | 0.532 |
| 0.45 | 0.069 | 0.158 | 0.264 | 0.435 | 0.599 |
| 0.75 | 0.051 | 0.107 | 0.179 | 0.290 | 0.427 |
| 1.35 | 0.053 | 0.133 | 0.215 | 0.331 | 0.439 |
| 2.30 | 0.053 | 0.128 | 0.224 | 0.329 | 0.454 |
| 4.00 | 0.060 | 0.125 | 0.193 | 0.316 | 0.421 |
| 6.00 | 0.056 | 0.125 | 0.211 | 0.307 | 0.455 |
| 8.00 | 0.046 | 0.119 | 0.201 | 0.339 | 0.452 |
| 10.00 | 0.056 | 0.126 | 0.192 | 0.337 | 0.422 |
| 12.00 | 0.057 | 0.123 | 0.197 | 0.323 | 0.457 |
| 14.00 | 0.049 | 0.123 | 0.190 | 0.310 | 0.430 |
| 16.00 | 0.053 | 0.122 | 0.206 | 0.334 | 0.461 |

U is the variance of an atom's position along one direction, for the atoms that kept to one site, with their mean position over each picosecond within 1 Å of it, and B = 8π²U is the thermal factor that diffraction would measure. Their errors are from the scatter among copies of one site, and from how far the run was off its temperature, and are doubled, since the copies don't move independently. The counts and the furthest move compare an atom's mean position in the last picosecond with that in the first, so they leave out vibration and fast turning. D is a sixth of the slope of the mean squared displacement, between a tenth and four tenths of the run. It is resolved if it's over three times its error, from resampling the atoms, and ten atoms went beyond 2 Å, or if it's over twice its error and five went beyond 6 Å. The element then diffuses if two went beyond 6 Å, and otherwise D is an upper limit. Short of that, it changes place if any atom went beyond 2 Å, and strays if over a quarter of its atoms didn't keep to one site. Otherwise it vibrates, off its site if half its atoms ended over 0.5 Å from any.

| T (K) | Element | Atoms | Kept one site | Median from a site (Å) | U (Å²) | B (Å²) | Over 2 Å | Over 6 Å | Furthest (Å) | D (cm²/s) | Verdict |
| --- | --- | --- | --- | --- | --- | --- | --- | --- | --- | --- | --- |
| 300 | O | 144 | 144 | 0.02 | 0.0111 ± 0.0002 | 0.88 ± 0.01 | 0 | 0 | 0.1 | not resolved | vibrates |
| 300 | Sr | 36 | 36 | 0.02 | 0.0076 ± 0.0002 | 0.60 ± 0.02 | 0 | 0 | 0.1 | not resolved | vibrates |
| 300 | Ba | 36 | 36 | 0.02 | 0.0086 ± 0.0002 | 0.68 ± 0.02 | 0 | 0 | 0.1 | not resolved | vibrates |
| 300 | Hg | 36 | 36 | 0.03 | 0.0104 ± 0.0003 | 0.82 ± 0.02 | 0 | 0 | 0.1 | not resolved | vibrates |
| 300 | Pb | 36 | 36 | 0.03 | 0.0091 ± 0.0003 | 0.72 ± 0.02 | 0 | 0 | 0.1 | not resolved | vibrates |
| 625 | O | 144 | 144 | 0.04 | 0.0247 ± 0.0012 | 1.95 ± 0.10 | 0 | 0 | 0.1 | not resolved | vibrates |
| 625 | Sr | 36 | 36 | 0.03 | 0.0162 ± 0.0008 | 1.28 ± 0.07 | 0 | 0 | 0.1 | not resolved | vibrates |
| 625 | Ba | 36 | 36 | 0.03 | 0.0189 ± 0.0011 | 1.49 ± 0.09 | 0 | 0 | 0.1 | not resolved | vibrates |
| 625 | Hg | 36 | 36 | 0.04 | 0.0229 ± 0.0014 | 1.81 ± 0.11 | 0 | 0 | 0.1 | not resolved | vibrates |
| 625 | Pb | 36 | 36 | 0.04 | 0.0206 ± 0.0011 | 1.63 ± 0.09 | 0 | 0 | 0.1 | not resolved | vibrates |
| 950 | O | 144 | 144 | 0.06 | 0.0409 ± 0.0007 | 3.23 ± 0.05 | 0 | 0 | 0.2 | not resolved | vibrates |
| 950 | Sr | 36 | 36 | 0.05 | 0.0262 ± 0.0005 | 2.07 ± 0.04 | 0 | 0 | 0.2 | not resolved | vibrates |
| 950 | Ba | 36 | 36 | 0.05 | 0.0301 ± 0.0007 | 2.38 ± 0.06 | 0 | 0 | 0.2 | not resolved | vibrates |
| 950 | Hg | 36 | 36 | 0.05 | 0.0347 ± 0.0011 | 2.74 ± 0.09 | 0 | 0 | 0.2 | not resolved | vibrates |
| 950 | Pb | 36 | 36 | 0.06 | 0.0339 ± 0.0010 | 2.68 ± 0.08 | 0 | 0 | 0.2 | not resolved | vibrates |
| 1300 | O | 144 | 144 | 0.09 | 0.0681 ± 0.0017 | 5.38 ± 0.13 | 0 | 0 | 0.4 | not resolved | vibrates |
| 1300 | Sr | 36 | 36 | 0.08 | 0.0432 ± 0.0012 | 3.41 ± 0.09 | 0 | 0 | 0.3 | not resolved | vibrates |
| 1300 | Ba | 36 | 36 | 0.08 | 0.0490 ± 0.0015 | 3.87 ± 0.12 | 0 | 0 | 0.2 | not resolved | vibrates |
| 1300 | Hg | 36 | 36 | 0.08 | 0.0572 ± 0.0020 | 4.51 ± 0.15 | 0 | 0 | 0.3 | not resolved | vibrates |
| 1300 | Pb | 36 | 36 | 0.11 | 0.0541 ± 0.0018 | 4.27 ± 0.14 | 0 | 0 | 0.4 | not resolved | vibrates |
| 1625 | O | 144 | 144 | 0.12 | 0.0955 ± 0.0021 | 7.54 ± 0.17 | 0 | 0 | 0.5 | not resolved | vibrates |
| 1625 | Sr | 36 | 36 | 0.08 | 0.0591 ± 0.0014 | 4.67 ± 0.11 | 0 | 0 | 0.3 | not resolved | vibrates |
| 1625 | Ba | 36 | 36 | 0.11 | 0.0652 ± 0.0019 | 5.15 ± 0.15 | 0 | 0 | 0.3 | not resolved | vibrates |
| 1625 | Hg | 36 | 36 | 0.12 | 0.0776 ± 0.0026 | 6.13 ± 0.21 | 0 | 0 | 0.3 | not resolved | vibrates |
| 1625 | Pb | 36 | 36 | 0.10 | 0.0734 ± 0.0022 | 5.80 ± 0.17 | 0 | 0 | 0.4 | not resolved | vibrates |

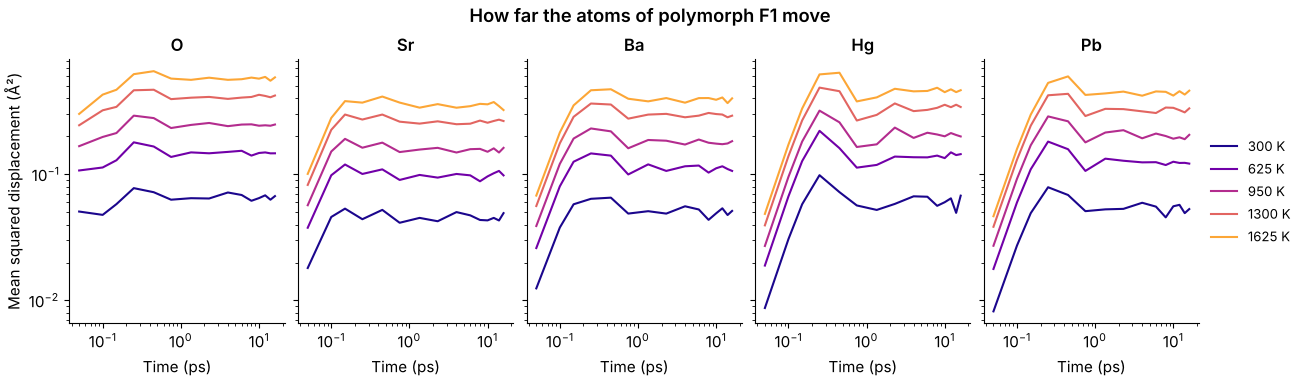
Each element's mean squared displacement against time in polymorph F1, with no defects put in. A level line is bounded motion, such as vibration or a group's turning, and one that keeps rising is hopping, diffusion or the sliding of layers or chains.

### Radial distributions

g(r) is the density of one element's atoms at a distance r from another's, over their mean density. It was gathered in the mean cell in steps of 0.05 Å, and is printed in steps of 0.1 Å from the first that isn't empty.

At 300 K:

| r (Å) | O–O | O–Sr | O–Ba | O–Hg | O–Pb | Sr–Sr | Sr–Ba | Sr–Hg | Sr–Pb | Ba–Ba | Ba–Hg | Ba–Pb | Hg–Hg | Hg–Pb | Pb–Pb |
| --- | --- | --- | --- | --- | --- | --- | --- | --- | --- | --- | --- | --- | --- | --- | --- |
| 1.85 | 0 | 0 | 0 | 0.18 | 0 | 0 | 0 | 0 | 0 | 0 | 0 | 0 | 0 | 0 | 0 |
| 1.95 | 0 | 0 | 0 | 10.14 | 0.04 | 0 | 0 | 0 | 0 | 0 | 0 | 0 | 0 | 0 | 0 |
| 2.05 | 0 | 0 | 0 | 5.24 | 3.14 | 0 | 0 | 0 | 0 | 0 | 0 | 0 | 0 | 0 | 0 |
| 2.15 | 0 | 0 | 0 | 0.06 | 4.21 | 0 | 0 | 0 | 0 | 0 | 0 | 0 | 0 | 0 | 0 |
| 2.25 | 0 | 0.14 | 0 | 0 | 4.27 | 0 | 0 | 0 | 0 | 0 | 0 | 0 | 0 | 0 | 0 |
| 2.35 | 0 | 2.60 | 0.11 | 0 | 4.65 | 0 | 0 | 0 | 0 | 0 | 0 | 0 | 0 | 0 | 0 |
| 2.45 | 0 | 8.13 | 1.88 | 0 | 1.67 | 0 | 0 | 0 | 0 | 0 | 0 | 0 | 0 | 0 | 0 |
| 2.55 | 0 | 9.02 | 5.48 | 0 | 0.30 | 0 | 0 | 0 | 0 | 0 | 0 | 0 | 0 | 0 | 0 |
| 2.65 | 0 | 5.58 | 5.84 | 0 | 0.04 | 0 | 0 | 0 | 0 | 0 | 0 | 0 | 0 | 0 | 0 |
| 2.75 | 0 | 2.28 | 4.67 | 0.02 | 0.01 | 0 | 0 | 0 | 0 | 0 | 0 | 0 | 0 | 0 | 0 |
| 2.85 | 0 | 0.56 | 3.84 | 0.10 | 0 | 0 | 0 | 0 | 0 | 0 | 0 | 0 | 0 | 0 | 0 |
| 2.95 | 0.15 | 0.12 | 2.24 | 0.34 | 0.01 | 0 | 0 | 0 | 0 | 0 | 0 | 0 | 0 | 0 | 0 |
| 3.05 | 0.91 | 0.02 | 0.84 | 0.77 | 0.13 | 0 | 0 | 0 | 0 | 0 | 0 | 0 | 0 | 0 | 0 |
| 3.15 | 1.85 | 0 | 0.22 | 1.28 | 0.44 | 0 | 0 | 0 | 0 | 0 | 0 | 0 | 0 | 0 | 0 |
| 3.25 | 1.92 | 0 | 0.03 | 1.40 | 1.03 | 0 | 0 | 0.02 | 0 | 0 | 0 | 0 | 0 | 0.02 | 0 |
| 3.35 | 1.38 | 0 | 0.03 | 1.21 | 1.21 | 0 | 0 | 0.48 | 0 | 0 | 0.04 | 0.08 | 0.02 | 0.11 | 0 |
| 3.45 | 1.32 | 0 | 0.05 | 0.93 | 1.30 | 0.01 | 0.02 | 3.05 | 0.01 | 0.01 | 0.35 | 1.33 | 0.18 | 0.65 | 0.05 |
| 3.55 | 1.83 | 0 | 0.18 | 1.00 | 1.33 | 0.10 | 0.29 | 8.17 | 0.04 | 0.15 | 2.07 | 6.26 | 1.15 | 2.23 | 0.58 |
| 3.65 | 2.60 | 0 | 0.35 | 1.16 | 1.19 | 1.68 | 1.68 | 10.72 | 0.40 | 1.86 | 5.18 | 14.04 | 2.51 | 4.80 | 2.42 |
| 3.75 | 3.28 | 0 | 0.44 | 1.06 | 0.66 | 5.62 | 4.67 | 8.22 | 2.34 | 5.26 | 5.96 | 10.80 | 4.19 | 6.42 | 4.73 |
| 3.85 | 3.02 | 0 | 0.45 | 0.78 | 0.27 | 6.21 | 7.34 | 4.42 | 5.12 | 6.09 | 3.31 | 3.25 | 3.97 | 5.51 | 4.87 |
| 3.95 | 2.52 | 0 | 0.32 | 0.42 | 0.10 | 2.76 | 7.27 | 1.30 | 5.22 | 3.03 | 0.78 | 0.58 | 3.07 | 3.39 | 3.17 |
| 4.05 | 1.15 | 0 | 0.20 | 0.72 | 0.24 | 0.50 | 2.84 | 0.19 | 2.77 | 0.45 | 0.09 | 0.06 | 1.47 | 1.85 | 0.90 |
| 4.15 | 0.47 | 0.01 | 0.08 | 1.58 | 0.65 | 0.03 | 0.49 | 0.02 | 1.64 | 0.03 | 0.11 | 0.01 | 0.30 | 0.59 | 0.18 |
| 4.25 | 0.33 | 0.10 | 0.03 | 2.41 | 1.36 | 0 | 0.03 | 0.01 | 2.49 | 0 | 0.88 | 0 | 0.06 | 0.14 | 0.02 |
| 4.35 | 0.34 | 0.46 | 0.07 | 2.46 | 2.03 | 0 | 0 | 0 | 2.21 | 0 | 2.01 | 0 | 0 | 0.01 | 0 |
| 4.45 | 0.43 | 1.32 | 0.38 | 1.83 | 1.93 | 0 | 0 | 0 | 1.27 | 0 | 2.17 | 0 | 0 | 0 | 0 |
| 4.55 | 0.45 | 1.86 | 1.08 | 1.36 | 1.26 | 0 | 0 | 0 | 1.31 | 0 | 1.03 | 0 | 0 | 0 | 0 |
| 4.65 | 0.43 | 1.46 | 1.94 | 1.14 | 0.87 | 0 | 0 | 0 | 1.75 | 0 | 0.60 | 0 | 0 | 0 | 0 |
| 4.75 | 0.52 | 0.55 | 1.88 | 0.83 | 0.93 | 0 | 0.11 | 0 | 1.36 | 0 | 0.92 | 0 | 0 | 0 | 0 |
| 4.85 | 0.72 | 0.15 | 1.11 | 0.76 | 1.07 | 0 | 0.39 | 0 | 0.53 | 0 | 1.33 | 0 | 0 | 0 | 0 |
| 4.95 | 0.87 | 0.12 | 0.51 | 0.88 | 1.32 | 0 | 1.06 | 0 | 0.13 | 0 | 1.37 | 0 | 0 | 0.05 | 0 |
| 5.05 | 0.81 | 0.47 | 0.49 | 0.74 | 1.60 | 0 | 1.70 | 0 | 0 | 0 | 0.72 | 0 | 0 | 0.31 | 0 |
| 5.15 | 0.75 | 1.37 | 0.90 | 0.38 | 1.28 | 0 | 1.73 | 0 | 0 | 0 | 0.30 | 0 | 0 | 1.12 | 0 |
| 5.25 | 0.89 | 2.39 | 1.30 | 0.24 | 0.68 | 0 | 2.04 | 0 | 0 | 0 | 0.04 | 0 | 0 | 2.25 | 0 |
| 5.35 | 1.09 | 2.87 | 1.53 | 0.49 | 0.24 | 0 | 2.82 | 0 | 0 | 0 | 0.01 | 0 | 0 | 2.69 | 0 |
| 5.45 | 1.10 | 2.35 | 1.66 | 0.77 | 0.25 | 0 | 2.23 | 0 | 0.18 | 0 | 0.03 | 0 | 0 | 2.76 | 0 |
| 5.55 | 0.93 | 1.52 | 1.50 | 0.84 | 0.57 | 0 | 1.00 | 0 | 0.80 | 0 | 0.21 | 0 | 0 | 2.07 | 0 |
| 5.65 | 0.72 | 1.12 | 1.28 | 0.90 | 1.07 | 0 | 0.24 | 0 | 1.92 | 0 | 0.86 | 0 | 0 | 0.99 | 0 |
| 5.75 | 0.63 | 1.23 | 1.18 | 1.05 | 1.70 | 0 | 0.03 | 0 | 2.66 | 0 | 1.81 | 0 | 0 | 0.36 | 0 |
| 5.85 | 0.46 | 1.46 | 1.36 | 1.28 | 2.03 | 0 | 0.01 | 0 | 2.56 | 0.02 | 2.34 | 0.01 | 0 | 0.07 | 0 |
| 5.95 | 0.34 | 1.58 | 1.83 | 1.75 | 1.90 | 0.07 | 0.01 | 0 | 2.44 | 0.13 | 1.83 | 0.07 | 0.08 | 0.01 | 0.07 |

At 625 K:

| r (Å) | O–O | O–Sr | O–Ba | O–Hg | O–Pb | Sr–Sr | Sr–Ba | Sr–Hg | Sr–Pb | Ba–Ba | Ba–Hg | Ba–Pb | Hg–Hg | Hg–Pb | Pb–Pb |
| --- | --- | --- | --- | --- | --- | --- | --- | --- | --- | --- | --- | --- | --- | --- | --- |
| 1.85 | 0 | 0 | 0 | 0.76 | 0 | 0 | 0 | 0 | 0 | 0 | 0 | 0 | 0 | 0 | 0 |
| 1.95 | 0 | 0 | 0 | 8.29 | 0.25 | 0 | 0 | 0 | 0 | 0 | 0 | 0 | 0 | 0 | 0 |
| 2.05 | 0 | 0 | 0 | 6.03 | 3.17 | 0 | 0 | 0 | 0 | 0 | 0 | 0 | 0 | 0 | 0 |
| 2.15 | 0 | 0.04 | 0 | 0.64 | 4.51 | 0 | 0 | 0 | 0 | 0 | 0 | 0 | 0 | 0 | 0 |
| 2.25 | 0 | 0.67 | 0.05 | 0.03 | 4.02 | 0 | 0 | 0 | 0 | 0 | 0 | 0 | 0 | 0 | 0 |
| 2.35 | 0 | 3.69 | 0.62 | 0 | 3.54 | 0 | 0 | 0 | 0 | 0 | 0 | 0 | 0 | 0 | 0 |
| 2.45 | 0 | 6.93 | 2.58 | 0.01 | 1.83 | 0 | 0 | 0 | 0 | 0 | 0 | 0 | 0 | 0 | 0 |
| 2.55 | 0 | 7.13 | 4.70 | 0.03 | 0.78 | 0 | 0 | 0 | 0 | 0 | 0 | 0 | 0 | 0 | 0 |
| 2.65 | 0 | 5.12 | 5.22 | 0.11 | 0.26 | 0 | 0 | 0 | 0 | 0 | 0 | 0 | 0 | 0 | 0 |
| 2.75 | 0.01 | 2.78 | 4.24 | 0.15 | 0.10 | 0 | 0 | 0 | 0 | 0 | 0 | 0 | 0 | 0 | 0 |
| 2.85 | 0.09 | 1.32 | 3.35 | 0.29 | 0.05 | 0 | 0 | 0 | 0 | 0 | 0 | 0 | 0 | 0 | 0 |
| 2.95 | 0.37 | 0.53 | 2.17 | 0.46 | 0.09 | 0 | 0 | 0 | 0 | 0 | 0 | 0 | 0 | 0 | 0 |
| 3.05 | 0.96 | 0.25 | 1.31 | 0.70 | 0.26 | 0 | 0 | 0 | 0 | 0 | 0 | 0 | 0 | 0 | 0 |
| 3.15 | 1.53 | 0.07 | 0.67 | 0.89 | 0.53 | 0 | 0 | 0.03 | 0 | 0 | 0.01 | 0.01 | 0.03 | 0.06 | 0 |
| 3.25 | 1.65 | 0.03 | 0.33 | 0.98 | 0.82 | 0 | 0.01 | 0.28 | 0 | 0.01 | 0.06 | 0.07 | 0.16 | 0.13 | 0.01 |
| 3.35 | 1.67 | 0.02 | 0.22 | 1.01 | 1.02 | 0 | 0.04 | 1.29 | 0 | 0 | 0.24 | 0.64 | 0.33 | 0.64 | 0.14 |
| 3.45 | 1.68 | 0 | 0.20 | 1.04 | 1.12 | 0.13 | 0.13 | 3.50 | 0.06 | 0.18 | 1.22 | 2.55 | 0.87 | 1.57 | 0.44 |
| 3.55 | 1.99 | 0 | 0.19 | 0.94 | 1.15 | 0.77 | 0.61 | 6.68 | 0.39 | 0.75 | 2.62 | 6.08 | 1.52 | 2.80 | 1.29 |
| 3.65 | 2.32 | 0 | 0.24 | 1.03 | 0.94 | 2.29 | 1.81 | 7.97 | 1.08 | 2.00 | 4.07 | 9.29 | 2.26 | 3.81 | 2.36 |
| 3.75 | 2.58 | 0 | 0.27 | 0.97 | 0.80 | 4.30 | 3.97 | 7.32 | 2.22 | 4.00 | 4.33 | 8.38 | 3.04 | 4.58 | 3.53 |
| 3.85 | 2.53 | 0 | 0.27 | 0.96 | 0.49 | 4.44 | 5.88 | 5.19 | 3.59 | 4.83 | 2.95 | 5.61 | 2.80 | 4.22 | 3.59 |
| 3.95 | 2.28 | 0 | 0.26 | 0.99 | 0.47 | 3.11 | 6.14 | 2.69 | 3.97 | 3.19 | 1.69 | 2.54 | 2.60 | 3.21 | 2.99 |
| 4.05 | 1.61 | 0.03 | 0.20 | 1.27 | 0.52 | 1.46 | 3.91 | 1.14 | 3.65 | 1.44 | 0.71 | 0.90 | 1.77 | 2.27 | 1.71 |
| 4.15 | 0.87 | 0.10 | 0.19 | 1.59 | 0.78 | 0.46 | 1.64 | 0.41 | 2.83 | 0.56 | 0.62 | 0.28 | 0.99 | 1.31 | 0.69 |
| 4.25 | 0.54 | 0.32 | 0.23 | 1.79 | 1.18 | 0.08 | 0.48 | 0.12 | 2.44 | 0.06 | 1.05 | 0.06 | 0.49 | 0.75 | 0.27 |
| 4.35 | 0.40 | 0.64 | 0.32 | 1.92 | 1.52 | 0.02 | 0.07 | 0.04 | 2.03 | 0 | 1.60 | 0.02 | 0.17 | 0.34 | 0.06 |
| 4.45 | 0.39 | 1.02 | 0.56 | 1.61 | 1.56 | 0 | 0.02 | 0 | 1.46 | 0 | 1.64 | 0 | 0.07 | 0.14 | 0.01 |
| 4.55 | 0.41 | 1.31 | 0.92 | 1.37 | 1.40 | 0 | 0.03 | 0 | 1.12 | 0 | 1.17 | 0 | 0.03 | 0.06 | 0 |
| 4.65 | 0.46 | 1.16 | 1.32 | 1.21 | 1.22 | 0 | 0.08 | 0 | 1.12 | 0 | 0.82 | 0 | 0 | 0.03 | 0 |
| 4.75 | 0.55 | 0.87 | 1.40 | 1.07 | 1.13 | 0 | 0.28 | 0 | 1.06 | 0 | 0.87 | 0 | 0 | 0.01 | 0 |
| 4.85 | 0.72 | 0.47 | 1.27 | 0.97 | 1.08 | 0 | 0.60 | 0 | 0.86 | 0 | 0.90 | 0 | 0 | 0.06 | 0 |
| 4.95 | 0.84 | 0.38 | 0.97 | 0.90 | 1.21 | 0 | 0.90 | 0 | 0.50 | 0 | 1.01 | 0 | 0 | 0.20 | 0 |
| 5.05 | 0.89 | 0.67 | 0.90 | 0.79 | 1.28 | 0 | 1.41 | 0 | 0.26 | 0 | 0.78 | 0 | 0 | 0.63 | 0 |
| 5.15 | 0.88 | 1.29 | 0.99 | 0.56 | 1.19 | 0 | 1.56 | 0 | 0.12 | 0 | 0.63 | 0 | 0 | 1.20 | 0 |
| 5.25 | 0.95 | 1.89 | 1.13 | 0.49 | 0.87 | 0 | 1.98 | 0 | 0.09 | 0 | 0.37 | 0 | 0 | 1.78 | 0 |
| 5.35 | 0.99 | 2.36 | 1.25 | 0.52 | 0.60 | 0 | 2.02 | 0 | 0.23 | 0 | 0.22 | 0 | 0 | 2.09 | 0 |
| 5.45 | 0.99 | 2.21 | 1.38 | 0.65 | 0.51 | 0 | 2.00 | 0 | 0.50 | 0 | 0.24 | 0 | 0 | 2.26 | 0 |
| 5.55 | 0.86 | 1.76 | 1.36 | 0.81 | 0.64 | 0 | 1.32 | 0 | 1.04 | 0 | 0.57 | 0 | 0 | 1.69 | 0 |
| 5.65 | 0.71 | 1.39 | 1.33 | 0.95 | 0.95 | 0 | 0.75 | 0 | 1.60 | 0.01 | 0.99 | 0 | 0 | 1.26 | 0 |
| 5.75 | 0.58 | 1.31 | 1.39 | 1.05 | 1.34 | 0.01 | 0.36 | 0 | 2.19 | 0.05 | 1.40 | 0.03 | 0.01 | 0.82 | 0 |
| 5.85 | 0.50 | 1.41 | 1.57 | 1.31 | 1.61 | 0.02 | 0.14 | 0.01 | 2.05 | 0.12 | 1.63 | 0.11 | 0.05 | 0.45 | 0.04 |
| 5.95 | 0.53 | 1.42 | 1.74 | 1.55 | 1.66 | 0.18 | 0.17 | 0.04 | 1.94 | 0.37 | 1.72 | 0.21 | 0.13 | 0.19 | 0.17 |

At 950 K:

| r (Å) | O–O | O–Sr | O–Ba | O–Hg | O–Pb | Sr–Sr | Sr–Ba | Sr–Hg | Sr–Pb | Ba–Ba | Ba–Hg | Ba–Pb | Hg–Hg | Hg–Pb | Pb–Pb |
| --- | --- | --- | --- | --- | --- | --- | --- | --- | --- | --- | --- | --- | --- | --- | --- |
| 1.75 | 0 | 0 | 0 | 0.02 | 0 | 0 | 0 | 0 | 0 | 0 | 0 | 0 | 0 | 0 | 0 |
| 1.85 | 0 | 0 | 0 | 1.09 | 0 | 0 | 0 | 0 | 0 | 0 | 0 | 0 | 0 | 0 | 0 |
| 1.95 | 0 | 0 | 0 | 7.25 | 0.45 | 0 | 0 | 0 | 0 | 0 | 0 | 0 | 0 | 0 | 0 |
| 2.05 | 0 | 0 | 0 | 6.14 | 2.87 | 0 | 0 | 0 | 0 | 0 | 0 | 0 | 0 | 0 | 0 |
| 2.15 | 0 | 0.12 | 0.01 | 1.21 | 4.72 | 0 | 0 | 0 | 0 | 0 | 0 | 0 | 0 | 0 | 0 |
| 2.25 | 0 | 1.09 | 0.13 | 0.09 | 3.92 | 0 | 0 | 0 | 0 | 0 | 0 | 0 | 0 | 0 | 0 |
| 2.35 | 0 | 3.76 | 1.01 | 0.02 | 2.73 | 0 | 0 | 0 | 0 | 0 | 0 | 0 | 0 | 0 | 0 |
| 2.45 | 0 | 6.30 | 2.77 | 0.03 | 1.78 | 0 | 0 | 0 | 0 | 0 | 0 | 0 | 0 | 0 | 0 |
| 2.55 | 0 | 6.31 | 4.20 | 0.08 | 0.95 | 0 | 0 | 0 | 0 | 0 | 0 | 0 | 0 | 0 | 0 |
| 2.65 | 0.01 | 4.62 | 4.63 | 0.14 | 0.49 | 0 | 0 | 0 | 0 | 0 | 0 | 0 | 0 | 0 | 0 |
| 2.75 | 0.03 | 3.02 | 4.02 | 0.21 | 0.28 | 0 | 0 | 0 | 0 | 0 | 0 | 0 | 0 | 0 | 0 |
| 2.85 | 0.14 | 1.66 | 3.13 | 0.35 | 0.22 | 0 | 0 | 0 | 0 | 0 | 0 | 0 | 0 | 0.01 | 0 |
| 2.95 | 0.42 | 0.83 | 2.24 | 0.49 | 0.26 | 0 | 0 | 0 | 0 | 0 | 0 | 0 | 0 | 0.01 | 0 |
| 3.05 | 0.87 | 0.43 | 1.45 | 0.61 | 0.46 | 0 | 0 | 0.02 | 0 | 0 | 0.01 | 0.01 | 0 | 0.09 | 0 |
| 3.15 | 1.25 | 0.20 | 0.90 | 0.81 | 0.59 | 0 | 0.01 | 0.17 | 0 | 0 | 0.01 | 0.05 | 0.04 | 0.16 | 0.01 |
| 3.25 | 1.58 | 0.10 | 0.60 | 1.02 | 0.92 | 0.01 | 0.04 | 0.72 | 0.01 | 0 | 0.12 | 0.34 | 0.13 | 0.55 | 0.05 |
| 3.35 | 1.72 | 0.05 | 0.40 | 0.99 | 1.06 | 0.05 | 0.06 | 1.94 | 0.01 | 0.07 | 0.42 | 1.15 | 0.40 | 1.04 | 0.26 |
| 3.45 | 1.89 | 0.03 | 0.26 | 1.15 | 1.07 | 0.21 | 0.28 | 4.22 | 0.15 | 0.23 | 1.13 | 3.21 | 0.79 | 1.92 | 0.52 |
| 3.55 | 2.05 | 0.01 | 0.22 | 1.07 | 1.02 | 0.79 | 1.01 | 5.96 | 0.59 | 0.76 | 2.32 | 6.06 | 1.13 | 2.93 | 1.29 |
| 3.65 | 2.16 | 0 | 0.23 | 1.00 | 0.87 | 1.64 | 2.09 | 6.98 | 1.13 | 1.47 | 3.25 | 8.22 | 1.90 | 3.39 | 2.01 |
| 3.75 | 2.31 | 0.01 | 0.25 | 0.96 | 0.72 | 3.02 | 3.77 | 6.59 | 2.13 | 2.97 | 3.42 | 7.19 | 2.60 | 3.61 | 2.79 |
| 3.85 | 2.35 | 0.01 | 0.27 | 0.93 | 0.54 | 3.78 | 4.84 | 4.61 | 2.67 | 3.79 | 2.96 | 5.33 | 2.61 | 3.61 | 2.68 |
| 3.95 | 2.17 | 0.03 | 0.24 | 1.03 | 0.53 | 3.35 | 5.03 | 3.08 | 3.40 | 3.56 | 2.15 | 2.95 | 2.50 | 3.10 | 2.58 |
| 4.05 | 1.71 | 0.06 | 0.22 | 1.15 | 0.57 | 2.28 | 3.80 | 1.53 | 3.26 | 2.28 | 1.35 | 1.33 | 1.82 | 2.26 | 2.04 |
| 4.15 | 1.13 | 0.17 | 0.22 | 1.39 | 0.75 | 1.04 | 2.37 | 0.83 | 3.26 | 1.00 | 1.01 | 0.63 | 1.37 | 1.63 | 1.30 |
| 4.25 | 0.78 | 0.30 | 0.29 | 1.56 | 1.07 | 0.41 | 1.00 | 0.30 | 2.75 | 0.48 | 1.21 | 0.24 | 0.80 | 0.95 | 0.74 |
| 4.35 | 0.61 | 0.54 | 0.37 | 1.70 | 1.27 | 0.16 | 0.39 | 0.10 | 2.42 | 0.17 | 1.42 | 0.07 | 0.53 | 0.45 | 0.36 |
| 4.45 | 0.48 | 0.79 | 0.56 | 1.70 | 1.40 | 0.06 | 0.13 | 0.04 | 1.92 | 0.01 | 1.54 | 0.01 | 0.19 | 0.31 | 0.15 |
| 4.55 | 0.45 | 1.00 | 0.84 | 1.51 | 1.39 | 0.01 | 0.13 | 0 | 1.69 | 0.01 | 1.60 | 0.01 | 0.06 | 0.15 | 0.07 |
| 4.65 | 0.45 | 1.01 | 1.08 | 1.31 | 1.30 | 0.01 | 0.17 | 0.01 | 1.14 | 0 | 1.24 | 0 | 0.01 | 0.07 | 0.02 |
| 4.75 | 0.54 | 0.90 | 1.17 | 1.12 | 1.18 | 0 | 0.37 | 0 | 0.88 | 0 | 1.14 | 0 | 0.01 | 0.07 | 0.01 |
| 4.85 | 0.64 | 0.79 | 1.22 | 1.00 | 1.11 | 0 | 0.67 | 0 | 0.67 | 0 | 0.87 | 0 | 0 | 0.13 | 0 |
| 4.95 | 0.75 | 0.75 | 1.10 | 0.85 | 1.12 | 0 | 1.02 | 0 | 0.39 | 0 | 0.80 | 0 | 0.01 | 0.35 | 0 |
| 5.05 | 0.85 | 0.91 | 1.04 | 0.78 | 1.16 | 0 | 1.21 | 0 | 0.27 | 0 | 0.67 | 0 | 0.01 | 0.66 | 0 |
| 5.15 | 0.91 | 1.31 | 1.13 | 0.69 | 1.10 | 0 | 1.42 | 0 | 0.11 | 0 | 0.42 | 0 | 0 | 1.11 | 0 |
| 5.25 | 0.89 | 1.75 | 1.22 | 0.65 | 0.96 | 0 | 1.60 | 0 | 0.16 | 0 | 0.40 | 0 | 0 | 1.41 | 0 |
| 5.35 | 0.96 | 2.03 | 1.32 | 0.58 | 0.79 | 0 | 1.80 | 0 | 0.21 | 0 | 0.24 | 0 | 0 | 1.75 | 0 |
| 5.45 | 0.95 | 2.07 | 1.33 | 0.65 | 0.73 | 0 | 1.69 | 0 | 0.54 | 0.01 | 0.24 | 0 | 0 | 1.76 | 0 |
| 5.55 | 0.86 | 1.87 | 1.30 | 0.74 | 0.77 | 0 | 1.35 | 0 | 0.92 | 0.02 | 0.47 | 0.01 | 0 | 1.68 | 0.01 |
| 5.65 | 0.77 | 1.58 | 1.34 | 0.87 | 0.92 | 0.03 | 1.00 | 0 | 1.44 | 0.05 | 0.86 | 0.02 | 0.03 | 1.35 | 0.01 |
| 5.75 | 0.68 | 1.39 | 1.35 | 1.06 | 1.17 | 0.06 | 0.59 | 0.01 | 1.86 | 0.19 | 1.29 | 0.06 | 0.06 | 1.03 | 0.05 |
| 5.85 | 0.58 | 1.32 | 1.47 | 1.27 | 1.39 | 0.20 | 0.37 | 0.03 | 2.07 | 0.22 | 1.58 | 0.12 | 0.17 | 0.67 | 0.16 |
| 5.95 | 0.62 | 1.24 | 1.58 | 1.45 | 1.54 | 0.38 | 0.31 | 0.10 | 2.08 | 0.37 | 2.02 | 0.26 | 0.41 | 0.47 | 0.26 |

At 1300 K:

| r (Å) | O–O | O–Sr | O–Ba | O–Hg | O–Pb | Sr–Sr | Sr–Ba | Sr–Hg | Sr–Pb | Ba–Ba | Ba–Hg | Ba–Pb | Hg–Hg | Hg–Pb | Pb–Pb |
| --- | --- | --- | --- | --- | --- | --- | --- | --- | --- | --- | --- | --- | --- | --- | --- |
| 1.75 | 0 | 0 | 0 | 0.03 | 0 | 0 | 0 | 0 | 0 | 0 | 0 | 0 | 0 | 0 | 0 |
| 1.85 | 0 | 0 | 0 | 1.61 | 0.03 | 0 | 0 | 0 | 0 | 0 | 0 | 0 | 0 | 0 | 0 |
| 1.95 | 0 | 0 | 0 | 6.24 | 0.69 | 0 | 0 | 0 | 0 | 0 | 0 | 0 | 0 | 0 | 0 |
| 2.05 | 0 | 0.03 | 0.01 | 5.71 | 2.97 | 0 | 0 | 0 | 0 | 0 | 0 | 0 | 0 | 0 | 0 |
| 2.15 | 0 | 0.41 | 0.03 | 1.92 | 4.24 | 0 | 0 | 0 | 0 | 0 | 0 | 0 | 0 | 0 | 0 |
| 2.25 | 0 | 1.91 | 0.37 | 0.41 | 3.79 | 0 | 0 | 0 | 0 | 0 | 0 | 0 | 0 | 0 | 0 |
| 2.35 | 0 | 4.02 | 1.31 | 0.12 | 2.66 | 0 | 0 | 0 | 0 | 0 | 0 | 0 | 0 | 0 | 0 |
| 2.45 | 0 | 5.22 | 2.77 | 0.12 | 1.66 | 0 | 0 | 0 | 0 | 0 | 0 | 0 | 0 | 0 | 0 |
| 2.55 | 0.01 | 5.27 | 3.94 | 0.12 | 1.02 | 0 | 0 | 0 | 0 | 0 | 0 | 0 | 0 | 0 | 0 |
| 2.65 | 0.02 | 4.07 | 4.16 | 0.21 | 0.68 | 0 | 0 | 0 | 0 | 0 | 0 | 0 | 0 | 0 | 0 |
| 2.75 | 0.08 | 2.78 | 3.69 | 0.36 | 0.48 | 0 | 0 | 0 | 0 | 0 | 0 | 0 | 0 | 0 | 0 |
| 2.85 | 0.25 | 2.00 | 2.93 | 0.42 | 0.42 | 0 | 0 | 0 | 0 | 0 | 0 | 0 | 0 | 0.01 | 0 |
| 2.95 | 0.49 | 1.16 | 2.20 | 0.47 | 0.43 | 0 | 0 | 0.04 | 0 | 0 | 0 | 0 | 0.08 | 0.12 | 0 |
| 3.05 | 0.87 | 0.70 | 1.60 | 0.61 | 0.53 | 0 | 0.01 | 0.15 | 0 | 0 | 0.02 | 0.03 | 0.08 | 0.21 | 0 |
| 3.15 | 1.15 | 0.41 | 1.07 | 0.68 | 0.68 | 0.01 | 0.03 | 0.49 | 0 | 0 | 0.17 | 0.18 | 0.17 | 0.47 | 0.12 |
| 3.25 | 1.60 | 0.27 | 0.76 | 0.80 | 0.78 | 0 | 0.05 | 1.11 | 0.03 | 0.03 | 0.41 | 0.61 | 0.37 | 1.12 | 0.15 |
| 3.35 | 1.67 | 0.14 | 0.51 | 0.88 | 0.94 | 0.11 | 0.18 | 2.38 | 0.13 | 0.11 | 0.80 | 1.70 | 0.61 | 1.55 | 0.43 |
| 3.45 | 1.87 | 0.11 | 0.41 | 0.93 | 0.94 | 0.38 | 0.62 | 3.83 | 0.34 | 0.29 | 1.60 | 3.09 | 1.00 | 2.08 | 0.66 |
| 3.55 | 1.99 | 0.07 | 0.31 | 1.04 | 0.93 | 0.84 | 1.25 | 4.77 | 0.73 | 0.70 | 2.42 | 4.74 | 1.18 | 2.60 | 1.41 |
| 3.65 | 2.00 | 0.06 | 0.28 | 0.96 | 0.80 | 1.96 | 2.02 | 5.87 | 1.32 | 1.43 | 2.65 | 6.36 | 1.57 | 3.02 | 1.71 |
| 3.75 | 2.09 | 0.05 | 0.24 | 1.03 | 0.72 | 2.48 | 3.10 | 5.33 | 1.80 | 2.40 | 2.88 | 6.33 | 2.06 | 3.03 | 1.89 |
| 3.85 | 2.06 | 0.05 | 0.26 | 1.16 | 0.66 | 2.54 | 3.91 | 4.45 | 2.41 | 2.99 | 2.71 | 5.16 | 1.93 | 3.08 | 2.20 |
| 3.95 | 2.03 | 0.07 | 0.25 | 1.14 | 0.66 | 2.76 | 4.25 | 3.25 | 3.21 | 2.87 | 2.02 | 3.58 | 1.83 | 2.48 | 2.16 |
| 4.05 | 1.69 | 0.13 | 0.23 | 1.22 | 0.71 | 2.13 | 3.56 | 2.48 | 3.16 | 2.47 | 1.51 | 2.18 | 1.54 | 2.08 | 1.91 |
| 4.15 | 1.32 | 0.21 | 0.28 | 1.39 | 0.80 | 1.54 | 2.82 | 1.48 | 2.96 | 1.61 | 1.27 | 1.48 | 1.32 | 1.59 | 1.48 |
| 4.25 | 0.98 | 0.32 | 0.35 | 1.42 | 0.96 | 1.07 | 1.69 | 0.76 | 2.78 | 1.01 | 1.12 | 0.78 | 1.23 | 1.15 | 1.15 |
| 4.35 | 0.75 | 0.46 | 0.41 | 1.50 | 1.11 | 0.58 | 0.86 | 0.43 | 2.62 | 0.45 | 1.47 | 0.33 | 0.77 | 0.81 | 0.75 |
| 4.45 | 0.59 | 0.65 | 0.54 | 1.45 | 1.23 | 0.20 | 0.55 | 0.19 | 2.07 | 0.23 | 1.51 | 0.13 | 0.55 | 0.62 | 0.42 |
| 4.55 | 0.54 | 0.78 | 0.74 | 1.39 | 1.31 | 0.16 | 0.36 | 0.11 | 1.67 | 0.10 | 1.42 | 0.07 | 0.33 | 0.33 | 0.24 |
| 4.65 | 0.56 | 0.86 | 0.91 | 1.23 | 1.28 | 0.03 | 0.42 | 0.04 | 1.18 | 0.03 | 1.22 | 0.03 | 0.14 | 0.21 | 0.14 |
| 4.75 | 0.61 | 0.90 | 1.03 | 1.16 | 1.21 | 0.01 | 0.48 | 0.01 | 0.88 | 0.01 | 1.07 | 0.01 | 0.11 | 0.21 | 0.04 |
| 4.85 | 0.67 | 0.92 | 1.18 | 1.10 | 1.17 | 0.01 | 0.68 | 0 | 0.68 | 0 | 0.97 | 0 | 0.06 | 0.35 | 0.01 |
| 4.95 | 0.76 | 1.01 | 1.21 | 0.98 | 1.18 | 0 | 0.88 | 0.01 | 0.55 | 0 | 0.79 | 0 | 0.02 | 0.36 | 0.01 |
| 5.05 | 0.83 | 1.12 | 1.23 | 0.89 | 1.10 | 0 | 1.10 | 0 | 0.41 | 0 | 0.62 | 0 | 0.02 | 0.78 | 0 |
| 5.15 | 0.87 | 1.29 | 1.21 | 0.80 | 1.03 | 0 | 1.25 | 0 | 0.29 | 0.01 | 0.56 | 0 | 0 | 0.95 | 0 |
| 5.25 | 0.91 | 1.61 | 1.17 | 0.77 | 1.01 | 0 | 1.43 | 0 | 0.29 | 0.01 | 0.52 | 0 | 0 | 1.29 | 0 |
| 5.35 | 0.89 | 1.82 | 1.21 | 0.69 | 0.89 | 0 | 1.42 | 0 | 0.42 | 0.01 | 0.38 | 0.02 | 0 | 1.43 | 0 |
| 5.45 | 0.88 | 1.88 | 1.25 | 0.79 | 0.87 | 0.01 | 1.36 | 0 | 0.66 | 0.04 | 0.47 | 0.03 | 0 | 1.48 | 0.02 |
| 5.55 | 0.82 | 1.78 | 1.28 | 0.79 | 0.88 | 0.04 | 1.33 | 0.01 | 0.88 | 0.06 | 0.58 | 0.03 | 0.03 | 1.40 | 0.02 |
| 5.65 | 0.77 | 1.66 | 1.33 | 0.91 | 0.99 | 0.09 | 1.01 | 0.02 | 1.22 | 0.09 | 0.68 | 0.07 | 0.04 | 1.18 | 0.03 |
| 5.75 | 0.71 | 1.45 | 1.29 | 1.07 | 1.07 | 0.11 | 0.89 | 0.04 | 1.58 | 0.21 | 1.09 | 0.15 | 0.08 | 1.06 | 0.10 |
| 5.85 | 0.66 | 1.30 | 1.40 | 1.15 | 1.19 | 0.17 | 0.72 | 0.11 | 1.79 | 0.27 | 1.33 | 0.24 | 0.22 | 0.89 | 0.19 |
| 5.95 | 0.65 | 1.21 | 1.46 | 1.25 | 1.27 | 0.36 | 0.65 | 0.20 | 1.85 | 0.38 | 1.87 | 0.37 | 0.40 | 0.70 | 0.36 |

At 1625 K:

| r (Å) | O–O | O–Sr | O–Ba | O–Hg | O–Pb | Sr–Sr | Sr–Ba | Sr–Hg | Sr–Pb | Ba–Ba | Ba–Hg | Ba–Pb | Hg–Hg | Hg–Pb | Pb–Pb |
| --- | --- | --- | --- | --- | --- | --- | --- | --- | --- | --- | --- | --- | --- | --- | --- |
| 1.75 | 0 | 0 | 0 | 0.05 | 0 | 0 | 0 | 0 | 0 | 0 | 0 | 0 | 0 | 0 | 0 |
| 1.85 | 0 | 0 | 0 | 1.82 | 0.07 | 0 | 0 | 0 | 0 | 0 | 0 | 0 | 0 | 0 | 0 |
| 1.95 | 0 | 0 | 0 | 5.90 | 0.95 | 0 | 0 | 0 | 0 | 0 | 0 | 0 | 0 | 0 | 0 |
| 2.05 | 0 | 0.04 | 0.01 | 5.48 | 3.00 | 0 | 0 | 0 | 0 | 0 | 0 | 0 | 0 | 0 | 0 |
| 2.15 | 0 | 0.66 | 0.08 | 2.34 | 4.36 | 0 | 0 | 0 | 0 | 0 | 0 | 0 | 0 | 0 | 0 |
| 2.25 | 0 | 2.22 | 0.52 | 0.60 | 3.69 | 0 | 0 | 0 | 0 | 0 | 0 | 0 | 0 | 0 | 0 |
| 2.35 | 0 | 3.91 | 1.65 | 0.22 | 2.58 | 0 | 0 | 0 | 0 | 0 | 0 | 0 | 0 | 0 | 0 |
| 2.45 | 0 | 4.97 | 2.81 | 0.14 | 1.47 | 0 | 0 | 0 | 0 | 0 | 0 | 0 | 0 | 0 | 0 |
| 2.55 | 0.02 | 4.79 | 3.66 | 0.19 | 0.93 | 0 | 0 | 0 | 0 | 0 | 0 | 0 | 0 | 0 | 0 |
| 2.65 | 0.05 | 3.96 | 3.55 | 0.28 | 0.72 | 0 | 0 | 0 | 0 | 0 | 0 | 0 | 0 | 0 | 0 |
| 2.75 | 0.13 | 2.73 | 3.52 | 0.29 | 0.54 | 0 | 0 | 0 | 0 | 0 | 0 | 0 | 0.02 | 0.01 | 0 |
| 2.85 | 0.33 | 1.91 | 2.86 | 0.36 | 0.53 | 0 | 0 | 0.02 | 0 | 0 | 0 | 0 | 0.04 | 0.03 | 0 |
| 2.95 | 0.60 | 1.20 | 2.07 | 0.47 | 0.48 | 0 | 0 | 0.06 | 0 | 0 | 0.02 | 0.01 | 0.02 | 0.11 | 0 |
| 3.05 | 0.86 | 0.79 | 1.77 | 0.49 | 0.58 | 0 | 0.01 | 0.24 | 0.02 | 0.02 | 0.05 | 0.03 | 0.14 | 0.25 | 0.05 |
| 3.15 | 1.17 | 0.56 | 1.17 | 0.60 | 0.63 | 0.06 | 0.02 | 0.75 | 0.01 | 0.01 | 0.22 | 0.27 | 0.28 | 0.55 | 0.06 |
| 3.25 | 1.50 | 0.36 | 0.85 | 0.73 | 0.74 | 0.11 | 0.08 | 1.06 | 0.10 | 0.03 | 0.55 | 0.72 | 0.42 | 1.05 | 0.21 |
| 3.35 | 1.66 | 0.29 | 0.71 | 0.75 | 0.82 | 0.20 | 0.24 | 2.29 | 0.16 | 0.13 | 1.02 | 1.72 | 0.73 | 1.54 | 0.39 |
| 3.45 | 1.83 | 0.17 | 0.47 | 0.85 | 0.86 | 0.38 | 0.63 | 3.51 | 0.46 | 0.31 | 1.50 | 2.95 | 0.92 | 2.21 | 0.68 |
| 3.55 | 1.88 | 0.14 | 0.40 | 0.93 | 0.81 | 0.84 | 1.22 | 4.45 | 0.85 | 0.73 | 2.05 | 4.57 | 1.22 | 2.39 | 1.09 |
| 3.65 | 1.90 | 0.10 | 0.34 | 1.01 | 0.73 | 1.71 | 2.12 | 5.16 | 1.33 | 1.62 | 2.65 | 5.63 | 1.17 | 2.63 | 1.52 |
| 3.75 | 1.86 | 0.08 | 0.31 | 1.07 | 0.81 | 2.05 | 2.71 | 5.00 | 1.80 | 1.69 | 2.59 | 5.59 | 1.73 | 2.94 | 1.94 |
| 3.85 | 1.92 | 0.07 | 0.26 | 1.14 | 0.75 | 2.36 | 3.46 | 4.33 | 2.34 | 2.45 | 2.32 | 4.99 | 1.49 | 2.54 | 2.02 |
| 3.95 | 1.92 | 0.12 | 0.25 | 1.14 | 0.69 | 2.39 | 3.68 | 3.49 | 2.78 | 2.46 | 2.13 | 3.65 | 1.78 | 2.45 | 1.98 |
| 4.05 | 1.64 | 0.17 | 0.27 | 1.30 | 0.74 | 2.00 | 3.53 | 2.55 | 3.20 | 2.46 | 1.79 | 2.68 | 1.61 | 1.99 | 1.97 |
| 4.15 | 1.38 | 0.24 | 0.31 | 1.32 | 0.93 | 1.58 | 2.68 | 1.77 | 3.07 | 1.90 | 1.63 | 1.74 | 1.38 | 1.72 | 1.50 |
| 4.25 | 1.02 | 0.37 | 0.37 | 1.34 | 1.02 | 1.39 | 1.92 | 1.16 | 2.76 | 1.22 | 1.56 | 1.13 | 1.15 | 1.36 | 1.24 |
| 4.35 | 0.83 | 0.45 | 0.47 | 1.41 | 1.08 | 0.82 | 1.42 | 0.71 | 2.22 | 0.86 | 1.37 | 0.59 | 1.07 | 1.12 | 0.80 |
| 4.45 | 0.74 | 0.57 | 0.54 | 1.37 | 1.14 | 0.39 | 0.84 | 0.47 | 2.06 | 0.51 | 1.45 | 0.38 | 0.74 | 0.70 | 0.68 |
| 4.55 | 0.65 | 0.64 | 0.64 | 1.44 | 1.26 | 0.25 | 0.73 | 0.22 | 1.68 | 0.23 | 1.27 | 0.24 | 0.48 | 0.53 | 0.41 |
| 4.65 | 0.65 | 0.79 | 0.90 | 1.33 | 1.26 | 0.18 | 0.59 | 0.10 | 1.19 | 0.08 | 1.13 | 0.10 | 0.29 | 0.38 | 0.20 |
| 4.75 | 0.68 | 0.85 | 0.95 | 1.22 | 1.21 | 0.12 | 0.56 | 0.06 | 0.97 | 0.03 | 0.97 | 0.04 | 0.18 | 0.36 | 0.06 |
| 4.85 | 0.71 | 0.91 | 1.02 | 1.15 | 1.21 | 0.03 | 0.77 | 0.05 | 0.81 | 0.03 | 0.86 | 0.01 | 0.08 | 0.44 | 0.07 |
| 4.95 | 0.78 | 1.06 | 1.15 | 1.08 | 1.17 | 0.01 | 0.89 | 0.02 | 0.63 | 0 | 0.79 | 0.01 | 0.07 | 0.57 | 0.06 |
| 5.05 | 0.86 | 1.19 | 1.17 | 0.97 | 1.14 | 0.02 | 1.03 | 0.01 | 0.45 | 0.01 | 0.74 | 0.01 | 0.03 | 0.75 | 0.01 |
| 5.15 | 0.88 | 1.34 | 1.24 | 0.87 | 1.03 | 0 | 1.17 | 0 | 0.48 | 0.01 | 0.59 | 0.01 | 0.02 | 0.95 | 0.01 |
| 5.25 | 0.89 | 1.61 | 1.26 | 0.88 | 1.01 | 0.01 | 1.21 | 0 | 0.53 | 0.04 | 0.59 | 0.01 | 0 | 1.13 | 0 |
| 5.35 | 0.85 | 1.70 | 1.15 | 0.83 | 0.92 | 0.02 | 1.21 | 0.01 | 0.47 | 0.03 | 0.48 | 0.01 | 0 | 1.20 | 0.01 |
| 5.45 | 0.85 | 1.71 | 1.31 | 0.81 | 0.92 | 0.01 | 1.19 | 0 | 0.73 | 0.04 | 0.66 | 0.04 | 0.01 | 1.22 | 0.01 |
| 5.55 | 0.82 | 1.73 | 1.26 | 0.84 | 0.92 | 0.02 | 1.06 | 0.01 | 0.87 | 0.08 | 0.67 | 0.08 | 0.02 | 1.29 | 0.06 |
| 5.65 | 0.76 | 1.59 | 1.28 | 0.92 | 0.95 | 0.08 | 1.02 | 0.04 | 1.15 | 0.14 | 0.86 | 0.10 | 0.05 | 1.11 | 0.08 |
| 5.75 | 0.75 | 1.41 | 1.32 | 1.00 | 1.05 | 0.10 | 1.00 | 0.06 | 1.36 | 0.18 | 1.08 | 0.14 | 0.11 | 1.10 | 0.15 |
| 5.85 | 0.70 | 1.29 | 1.32 | 1.09 | 1.09 | 0.24 | 0.86 | 0.15 | 1.56 | 0.22 | 1.35 | 0.21 | 0.22 | 0.91 | 0.17 |
| 5.95 | 0.73 | 1.23 | 1.45 | 1.17 | 1.23 | 0.31 | 0.83 | 0.22 | 1.55 | 0.38 | 1.42 | 0.37 | 0.33 | 0.90 | 0.27 |

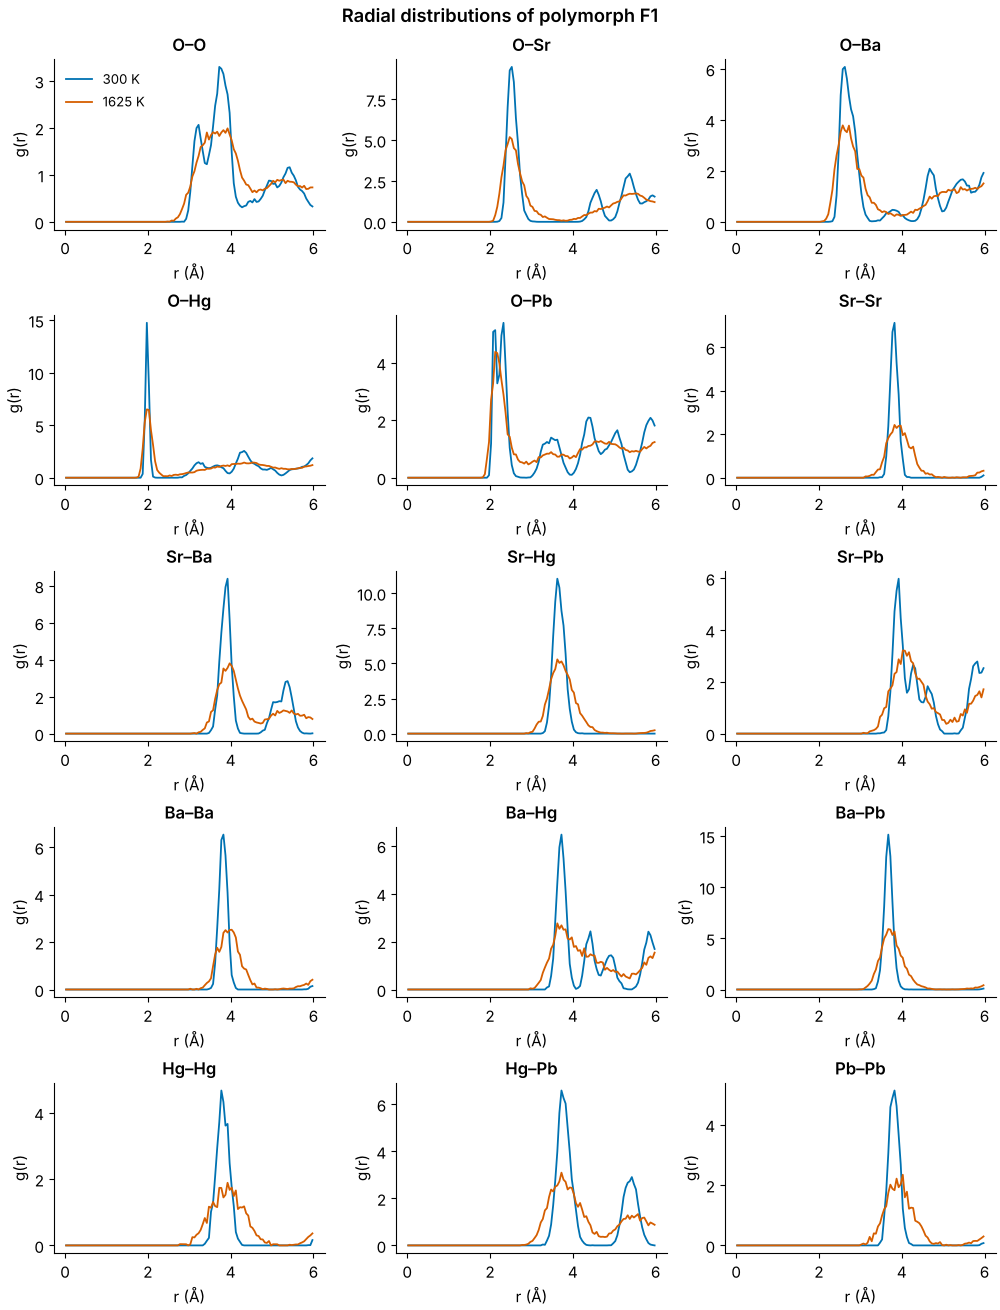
The radial distribution of each pair of elements in polymorph F1, at 300 and 1625 K.

The number of neighbours is the integral of 4πr²ρ g(r) out to the minimum after the first peak, on the finer steps. A peak under 0.8 doesn't count, and a pair is left out unless g(r), smoothed, then falls to under 1 and under 0.6 of the peak within the range gathered.

| T (K) | Pair | Peak (Å) | Height | Minimum (Å) | Of the second round the first | Of the first round the second |
| --- | --- | --- | --- | --- | --- | --- |
| 625 | O–O | 3.78 | 2.6 | 4.45 | 9.98 | 9.98 |
| 950 | O–O | 3.83 | 2.4 | 4.60 | 10.48 | 10.48 |
| 1300 | O–O | 3.73 | 2.1 | 4.60 | 10.31 | 10.31 |
| 1625 | O–O | 3.93 | 2.0 | 4.65 | 10.24 | 10.24 |
| 300 | O–Sr | 2.53 | 9.5 | 3.30 | 1.50 | 6.00 |
| 625 | O–Sr | 2.53 | 7.6 | 3.60 | 1.50 | 6.00 |
| 950 | O–Sr | 2.53 | 6.5 | 3.65 | 1.50 | 6.00 |
| 1300 | O–Sr | 2.48 | 5.4 | 3.80 | 1.50 | 6.01 |
| 1625 | O–Sr | 2.48 | 5.2 | 3.80 | 1.50 | 5.98 |
| 300 | O–Ba | 2.62 | 6.1 | 3.35 | 1.50 | 6.00 |
| 625 | O–Ba | 2.62 | 5.4 | 3.55 | 1.54 | 6.16 |
| 950 | O–Ba | 2.68 | 4.7 | 4.10 | 1.70 | 6.79 |
| 1300 | O–Ba | 2.62 | 4.2 | 4.05 | 1.67 | 6.70 |
| 1625 | O–Ba | 2.58 | 3.8 | 4.00 | 1.65 | 6.60 |
| 300 | O–Hg | 1.98 | 14.7 | 2.35 | 0.50 | 2.00 |
| 625 | O–Hg | 1.98 | 10.5 | 2.40 | 0.50 | 2.00 |
| 950 | O–Hg | 1.98 | 8.6 | 2.40 | 0.50 | 2.00 |
| 1300 | O–Hg | 1.98 | 7.1 | 2.45 | 0.51 | 2.02 |
| 1625 | O–Hg | 1.98 | 6.5 | 2.50 | 0.51 | 2.05 |
| 300 | O–Pb | 2.33 | 5.4 | 2.85 | 0.75 | 3.00 |
| 625 | O–Pb | 2.12 | 4.6 | 2.90 | 0.75 | 3.00 |
| 950 | O–Pb | 2.12 | 4.8 | 2.90 | 0.75 | 3.00 |
| 1300 | O–Pb | 2.18 | 4.5 | 2.90 | 0.75 | 3.01 |
| 1625 | O–Pb | 2.12 | 4.4 | 2.95 | 0.76 | 3.02 |
| 300 | Sr–Sr | 3.83 | 7.1 | 4.35 | 2.00 | 2.00 |
| 625 | Sr–Sr | 3.78 | 4.7 | 4.55 | 2.00 | 2.00 |
| 950 | Sr–Sr | 3.88 | 3.9 | 4.85 | 2.00 | 2.00 |
| 1300 | Sr–Sr | 3.93 | 3.1 | 5.00 | 2.00 | 2.00 |
| 1625 | Sr–Sr | 3.83 | 2.4 | 5.20 | 2.00 | 2.00 |
| 300 | Sr–Ba | 3.93 | 8.4 | 4.45 | 3.00 | 3.00 |
| 625 | Sr–Ba | 3.93 | 6.4 | 4.50 | 3.00 | 3.00 |
| 950 | Sr–Ba | 3.93 | 5.4 | 4.55 | 3.01 | 3.01 |
| 1300 | Sr–Ba | 3.93 | 4.3 | 4.60 | 3.04 | 3.04 |
| 1625 | Sr–Ba | 3.98 | 3.8 | 4.70 | 3.11 | 3.11 |
| 300 | Sr–Hg | 3.62 | 11.0 | 4.40 | 4.00 | 4.00 |
| 625 | Sr–Hg | 3.68 | 8.4 | 4.70 | 4.00 | 4.00 |
| 950 | Sr–Hg | 3.62 | 7.2 | 4.80 | 4.00 | 4.00 |
| 1300 | Sr–Hg | 3.62 | 5.9 | 5.20 | 4.00 | 4.00 |
| 1625 | Sr–Hg | 3.62 | 5.3 | 5.25 | 4.00 | 4.00 |
| 300 | Sr–Pb | 3.93 | 6.0 | 5.15 | 4.00 | 4.00 |
| 625 | Sr–Pb | 3.93 | 4.0 | 5.25 | 4.00 | 4.00 |
| 950 | Sr–Pb | 3.98 | 3.5 | 5.20 | 3.99 | 3.99 |
| 1300 | Sr–Pb | 3.93 | 3.3 | 5.20 | 3.99 | 3.99 |
| 1625 | Sr–Pb | 4.03 | 3.2 | 5.15 | 3.88 | 3.88 |
| 300 | Ba–Ba | 3.83 | 6.5 | 4.30 | 2.00 | 2.00 |
| 625 | Ba–Ba | 3.83 | 5.2 | 4.45 | 2.00 | 2.00 |
| 950 | Ba–Ba | 3.88 | 4.1 | 4.75 | 2.00 | 2.00 |
| 1300 | Ba–Ba | 3.83 | 3.2 | 4.95 | 2.00 | 2.00 |
| 1625 | Ba–Ba | 4.03 | 2.5 | 5.05 | 2.00 | 2.00 |
| 300 | Ba–Hg | 3.73 | 6.5 | 4.10 | 2.00 | 2.00 |
| 625 | Ba–Hg | 3.73 | 4.3 | 4.15 | 2.02 | 2.02 |
| 1300 | Ba–Hg | 3.83 | 3.0 | 5.40 | 3.99 | 3.99 |
| 1625 | Ba–Hg | 3.62 | 2.8 | 5.35 | 3.89 | 3.89 |
| 300 | Ba–Pb | 3.68 | 15.1 | 4.40 | 4.00 | 4.00 |
| 625 | Ba–Pb | 3.68 | 9.7 | 4.65 | 4.00 | 4.00 |
| 950 | Ba–Pb | 3.68 | 8.6 | 4.75 | 4.00 | 4.00 |
| 1300 | Ba–Pb | 3.73 | 6.9 | 4.95 | 4.00 | 4.00 |
| 1625 | Ba–Pb | 3.68 | 5.9 | 5.10 | 4.00 | 4.00 |
| 300 | Hg–Hg | 3.78 | 4.7 | 4.45 | 2.00 | 2.00 |
| 625 | Hg–Hg | 3.78 | 3.1 | 4.75 | 2.00 | 2.00 |
| 950 | Hg–Hg | 3.93 | 2.7 | 5.20 | 2.00 | 2.00 |
| 1300 | Hg–Hg | 3.73 | 2.2 | 5.25 | 2.00 | 2.00 |
| 1625 | Hg–Hg | 3.93 | 1.9 | 5.30 | 2.00 | 2.00 |
| 300 | Hg–Pb | 3.73 | 6.6 | 4.65 | 3.00 | 3.00 |
| 625 | Hg–Pb | 3.78 | 4.6 | 4.75 | 3.00 | 3.00 |
| 950 | Hg–Pb | 3.83 | 3.8 | 4.75 | 3.00 | 3.00 |
| 1300 | Hg–Pb | 3.83 | 3.3 | 4.70 | 2.97 | 2.97 |
| 1625 | Hg–Pb | 3.73 | 3.1 | 4.75 | 2.96 | 2.96 |
| 300 | Pb–Pb | 3.83 | 5.1 | 4.40 | 2.00 | 2.00 |
| 625 | Pb–Pb | 3.78 | 3.8 | 4.65 | 2.00 | 2.00 |
| 950 | Pb–Pb | 3.78 | 2.9 | 4.90 | 2.00 | 2.00 |
| 1300 | Pb–Pb | 3.83 | 2.5 | 5.15 | 2.00 | 2.00 |
| 1625 | Pb–Pb | 4.03 | 2.3 | 5.35 | 2.00 | 2.00 |

### Vibrational spectra

Each element's spectrum is the power of the Fourier transform of its velocities, in overlapping windows of 4 ps, with the frequencies corrected for the time step. For comparison the 864 harmonic modes of the same box were found at 0 K by finite displacements, up to 19.8 THz, and none is imaginary beyond 0.3i THz. The difference between the two is from expansion and anharmonic motion.

The spectrum of O in 1/THz, smoothed by a Gaussian of σ = 0.30 THz, up to 22.8 THz and without the empty rows:

| THz | Harmonic | 300 K | 625 K | 950 K | 1300 K | 1625 K |
| --- | --- | --- | --- | --- | --- | --- |
| 0.25 | 0.001 | 0.001 | 0.001 | 0.001 | 0.001 | 0.002 |
| 0.75 | 0.005 | 0.006 | 0.006 | 0.007 | 0.008 | 0.011 |
| 1.25 | 0.015 | 0.015 | 0.017 | 0.018 | 0.020 | 0.023 |
| 1.75 | 0.020 | 0.021 | 0.023 | 0.023 | 0.025 | 0.027 |
| 2.25 | 0.021 | 0.022 | 0.022 | 0.023 | 0.024 | 0.028 |
| 2.75 | 0.015 | 0.016 | 0.017 | 0.019 | 0.023 | 0.028 |
| 3.25 | 0.011 | 0.012 | 0.015 | 0.019 | 0.026 | 0.032 |
| 3.75 | 0.012 | 0.013 | 0.016 | 0.023 | 0.032 | 0.040 |
| 4.25 | 0.011 | 0.013 | 0.017 | 0.027 | 0.039 | 0.048 |
| 4.75 | 0.009 | 0.013 | 0.021 | 0.035 | 0.050 | 0.059 |
| 5.25 | 0.006 | 0.014 | 0.031 | 0.051 | 0.066 | 0.074 |
| 5.75 | 0.002 | 0.029 | 0.058 | 0.078 | 0.088 | 0.094 |
| 6.25 | 0.035 | 0.085 | 0.099 | 0.106 | 0.111 | 0.108 |
| 6.75 | 0.149 | 0.147 | 0.132 | 0.125 | 0.122 | 0.115 |
| 7.25 | 0.200 | 0.144 | 0.142 | 0.139 | 0.127 | 0.115 |
| 7.75 | 0.137 | 0.144 | 0.149 | 0.142 | 0.122 | 0.109 |
| 8.25 | 0.162 | 0.175 | 0.152 | 0.126 | 0.106 | 0.097 |
| 8.75 | 0.211 | 0.153 | 0.121 | 0.098 | 0.090 | 0.085 |
| 9.25 | 0.107 | 0.099 | 0.087 | 0.081 | 0.079 | 0.076 |
| 9.75 | 0.080 | 0.074 | 0.074 | 0.075 | 0.073 | 0.068 |
| 10.25 | 0.062 | 0.075 | 0.076 | 0.073 | 0.067 | 0.063 |
| 10.75 | 0.085 | 0.084 | 0.077 | 0.068 | 0.059 | 0.056 |
| 11.25 | 0.094 | 0.080 | 0.063 | 0.053 | 0.048 | 0.048 |
| 11.75 | 0.059 | 0.046 | 0.038 | 0.037 | 0.038 | 0.041 |
| 12.25 | 0.017 | 0.018 | 0.021 | 0.026 | 0.031 | 0.034 |
| 12.75 | 0.001 | 0.008 | 0.014 | 0.020 | 0.027 | 0.031 |
| 13.25 | 0.000 | 0.006 | 0.012 | 0.018 | 0.026 | 0.029 |
| 13.75 | 0.000 | 0.006 | 0.012 | 0.020 | 0.029 | 0.031 |
| 14.25 | 0.000 | 0.007 | 0.015 | 0.025 | 0.035 | 0.036 |
| 14.75 | 0.000 | 0.012 | 0.026 | 0.035 | 0.042 | 0.040 |
| 15.25 | 0.006 | 0.037 | 0.047 | 0.043 | 0.042 | 0.043 |
| 15.75 | 0.066 | 0.065 | 0.052 | 0.043 | 0.043 | 0.044 |
| 16.25 | 0.073 | 0.044 | 0.045 | 0.048 | 0.049 | 0.046 |
| 16.75 | 0.036 | 0.053 | 0.059 | 0.055 | 0.049 | 0.045 |
| 17.25 | 0.089 | 0.072 | 0.056 | 0.053 | 0.044 | 0.041 |
| 17.75 | 0.045 | 0.043 | 0.044 | 0.050 | 0.038 | 0.034 |
| 18.25 | 0.032 | 0.049 | 0.053 | 0.042 | 0.028 | 0.025 |
| 18.75 | 0.075 | 0.054 | 0.041 | 0.026 | 0.018 | 0.017 |
| 19.25 | 0.038 | 0.025 | 0.019 | 0.014 | 0.012 | 0.012 |
| 19.75 | 0.010 | 0.011 | 0.009 | 0.008 | 0.008 | 0.008 |
| 20.25 | 0.002 | 0.004 | 0.005 | 0.005 | 0.005 | 0.006 |
| 20.75 | 0.000 | 0.002 | 0.003 | 0.003 | 0.004 | 0.004 |
| 21.25 | 0.000 | 0.001 | 0.002 | 0.002 | 0.003 | 0.003 |
| 21.75 | 0.000 | 0.001 | 0.001 | 0.002 | 0.003 | 0.003 |
| 22.25 | 0.000 | 0.000 | 0.001 | 0.001 | 0.002 | 0.002 |
| 22.75 | 0.000 | 0.000 | 0.001 | 0.001 | 0.002 | 0.002 |

The spectrum of Sr in 1/THz, smoothed by a Gaussian of σ = 0.30 THz, up to 22.8 THz and without the empty rows:

| THz | Harmonic | 300 K | 625 K | 950 K | 1300 K | 1625 K |
| --- | --- | --- | --- | --- | --- | --- |
| 0.25 | 0.005 | 0.003 | 0.003 | 0.003 | 0.005 | 0.007 |
| 0.75 | 0.017 | 0.025 | 0.024 | 0.025 | 0.030 | 0.038 |
| 1.25 | 0.051 | 0.056 | 0.063 | 0.065 | 0.071 | 0.081 |
| 1.75 | 0.068 | 0.067 | 0.086 | 0.088 | 0.101 | 0.115 |
| 2.25 | 0.083 | 0.089 | 0.110 | 0.123 | 0.146 | 0.152 |
| 2.75 | 0.135 | 0.134 | 0.141 | 0.166 | 0.191 | 0.201 |
| 3.25 | 0.159 | 0.182 | 0.211 | 0.234 | 0.278 | 0.285 |
| 3.75 | 0.312 | 0.323 | 0.338 | 0.347 | 0.343 | 0.326 |
| 4.25 | 0.385 | 0.364 | 0.332 | 0.338 | 0.299 | 0.284 |
| 4.75 | 0.316 | 0.326 | 0.288 | 0.259 | 0.201 | 0.188 |
| 5.25 | 0.243 | 0.186 | 0.156 | 0.121 | 0.104 | 0.095 |
| 5.75 | 0.034 | 0.044 | 0.054 | 0.052 | 0.055 | 0.053 |
| 6.25 | 0.013 | 0.033 | 0.040 | 0.037 | 0.036 | 0.036 |
| 6.75 | 0.049 | 0.043 | 0.035 | 0.028 | 0.025 | 0.026 |
| 7.25 | 0.041 | 0.029 | 0.026 | 0.022 | 0.020 | 0.020 |
| 7.75 | 0.018 | 0.020 | 0.019 | 0.018 | 0.016 | 0.015 |
| 8.25 | 0.017 | 0.019 | 0.016 | 0.013 | 0.013 | 0.012 |
| 8.75 | 0.019 | 0.014 | 0.011 | 0.010 | 0.010 | 0.010 |
| 9.25 | 0.006 | 0.007 | 0.007 | 0.008 | 0.008 | 0.008 |
| 9.75 | 0.003 | 0.004 | 0.006 | 0.007 | 0.007 | 0.007 |
| 10.25 | 0.003 | 0.005 | 0.006 | 0.006 | 0.006 | 0.006 |
| 10.75 | 0.005 | 0.006 | 0.006 | 0.006 | 0.005 | 0.005 |
| 11.25 | 0.005 | 0.006 | 0.005 | 0.005 | 0.004 | 0.004 |
| 11.75 | 0.004 | 0.004 | 0.004 | 0.003 | 0.003 | 0.004 |
| 12.25 | 0.002 | 0.002 | 0.002 | 0.002 | 0.003 | 0.003 |
| 12.75 | 0.000 | 0.001 | 0.001 | 0.002 | 0.002 | 0.002 |
| 13.25 | 0.000 | 0.001 | 0.001 | 0.001 | 0.002 | 0.002 |
| 13.75 | 0.000 | 0.000 | 0.001 | 0.001 | 0.002 | 0.002 |
| 14.25 | 0.000 | 0.000 | 0.001 | 0.001 | 0.001 | 0.002 |
| 14.75 | 0.000 | 0.000 | 0.001 | 0.001 | 0.001 | 0.001 |
| 15.25 | 0.000 | 0.001 | 0.001 | 0.001 | 0.001 | 0.001 |
| 15.75 | 0.001 | 0.001 | 0.001 | 0.001 | 0.001 | 0.001 |
| 16.25 | 0.001 | 0.001 | 0.001 | 0.001 | 0.001 | 0.001 |
| 16.75 | 0.000 | 0.000 | 0.001 | 0.001 | 0.001 | 0.001 |
| 17.25 | 0.000 | 0.001 | 0.001 | 0.001 | 0.001 | 0.001 |
| 17.75 | 0.000 | 0.000 | 0.001 | 0.001 | 0.001 | 0.001 |
| 18.25 | 0.000 | 0.000 | 0.000 | 0.000 | 0.001 | 0.001 |

The spectrum of Ba in 1/THz, smoothed by a Gaussian of σ = 0.30 THz, up to 22.8 THz and without the empty rows:

| THz | Harmonic | 300 K | 625 K | 950 K | 1300 K | 1625 K |
| --- | --- | --- | --- | --- | --- | --- |
| 0.25 | 0.008 | 0.006 | 0.006 | 0.007 | 0.011 | 0.015 |
| 0.75 | 0.043 | 0.053 | 0.057 | 0.062 | 0.078 | 0.087 |
| 1.25 | 0.136 | 0.134 | 0.152 | 0.163 | 0.180 | 0.185 |
| 1.75 | 0.168 | 0.179 | 0.202 | 0.213 | 0.226 | 0.244 |
| 2.25 | 0.239 | 0.264 | 0.282 | 0.289 | 0.310 | 0.319 |
| 2.75 | 0.339 | 0.341 | 0.353 | 0.349 | 0.347 | 0.331 |
| 3.25 | 0.375 | 0.349 | 0.333 | 0.309 | 0.283 | 0.271 |
| 3.75 | 0.267 | 0.237 | 0.213 | 0.206 | 0.191 | 0.186 |
| 4.25 | 0.122 | 0.132 | 0.130 | 0.142 | 0.136 | 0.133 |
| 4.75 | 0.126 | 0.140 | 0.118 | 0.111 | 0.091 | 0.085 |
| 5.25 | 0.095 | 0.079 | 0.061 | 0.049 | 0.044 | 0.041 |
| 5.75 | 0.011 | 0.015 | 0.018 | 0.019 | 0.022 | 0.022 |
| 6.25 | 0.002 | 0.007 | 0.010 | 0.012 | 0.014 | 0.014 |
| 6.75 | 0.006 | 0.008 | 0.008 | 0.010 | 0.010 | 0.010 |
| 7.25 | 0.008 | 0.007 | 0.008 | 0.009 | 0.009 | 0.008 |
| 7.75 | 0.007 | 0.007 | 0.008 | 0.008 | 0.008 | 0.007 |
| 8.25 | 0.008 | 0.009 | 0.008 | 0.007 | 0.006 | 0.006 |
| 8.75 | 0.011 | 0.008 | 0.006 | 0.005 | 0.005 | 0.005 |
| 9.25 | 0.004 | 0.004 | 0.004 | 0.004 | 0.004 | 0.004 |
| 9.75 | 0.002 | 0.003 | 0.003 | 0.004 | 0.004 | 0.004 |
| 10.25 | 0.003 | 0.003 | 0.003 | 0.004 | 0.003 | 0.003 |
| 10.75 | 0.004 | 0.004 | 0.004 | 0.003 | 0.003 | 0.003 |
| 11.25 | 0.005 | 0.004 | 0.003 | 0.003 | 0.003 | 0.003 |
| 11.75 | 0.004 | 0.003 | 0.002 | 0.002 | 0.002 | 0.002 |
| 12.25 | 0.001 | 0.001 | 0.001 | 0.001 | 0.001 | 0.002 |
| 12.75 | 0.000 | 0.001 | 0.001 | 0.001 | 0.001 | 0.001 |
| 13.25 | 0.000 | 0.000 | 0.001 | 0.001 | 0.001 | 0.001 |
| 13.75 | 0.000 | 0.000 | 0.000 | 0.001 | 0.001 | 0.001 |
| 14.25 | 0.000 | 0.000 | 0.000 | 0.001 | 0.001 | 0.001 |
| 14.75 | 0.000 | 0.000 | 0.000 | 0.001 | 0.001 | 0.001 |
| 15.25 | 0.000 | 0.000 | 0.000 | 0.001 | 0.001 | 0.001 |
| 15.75 | 0.000 | 0.000 | 0.000 | 0.000 | 0.001 | 0.001 |

The spectrum of Hg in 1/THz, smoothed by a Gaussian of σ = 0.30 THz, up to 22.8 THz and without the empty rows:

| THz | Harmonic | 300 K | 625 K | 950 K | 1300 K | 1625 K |
| --- | --- | --- | --- | --- | --- | --- |
| 0.25 | 0.011 | 0.008 | 0.007 | 0.010 | 0.016 | 0.024 |
| 0.75 | 0.061 | 0.084 | 0.091 | 0.112 | 0.148 | 0.179 |
| 1.25 | 0.361 | 0.379 | 0.438 | 0.468 | 0.519 | 0.523 |
| 1.75 | 0.677 | 0.635 | 0.662 | 0.612 | 0.578 | 0.553 |
| 2.25 | 0.419 | 0.439 | 0.392 | 0.366 | 0.320 | 0.315 |
| 2.75 | 0.200 | 0.194 | 0.161 | 0.161 | 0.140 | 0.129 |
| 3.25 | 0.060 | 0.059 | 0.050 | 0.054 | 0.057 | 0.057 |
| 3.75 | 0.028 | 0.032 | 0.032 | 0.037 | 0.040 | 0.041 |
| 4.25 | 0.039 | 0.034 | 0.029 | 0.031 | 0.029 | 0.029 |
| 4.75 | 0.019 | 0.017 | 0.016 | 0.017 | 0.018 | 0.018 |
| 5.25 | 0.006 | 0.006 | 0.007 | 0.008 | 0.010 | 0.011 |
| 5.75 | 0.001 | 0.002 | 0.004 | 0.005 | 0.007 | 0.008 |
| 6.25 | 0.001 | 0.002 | 0.003 | 0.004 | 0.006 | 0.006 |
| 6.75 | 0.002 | 0.002 | 0.003 | 0.005 | 0.005 | 0.006 |
| 7.25 | 0.003 | 0.003 | 0.004 | 0.005 | 0.005 | 0.005 |
| 7.75 | 0.004 | 0.005 | 0.005 | 0.005 | 0.004 | 0.004 |
| 8.25 | 0.006 | 0.005 | 0.005 | 0.004 | 0.003 | 0.003 |
| 8.75 | 0.006 | 0.004 | 0.003 | 0.003 | 0.003 | 0.002 |
| 9.25 | 0.003 | 0.002 | 0.002 | 0.002 | 0.002 | 0.002 |
| 9.75 | 0.002 | 0.002 | 0.002 | 0.002 | 0.002 | 0.002 |
| 10.25 | 0.001 | 0.001 | 0.001 | 0.001 | 0.002 | 0.002 |
| 10.75 | 0.001 | 0.001 | 0.001 | 0.001 | 0.001 | 0.002 |
| 11.25 | 0.001 | 0.001 | 0.001 | 0.001 | 0.001 | 0.002 |
| 11.75 | 0.001 | 0.001 | 0.001 | 0.001 | 0.001 | 0.002 |
| 12.25 | 0.000 | 0.000 | 0.001 | 0.001 | 0.001 | 0.002 |
| 12.75 | 0.000 | 0.000 | 0.001 | 0.001 | 0.002 | 0.002 |
| 13.25 | 0.000 | 0.000 | 0.001 | 0.001 | 0.002 | 0.002 |
| 13.75 | 0.000 | 0.000 | 0.001 | 0.001 | 0.002 | 0.002 |
| 14.25 | 0.000 | 0.001 | 0.001 | 0.002 | 0.002 | 0.003 |
| 14.75 | 0.000 | 0.001 | 0.002 | 0.002 | 0.003 | 0.003 |
| 15.25 | 0.000 | 0.002 | 0.003 | 0.003 | 0.004 | 0.004 |
| 15.75 | 0.002 | 0.003 | 0.003 | 0.003 | 0.005 | 0.005 |
| 16.25 | 0.003 | 0.003 | 0.004 | 0.005 | 0.007 | 0.007 |
| 16.75 | 0.003 | 0.006 | 0.006 | 0.007 | 0.009 | 0.008 |
| 17.25 | 0.010 | 0.008 | 0.007 | 0.010 | 0.011 | 0.009 |
| 17.75 | 0.004 | 0.007 | 0.010 | 0.014 | 0.011 | 0.009 |
| 18.25 | 0.010 | 0.016 | 0.017 | 0.014 | 0.008 | 0.006 |
| 18.75 | 0.029 | 0.019 | 0.013 | 0.008 | 0.005 | 0.004 |
| 19.25 | 0.015 | 0.009 | 0.006 | 0.004 | 0.003 | 0.003 |
| 19.75 | 0.004 | 0.004 | 0.002 | 0.002 | 0.002 | 0.001 |
| 20.25 | 0.001 | 0.001 | 0.001 | 0.001 | 0.001 | 0.001 |
| 20.75 | 0.000 | 0.000 | 0.001 | 0.000 | 0.001 | 0.001 |

The spectrum of Pb in 1/THz, smoothed by a Gaussian of σ = 0.30 THz, up to 22.8 THz and without the empty rows:

| THz | Harmonic | 300 K | 625 K | 950 K | 1300 K | 1625 K |
| --- | --- | --- | --- | --- | --- | --- |
| 0.25 | 0.012 | 0.010 | 0.010 | 0.013 | 0.020 | 0.029 |
| 0.75 | 0.090 | 0.102 | 0.121 | 0.134 | 0.165 | 0.193 |
| 1.25 | 0.330 | 0.306 | 0.373 | 0.399 | 0.426 | 0.432 |
| 1.75 | 0.460 | 0.457 | 0.477 | 0.497 | 0.480 | 0.448 |
| 2.25 | 0.423 | 0.427 | 0.372 | 0.340 | 0.313 | 0.293 |
| 2.75 | 0.178 | 0.203 | 0.179 | 0.169 | 0.166 | 0.170 |
| 3.25 | 0.127 | 0.137 | 0.133 | 0.122 | 0.122 | 0.122 |
| 3.75 | 0.120 | 0.104 | 0.092 | 0.084 | 0.076 | 0.079 |
| 4.25 | 0.043 | 0.045 | 0.045 | 0.049 | 0.048 | 0.052 |
| 4.75 | 0.036 | 0.040 | 0.037 | 0.039 | 0.035 | 0.034 |
| 5.25 | 0.029 | 0.025 | 0.023 | 0.022 | 0.022 | 0.021 |
| 5.75 | 0.003 | 0.010 | 0.014 | 0.014 | 0.015 | 0.015 |
| 6.25 | 0.006 | 0.014 | 0.015 | 0.013 | 0.012 | 0.011 |
| 6.75 | 0.018 | 0.018 | 0.013 | 0.011 | 0.010 | 0.010 |
| 7.25 | 0.024 | 0.014 | 0.010 | 0.009 | 0.009 | 0.008 |
| 7.75 | 0.010 | 0.009 | 0.008 | 0.008 | 0.007 | 0.007 |
| 8.25 | 0.008 | 0.008 | 0.008 | 0.007 | 0.007 | 0.007 |
| 8.75 | 0.010 | 0.008 | 0.007 | 0.006 | 0.006 | 0.006 |
| 9.25 | 0.007 | 0.007 | 0.006 | 0.006 | 0.006 | 0.006 |
| 9.75 | 0.008 | 0.006 | 0.006 | 0.006 | 0.006 | 0.005 |
| 10.25 | 0.006 | 0.006 | 0.006 | 0.005 | 0.005 | 0.005 |
| 10.75 | 0.007 | 0.006 | 0.005 | 0.005 | 0.004 | 0.004 |
| 11.25 | 0.004 | 0.004 | 0.004 | 0.004 | 0.004 | 0.004 |
| 11.75 | 0.003 | 0.003 | 0.002 | 0.003 | 0.003 | 0.003 |
| 12.25 | 0.001 | 0.001 | 0.002 | 0.002 | 0.003 | 0.003 |
| 12.75 | 0.000 | 0.001 | 0.001 | 0.002 | 0.002 | 0.003 |
| 13.25 | 0.000 | 0.001 | 0.001 | 0.002 | 0.003 | 0.003 |
| 13.75 | 0.000 | 0.001 | 0.001 | 0.002 | 0.003 | 0.003 |
| 14.25 | 0.000 | 0.001 | 0.002 | 0.003 | 0.004 | 0.004 |
| 14.75 | 0.000 | 0.002 | 0.003 | 0.004 | 0.004 | 0.004 |
| 15.25 | 0.001 | 0.006 | 0.007 | 0.005 | 0.004 | 0.003 |
| 15.75 | 0.011 | 0.010 | 0.006 | 0.004 | 0.003 | 0.003 |
| 16.25 | 0.011 | 0.005 | 0.003 | 0.002 | 0.002 | 0.002 |
| 16.75 | 0.002 | 0.002 | 0.002 | 0.002 | 0.001 | 0.001 |
| 17.25 | 0.001 | 0.001 | 0.001 | 0.001 | 0.001 | 0.001 |
| 17.75 | 0.001 | 0.001 | 0.001 | 0.001 | 0.001 | 0.001 |
| 18.25 | 0.000 | 0.001 | 0.001 | 0.001 | 0.001 | 0.001 |
| 18.75 | 0.000 | 0.000 | 0.001 | 0.001 | 0.001 | 0.001 |

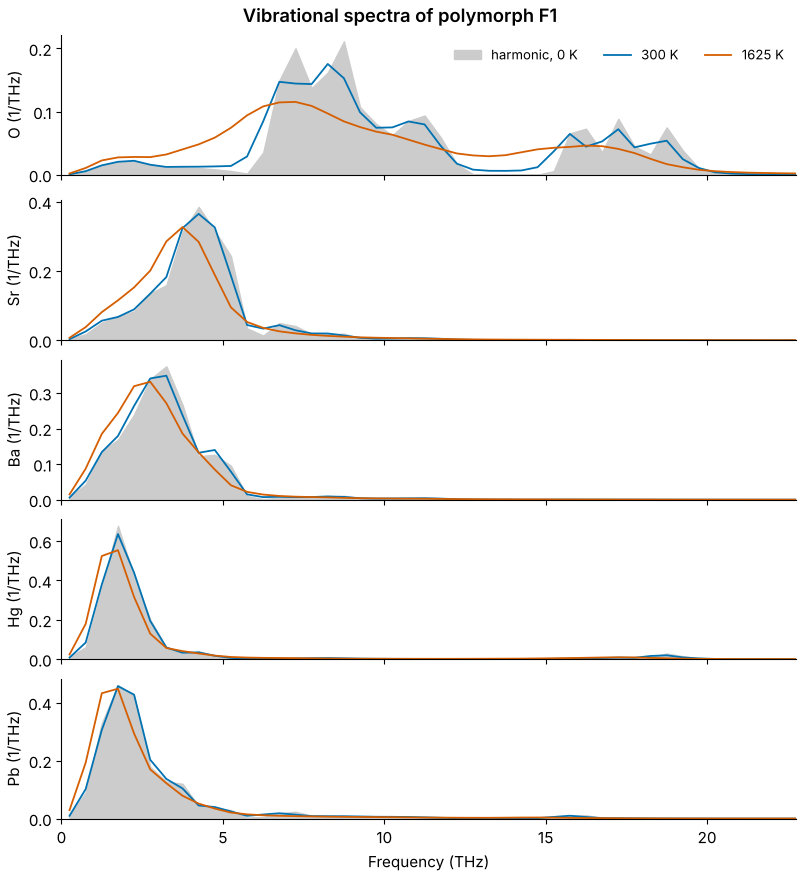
Each element's vibrational spectrum in polymorph F1, from its velocities at 300 and 1625 K, over the harmonic spectrum of the same box at 0 K (grey). Each curve has an area of 1.

Each element's mean frequency is the first moment of its spectrum before smoothing, from 0.2 THz to a quarter above the highest harmonic mode. Broad tails count in it, so it can rise while the peaks fall. The table has it in THz, with the error from the scatter between parts of the run, and its change from the harmonic one.

| Element | Harmonic | 300 K | 625 K | 950 K | 1300 K | 1625 K |
| --- | --- | --- | --- | --- | --- | --- |
| O | 10.40 | 10.29 ± 0.10 (−1.0%) | 10.12 ± 0.03 (−2.6%) | 9.88 ± 0.04 (−4.9%) | 9.62 ± 0.01 (−7.5%) | 9.46 ± 0.03 (−9.0%) |
| Sr | 4.28 | 4.26 ± 0.02 (−0.4%) | 4.17 ± 0.01 (−2.6%) | 4.08 ± 0.02 (−4.7%) | 3.97 ± 0.03 (−7.3%) | 3.90 ± 0.03 (−8.9%) |
| Ba | 3.23 | 3.22 ± 0.03 (−0.2%) | 3.14 ± 0.01 (−2.7%) | 3.11 ± 0.01 (−3.7%) | 3.03 ± 0.03 (−6.2%) | 2.98 ± 0.03 (−7.6%) |
| Hg | 2.75 | 2.72 ± 0.03 (−1.0%) | 2.65 ± 0.01 (−3.4%) | 2.66 ± 0.01 (−3.1%) | 2.57 ± 0.05 (−6.5%) | 2.51 ± 0.02 (−8.8%) |
| Pb | 2.76 | 2.77 ± 0.04 (+0.5%) | 2.66 ± 0.03 (−3.4%) | 2.61 ± 0.02 (−5.4%) | 2.54 ± 0.03 (−7.9%) | 2.52 ± 0.02 (−8.7%) |

## Ion migration in BaSrHgPbO4, polymorph F1

Barriers to a vacancy's hops by the climbing-image nudged elastic band, and its diffusion by molecular dynamics, in a learned interatomic potential that is given the cell's charge. It asks whether any ion moves easily enough to conduct. Only single vacancies are followed. Interstitials, the cost of making a vacancy, its trapping by dopants, grain boundaries and electronic conduction are left out, and the nuclei are classical. Runs with vacancies were made only for O, which needn't be the most mobile ion. One hop of O was checked in DFT.

Polymorph F1 has several orderings. Only F1-1 was run, and it stands for orderings that have 99% of the weight at 300 K. No run is long enough for the orderings to come to equilibrium, so each keeps the one that it began with unless atoms are seen to move.

### The cell

The hops below are between the numbered atoms of the cell as the potential relaxed it.

Relaxed again in the learned potential, the cell has 8 atoms, with a = 3.792, b = 6.272 and c = 7.185 Å, α = 110.7°, β = 105.3° and γ = 90.0°. Its volume is 19.173 Å³ per atom, 0.4% less than in r²SCAN+rVV10. This is the smallest cell with its shortest edges, and all directions below refer to it.

(This table is printed above, under “Molecular dynamics of BaSrHgPbO4, polymorph F1”.)

### Hops of an O vacancy

Taking out one O ion leaves a cell of charge +2, by the nominal charges, and that was given to the potential. The box was 4×2×2 cells, with 128 sites and a width of 11.7 Å. All energies are differences at one charge. In Cm the cell's 4 O sites are of 4 kinds, with 36 distinct hops of up to 6.5 Å. The shortest, and any others needed to join the sites, were calculated, 15 in all. A longer hop, or a way through another element's sites, can be easier, so the barriers below are upper bounds in that respect.

For each hop both ends were relaxed, and a band of seven images between them was relaxed with its highest image climbing to the saddle, until no nudged force was over 0.03 eV/Å. Each band follows, with the moving ion's fractional coordinates. Energies are measured from the lowest point of all the bands, which is the vacancy's lowest form and can lie between two sites. A band can settle on a ridge or fail to converge, so those that failed, and those within 0.25 eV of the highest crossing, were tried twice more from other starts. The lowest is kept.

Hop 1 takes the ion from the site of atom 4 in cell [0 0 0] to that of atom 3. At the highest image its neighbours are Pb at 2.04, Ba at 2.45, Hg at 2.82, O at 2.99, Ba at 3.12, O at 3.16 Å. The tries that converged had saddles at 0.779, 0.779 and 0.780 eV.

| Path (Å) | x | y | z | Energy (eV) |
| --- | --- | --- | --- | --- |
| 0.00 | 0.342 | 0.604 | 0.574 | 0.359 |
| 0.39 | 0.392 | 0.626 | 0.582 | 0.401 |
| 0.78 | 0.463 | 0.661 | 0.599 | 0.547 |
| 1.19 | 0.540 | 0.703 | 0.625 | 0.711 |
| 1.60 | 0.622 | 0.746 | 0.656 | 0.779 |
| 2.12 | 0.719 | 0.802 | 0.713 | 0.688 |
| 2.65 | 0.798 | 0.851 | 0.782 | 0.445 |
| 3.18 | 0.869 | 0.894 | 0.849 | 0.124 |
| 3.73 | 0.928 | 0.920 | 0.894 | 0.001 |

Hop 2 takes the ion from the site of atom 3 in cell [−1 −1 −1] to that of atom 1. At the highest image its neighbours are Sr at 2.30, Ba at 2.39, Ba at 2.74, Hg at 2.95, O at 3.00, Pb at 3.34 Å.

| Path (Å) | x | y | z | Energy (eV) |
| --- | --- | --- | --- | --- |
| 0.00 | -0.028 | -0.047 | -0.096 | 1.059 |
| 0.66 | 0.011 | -0.003 | -0.090 | 1.220 |
| 1.32 | 0.074 | 0.085 | -0.067 | 2.129 |
| 1.98 | 0.140 | 0.178 | -0.037 | 2.787 |
| 2.48 | 0.210 | 0.241 | -0.006 | 2.242 |
| 3.00 | 0.302 | 0.291 | 0.029 | 1.306 |
| 3.53 | 0.397 | 0.315 | 0.059 | 0.767 |
| 4.06 | 0.474 | 0.335 | 0.084 | 0.446 |
| 4.60 | 0.523 | 0.357 | 0.099 | 0.360 |

Hop 3 takes the ion from the site of atom 2 in cell [0 0 0] to that of atom 1. At the highest image its neighbours are Hg at 2.25, Sr at 2.37, Sr at 2.37, Hg at 2.42, O at 2.95, O at 2.96 Å.

| Path (Å) | x | y | z | Energy (eV) |
| --- | --- | --- | --- | --- |
| 0.00 | 0.702 | 0.056 | 0.402 | 1.053 |
| 1.19 | 0.708 | 0.048 | 0.410 | 0.912 |
| 2.37 | 0.681 | 0.082 | 0.361 | 1.046 |
| 3.53 | 0.641 | 0.132 | 0.279 | 2.115 |
| 4.68 | 0.608 | 0.217 | 0.213 | 3.008 |
| 6.26 | 0.575 | 0.328 | 0.159 | 1.467 |
| 7.84 | 0.558 | 0.354 | 0.129 | 1.194 |
| 9.42 | 0.567 | 0.350 | 0.129 | 2.036 |
| 10.96 | 0.560 | 0.365 | 0.122 | 2.033 |

Hop 4 takes the ion from the site of atom 4 in cell [0 0 0] to that of atom 1. At the highest image its neighbours are Pb at 2.30, Pb at 2.34, Sr at 2.49, Ba at 2.74, O at 3.17, O at 3.18 Å. The tries that converged had saddles at 1.474, 1.053 and 1.052 eV.

| Path (Å) | x | y | z | Energy (eV) |
| --- | --- | --- | --- | --- |
| 0.00 | 0.287 | 0.574 | 0.572 | 1.052 |
| 0.90 | 0.282 | 0.576 | 0.571 | 0.956 |
| 1.81 | 0.281 | 0.581 | 0.573 | 0.753 |
| 2.72 | 0.334 | 0.588 | 0.544 | 0.795 |
| 3.63 | 0.382 | 0.554 | 0.504 | 0.752 |
| 4.52 | 0.490 | 0.499 | 0.434 | 0.614 |
| 5.41 | 0.586 | 0.454 | 0.347 | 0.408 |
| 6.30 | 0.564 | 0.413 | 0.226 | 0.263 |
| 7.19 | 0.547 | 0.377 | 0.125 | 0.001 |

Hop 5 takes the ion from the site of atom 4 in cell [0 0 0] to that of atom 2. At the highest image its neighbours are Pb at 2.08, Sr at 2.42, Ba at 2.70, O at 3.19, O at 3.37, Sr at 3.45 Å. The tries that converged had saddles at 2.355, 2.355 and 2.355 eV.

| Path (Å) | x | y | z | Energy (eV) |
| --- | --- | --- | --- | --- |
| 0.00 | 0.283 | 0.584 | 0.571 | 1.996 |
| 0.62 | 0.316 | 0.529 | 0.594 | 2.126 |
| 1.24 | 0.371 | 0.473 | 0.606 | 2.139 |
| 1.87 | 0.461 | 0.407 | 0.593 | 2.272 |
| 2.49 | 0.566 | 0.344 | 0.569 | 2.355 |
| 3.09 | 0.663 | 0.277 | 0.546 | 2.254 |
| 3.69 | 0.684 | 0.189 | 0.497 | 1.616 |
| 4.29 | 0.688 | 0.097 | 0.443 | 0.196 |
| 4.90 | 0.702 | 0.045 | 0.412 | 0.001 |

Hop 6 takes the ion from the site of atom 3 in cell [0 −1 0] to that of atom 2. At the highest image its neighbours are Pb at 2.14, Ba at 2.46, Ba at 2.46, Hg at 2.66, O at 2.87, O at 2.87 Å. The tries that converged had saddles at 2.232 and 2.232 eV.

| Path (Å) | x | y | z | Energy (eV) |
| --- | --- | --- | --- | --- |
| 0.00 | 0.945 | -0.071 | 0.900 | 2.048 |
| 0.83 | 0.950 | -0.066 | 0.904 | 2.014 |
| 1.64 | 0.945 | -0.047 | 0.887 | 1.832 |
| 2.46 | 0.900 | -0.065 | 0.799 | 2.232 |
| 3.43 | 0.839 | -0.086 | 0.676 | 1.567 |
| 4.40 | 0.794 | -0.069 | 0.587 | 1.220 |
| 5.37 | 0.751 | -0.001 | 0.498 | 0.958 |
| 6.34 | 0.721 | 0.038 | 0.440 | 0.601 |
| 7.31 | 0.708 | 0.049 | 0.416 | 0.360 |

Hop 7 takes the ion from the site of atom 2 in cell [−1 0 0] to that of atom 2. At the highest image its neighbours are Hg at 2.00, Sr at 2.45, Hg at 2.61, Ba at 2.65, O at 3.24, O at 3.41 Å.

| Path (Å) | x | y | z | Energy (eV) |
| --- | --- | --- | --- | --- |
| 0.00 | -0.285 | 0.050 | 0.413 | 2.028 |
| 1.09 | -0.274 | 0.048 | 0.415 | 1.750 |
| 2.18 | -0.151 | 0.020 | 0.402 | 2.111 |
| 3.26 | 0.038 | -0.039 | 0.369 | 2.172 |
| 4.35 | 0.200 | -0.044 | 0.359 | 2.095 |
| 5.44 | 0.430 | -0.013 | 0.385 | 2.338 |
| 6.45 | 0.626 | 0.036 | 0.407 | 1.856 |
| 7.48 | 0.700 | 0.051 | 0.415 | 1.753 |
| 8.51 | 0.698 | 0.049 | 0.413 | 2.034 |

Hop 8 takes the ion from the site of atom 3 in cell [−1 0 0] to that of atom 3. At the highest image its neighbours are Pb at 2.43, Pb at 2.46, Ba at 2.52, Hg at 2.71, O at 2.73, O at 2.98 Å. The tries that converged had saddles at 1.798, 1.797 and 1.797 eV.

| Path (Å) | x | y | z | Energy (eV) |
| --- | --- | --- | --- | --- |
| 0.00 | -0.029 | 0.931 | 0.898 | 0.360 |
| 0.59 | 0.064 | 0.917 | 0.916 | 0.544 |
| 1.19 | 0.196 | 0.896 | 0.940 | 1.041 |
| 1.80 | 0.336 | 0.877 | 0.948 | 1.540 |
| 2.40 | 0.475 | 0.862 | 0.943 | 1.797 |
| 3.00 | 0.618 | 0.879 | 0.949 | 1.533 |
| 3.59 | 0.745 | 0.898 | 0.942 | 1.041 |
| 4.18 | 0.852 | 0.918 | 0.919 | 0.550 |
| 4.79 | 0.928 | 0.931 | 0.899 | 0.359 |

Hop 9 takes the ion from the site of atom 1 in cell [−1 0 0] to that of atom 1. At the highest image its neighbours are Hg at 2.01, Hg at 2.49, Sr at 2.49, Pb at 2.68, O at 3.07, Ba at 3.23 Å.

| Path (Å) | x | y | z | Energy (eV) |
| --- | --- | --- | --- | --- |
| 0.00 | -0.445 | 0.374 | 0.109 | 1.053 |
| 1.14 | -0.271 | 0.409 | 0.062 | 1.469 |
| 2.27 | -0.040 | 0.456 | 0.061 | 1.830 |
| 3.43 | 0.121 | 0.467 | 0.091 | 1.649 |
| 4.61 | 0.304 | 0.418 | 0.075 | 1.424 |
| 5.77 | 0.523 | 0.374 | 0.112 | 0.696 |
| 6.94 | 0.575 | 0.374 | 0.115 | 0.903 |
| 8.12 | 0.567 | 0.378 | 0.109 | 1.052 |
| 9.29 | 0.555 | 0.374 | 0.112 | 1.473 |

Hop 10 takes the ion from the site of atom 4 in cell [−1 0 0] to that of atom 4. At the highest image its neighbours are Pb at 2.08, Hg at 2.51, Sr at 2.69, Sr at 2.72, O at 2.86, O at 2.96 Å. The tries that converged had saddles at 1.177, 1.178 and 1.177 eV.

| Path (Å) | x | y | z | Energy (eV) |
| --- | --- | --- | --- | --- |
| 0.00 | -0.706 | 0.570 | 0.600 | 0.001 |
| 0.63 | -0.632 | 0.580 | 0.575 | 0.173 |
| 1.26 | -0.519 | 0.580 | 0.539 | 0.626 |
| 1.87 | -0.393 | 0.555 | 0.514 | 1.031 |
| 2.48 | -0.258 | 0.529 | 0.499 | 1.177 |
| 3.11 | -0.101 | 0.555 | 0.513 | 1.051 |
| 3.75 | 0.057 | 0.580 | 0.539 | 0.634 |
| 4.38 | 0.208 | 0.582 | 0.576 | 0.173 |
| 5.00 | 0.306 | 0.571 | 0.599 | 0.003 |

Hop 12 takes the ion from the site of atom 4 in cell [0 −1 0] to that of atom 2. At the highest image its neighbours are Pb at 2.32, Pb at 2.32, Sr at 2.54, Ba at 2.72, O at 3.14, O at 3.15 Å. The tries that converged had saddles at 2.002 and 2.033 eV.

| Path (Å) | x | y | z | Energy (eV) |
| --- | --- | --- | --- | --- |
| 0.00 | 0.284 | -0.410 | 0.574 | 2.002 |
| 0.95 | 0.338 | -0.388 | 0.554 | 1.772 |
| 1.91 | 0.347 | -0.372 | 0.547 | 1.619 |
| 2.85 | 0.374 | -0.357 | 0.505 | 1.550 |
| 3.77 | 0.457 | -0.261 | 0.494 | 1.745 |
| 4.68 | 0.579 | -0.159 | 0.501 | 1.666 |
| 5.57 | 0.618 | -0.066 | 0.477 | 1.185 |
| 6.46 | 0.658 | 0.005 | 0.444 | 0.305 |
| 7.35 | 0.704 | 0.047 | 0.419 | 0.001 |

Hop 14 takes the ion from the site of atom 4 in cell [0 0 −1] to that of atom 1. At the highest image its neighbours are Pb at 2.31, Pb at 2.32, Hg at 2.62, Sr at 2.83, O at 2.97, O at 2.97 Å. The tries that converged had saddles at 1.593, 1.592 and 1.593 eV.

| Path (Å) | x | y | z | Energy (eV) |
| --- | --- | --- | --- | --- |
| 0.00 | 0.277 | 0.576 | -0.419 | 1.058 |
| 1.41 | 0.284 | 0.589 | -0.432 | 1.129 |
| 2.82 | 0.336 | 0.551 | -0.328 | 1.592 |
| 3.60 | 0.377 | 0.540 | -0.246 | 1.370 |
| 4.36 | 0.414 | 0.508 | -0.174 | 1.325 |
| 5.12 | 0.451 | 0.478 | -0.099 | 1.261 |
| 5.87 | 0.487 | 0.442 | -0.026 | 0.926 |
| 6.63 | 0.523 | 0.403 | 0.047 | 0.276 |
| 7.40 | 0.552 | 0.375 | 0.101 | 0.000 |

Hop 15 takes the ion from the site of atom 3 in cell [−1 0 −1] to that of atom 1. At the highest image its neighbours are Hg at 2.05, Pb at 2.27, Hg at 2.89, Sr at 3.14, O at 3.16, O at 3.44 Å. The tries that converged had saddles at 2.166 and 2.166 eV.

| Path (Å) | x | y | z | Energy (eV) |
| --- | --- | --- | --- | --- |
| 0.00 | -0.039 | 0.934 | -0.094 | 1.474 |
| 3.06 | 0.045 | 0.890 | -0.053 | 1.128 |
| 6.15 | -0.007 | 0.907 | -0.071 | 0.397 |
| 9.25 | -0.036 | 0.927 | -0.087 | 0.700 |
| 12.33 | 0.087 | 0.875 | -0.020 | 1.022 |
| 15.42 | 0.219 | 0.589 | 0.050 | 2.166 |
| 16.28 | 0.292 | 0.481 | 0.038 | 1.665 |
| 17.14 | 0.433 | 0.413 | 0.065 | 0.761 |
| 18.00 | 0.554 | 0.369 | 0.107 | 0.360 |

A hop's forward barrier is its saddle less its start, and its backward one the saddle less its end. The last column is the furthest that any other atom ends from where it began, which is large when the hop rearranges its surroundings.

| Hop | Length (Å) | Start (eV) | Saddle (eV) | End (eV) | Forward (eV) | Back (eV) | Steps | Others move (Å) |
| --- | --- | --- | --- | --- | --- | --- | --- | --- |
| 1 | 3.14 | 0.359 | 0.779 | 0.001 | 0.421 | 0.778 | 63 | 0.51 |
| 2 | 3.24 | 1.059 | 2.787 | 0.360 | 1.728 | 2.428 | 65 | 0.75 |
| 3 | 3.46 | 1.053 | 3.008 | 2.033 | 1.956 | 0.975 | 157 | 0.78 |
| 4 | 3.57 | 1.052 | 1.052 | 0.001 | 0.000 | 1.052 | 180 | 0.80 |
| 5 | 3.68 | 1.996 | 2.355 | 0.001 | 0.359 | 2.355 | 80 | 0.34 |
| 6 | 3.75 | 2.048 | 2.232 | 0.360 | 0.184 | 1.873 | 161 | 0.46 |
| 7 | 3.79 | 2.028 | 2.338 | 2.034 | 0.310 | 0.304 | 341 | 0.32 |
| 8 | 3.79 | 0.360 | 1.797 | 0.359 | 1.437 | 1.439 | 50 | 0.45 |
| 9 | 3.79 | 1.053 | 1.830 | 1.473 | 0.777 | 0.357 | 326 | 0.76 |
| 10 | 3.79 | 0.001 | 1.177 | 0.003 | 1.176 | 1.175 | 57 | 0.33 |
| 11 | 3.82 | did not converge |  |  |  |  |  |  |
| 12 | 3.94 | 2.002 | 2.002 | 0.001 | 0.000 | 2.001 | 161 | 0.30 |
| 13 | 3.96 | did not converge |  |  |  |  |  |  |
| 14 | 4.35 | 1.058 | 1.592 | 0.000 | 0.534 | 1.592 | 118 | 0.78 |
| 15 | 4.60 | 1.474 | 2.166 | 0.360 | 0.692 | 1.806 | 348 | 0.48 |

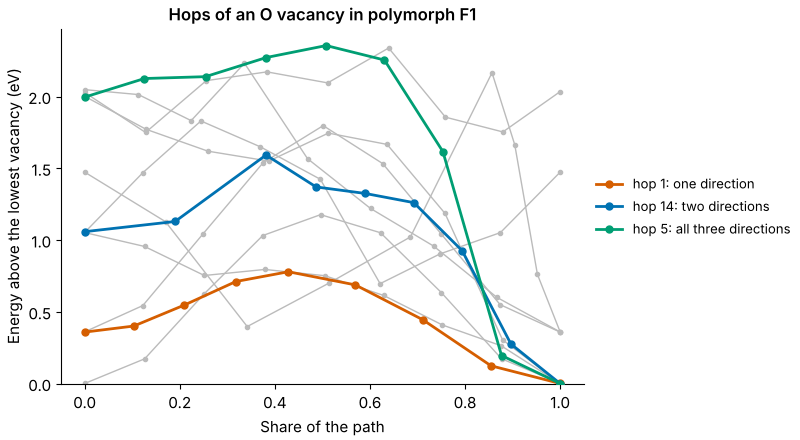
The energy along the ten lowest hops of an O vacancy in polymorph F1, and 1 more that opens a way across, with a point for each image of the band. The coloured ones are those that first open a way across the crystal.

The ends also give a vacancy's energy on each kind of site. Where the lowest and highest differ, the vacancy can relax in more than one way.

| Atoms | Lowest end (eV) | Highest end (eV) |
| --- | --- | --- |
| 4 | 0.000 | 0.003 |
| 3 | 0.359 | 0.360 |
| 1 | 1.052 | 1.474 |
| 2 | 1.996 | 2.048 |

An easy hop may only rattle a vacancy between two sites. So the hops and their copies under the symmetry were added in order of their saddles, until they joined a site to its own image in another cell. That saddle, measured from the lowest vacancy, is the barrier to crossing the crystal.

| Crosses | Barrier (eV) | Set by hop |
| --- | --- | --- |
| along [1 0 0] | 0.779 | 1 |
| within the (0 1 0) planes | 1.592 | 14 |
| in all three directions | 2.355 | 5 |

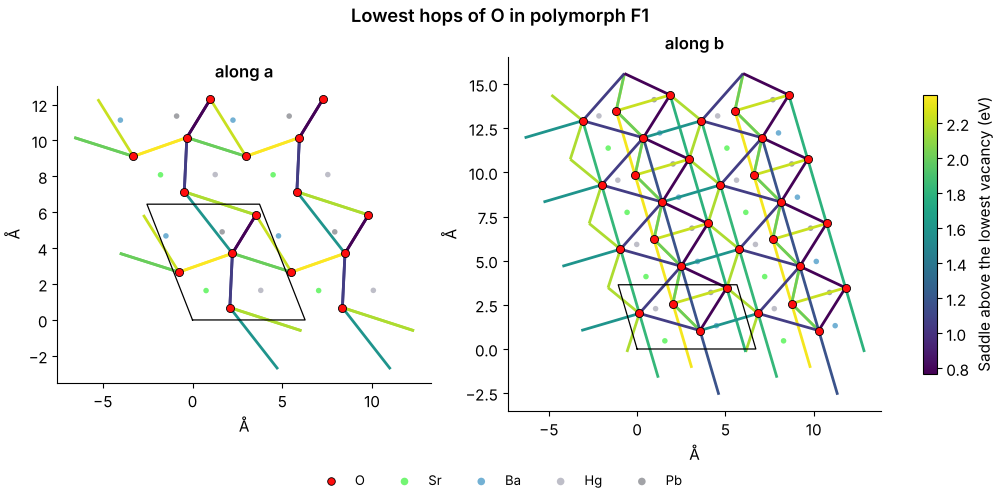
The O sites of polymorph F1 (outlined) and the hops between them whose saddles lie at most 2.36 eV above the lowest vacancy, drawn as straight lines and coloured by that height. They cross the crystal in all three directions. The black outline is the smallest cell (a, b, c = 3.79, 6.27, 7.19 Å; α, β, γ = 111°, 105°, 90°), whose axes needn't be the conventional cell's. Hops that overlap in projection may lie at different depths.

A vacancy's strain and charge reach its images, so the limiting hops were found again in 5×3×3 cells (360 sites, 17.5 Å wide). The largest of the changes in a hop's forward barrier, its backward barrier and its saddle's height above the band's lowest point is taken as the error, or 0.01 eV if it's less.

| Hop | The band's energies in the larger box (eV) | Forward and back there (eV) | In the first box (eV) |
| --- | --- | --- | --- |
| 1 | 0.000, 0.086, 0.284, 0.375, 0.308, 0.143, -0.091, -0.315, -0.379 | 0.375, 0.754 | 0.421, 0.778 |
| 5 | 0.000, 0.122, 0.422, 0.394, 0.480, 0.404, -0.211, -1.666, -1.899 | 0.480, 2.379 | 0.359, 2.355 |
| 14 | 0.000, -0.195, -0.088, -0.013, 0.306, 0.003, -0.049, -0.635, -1.291 | 0.306, 1.598 | 0.534, 1.592 |

In hop 14 the difference between the ends, or the band's dip below its start, changes by over 0.1 eV, so the vacancy relaxed differently in the larger box.

An O vacancy crosses the crystal along [1 0 0] over 0.78 ± 0.05 eV, within the (0 1 0) planes over 1.59 ± 0.23 eV and in all three directions over 2.36 ± 0.12 eV. The error is the change in the limiting hop's own barrier in a larger box,
  though a way in more directions may need an earlier row's hop too, and share its error. It leaves out any change in that hop's height above the lowest vacancy, and the potential's own error. Of the 15 bands, 2 did not converge and are left out, so an easier way may exist.

With no vacancies put in, no diffusion of O through the framework was resolved in 40 ps at up to 1625 K.



### Hops of a Ba vacancy

Taking out one Ba ion leaves a cell of charge -2, by the nominal charges, and that was given to the potential. The box was 4×2×2 cells, with 128 sites and a width of 11.7 Å. All energies are differences at one charge. In Cm the cell's 1 Ba site is of 1 kind, with 2 distinct hops of up to 6.5 Å. All were calculated. A longer hop, or a way through another element's sites, can be easier, so the barriers below are upper bounds in that respect.

For each hop both ends were relaxed, and a band of seven images between them was relaxed with its highest image climbing to the saddle, until no nudged force was over 0.03 eV/Å. Each band follows, with the moving ion's fractional coordinates. Energies are measured from the lowest point of all the bands, which is the vacancy's lowest form and can lie between two sites. A band can settle on a ridge or fail to converge, so those that failed, and those within 0.25 eV of the highest crossing, were tried twice more from other starts. The lowest is kept.

Hop 1 takes the ion from the site of atom 6 in cell [−1 0 0] to that of atom 6. At the highest image its neighbours are O at 2.50, O at 2.60, O at 2.93, O at 2.93, O at 3.13, O at 3.17 Å. The tries that converged had saddles at 1.078, 1.078 and 1.078 eV.

| Path (Å) | x | y | z | Energy (eV) |
| --- | --- | --- | --- | --- |
| 0.00 | -0.571 | 0.047 | 0.728 | 0.001 |
| 0.63 | -0.501 | 0.037 | 0.745 | 0.089 |
| 1.24 | -0.391 | 0.037 | 0.761 | 0.425 |
| 1.83 | -0.255 | 0.045 | 0.769 | 0.894 |
| 2.41 | -0.112 | 0.051 | 0.774 | 1.078 |
| 3.04 | 0.035 | 0.045 | 0.769 | 0.861 |
| 3.65 | 0.165 | 0.037 | 0.760 | 0.374 |
| 4.26 | 0.251 | 0.039 | 0.743 | 0.078 |
| 4.86 | 0.299 | 0.047 | 0.727 | 0.000 |

Hop 2 takes the ion from the site of atom 6 in cell [0 −1 0] to that of atom 6. At the highest image its neighbours are O at 2.41, O at 2.51, O at 2.82, Pb at 3.02, Pb at 3.03, Hg at 3.24 Å. The tries that converged had saddles at 5.181, 5.184 and 5.206 eV.

| Path (Å) | x | y | z | Energy (eV) |
| --- | --- | --- | --- | --- |
| 0.00 | 0.361 | -0.942 | 0.722 | 0.000 |
| 1.04 | 0.367 | -0.885 | 0.736 | 0.543 |
| 2.09 | 0.381 | -0.796 | 0.747 | 2.242 |
| 3.13 | 0.436 | -0.667 | 0.772 | 4.242 |
| 4.17 | 0.486 | -0.513 | 0.822 | 5.181 |
| 5.65 | 0.463 | -0.303 | 0.896 | 4.393 |
| 7.12 | 0.429 | -0.126 | 0.838 | 3.019 |
| 8.57 | 0.378 | -0.012 | 0.757 | 0.864 |
| 10.00 | 0.361 | 0.058 | 0.722 | 0.001 |

A hop's forward barrier is its saddle less its start, and its backward one the saddle less its end. The last column is the furthest that any other atom ends from where it began, which is large when the hop rearranges its surroundings.

| Hop | Length (Å) | Start (eV) | Saddle (eV) | End (eV) | Forward (eV) | Back (eV) | Steps | Others move (Å) |
| --- | --- | --- | --- | --- | --- | --- | --- | --- |
| 1 | 3.79 | 0.001 | 1.078 | 0.000 | 1.077 | 1.077 | 51 | 0.52 |
| 2 | 6.27 | 0.000 | 5.181 | 0.001 | 5.181 | 5.180 | 111 | 0.43 |

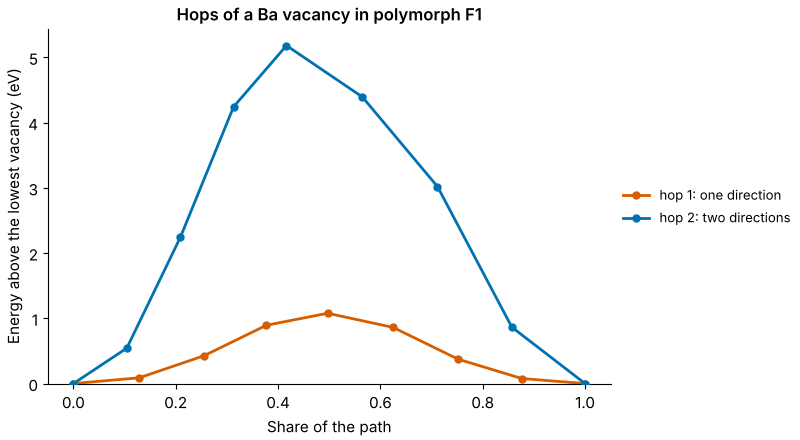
The energy along 2 hops of a Ba vacancy in polymorph F1, with a point for each image of the band. The coloured ones are those that first open a way across the crystal.

The ends also give a vacancy's energy on each kind of site. Where the lowest and highest differ, the vacancy can relax in more than one way.

| Atoms | Lowest end (eV) | Highest end (eV) |
| --- | --- | --- |
| 6 | 0.000 | 0.001 |

An easy hop may only rattle a vacancy between two sites. So the hops and their copies under the symmetry were added in order of their saddles, until they joined a site to its own image in another cell. That saddle, measured from the lowest vacancy, is the barrier to crossing the crystal.

| Crosses | Barrier (eV) | Set by hop |
| --- | --- | --- |
| along [1 0 0] | 1.078 | 1 |
| within the (0 0 1) planes | 5.181 | 2 |

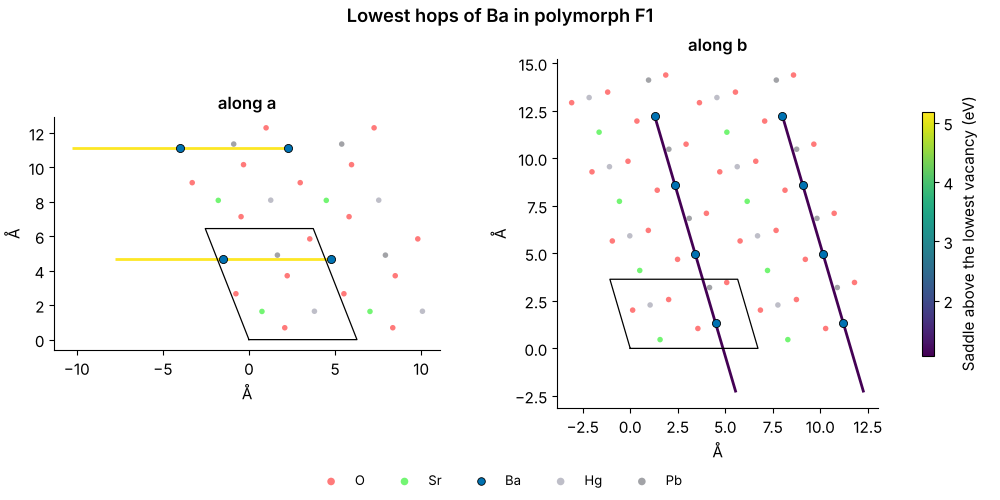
The Ba sites of polymorph F1 (outlined) and the hops between them whose saddles lie at most 5.18 eV above the lowest vacancy, drawn as straight lines and coloured by that height. They cross the crystal within the (0 0 1) planes. The black outline is the smallest cell (a, b, c = 3.79, 6.27, 7.19 Å; α, β, γ = 111°, 105°, 90°), whose axes needn't be the conventional cell's. Hops that overlap in projection may lie at different depths.

A vacancy's strain and charge reach its images, so the limiting hops were found again in 5×3×3 cells (360 sites, 17.5 Å wide). The largest of the changes in a hop's forward barrier, its backward barrier and its saddle's height above the band's lowest point is taken as the error, or 0.01 eV if it's less.

| Hop | The band's energies in the larger box (eV) | Forward and back there (eV) | In the first box (eV) |
| --- | --- | --- | --- |
| 1 | 0.000, 0.066, 0.324, 0.775, 0.970, 0.804, 0.358, 0.074, 0.000 | 0.970, 0.970 | 1.077, 1.077 |
| 2 | 0.000, 0.514, 2.000, 3.999, 5.001, 4.232, 2.800, 0.828, 0.001 | 5.001, 5.000 | 5.181, 5.180 |

A Ba vacancy crosses the crystal along [1 0 0] over 1.08 ± 0.11 eV and within the (0 0 1) planes over 5.18 ± 0.18 eV. The error is the change in the limiting hop's own barrier in a larger box,
  though a way in more directions may need an earlier row's hop too, and share its error. It leaves out any change in that hop's height above the lowest vacancy, and the potential's own error. No chain of the hops tried crosses it in the third direction.

With no vacancies put in, no diffusion of Ba through the framework was resolved in 40 ps at up to 1625 K.

### Hops of an Sr vacancy

Taking out one Sr ion leaves a cell of charge -2, by the nominal charges, and that was given to the potential. The box was 4×2×2 cells, with 128 sites and a width of 11.7 Å. All energies are differences at one charge. In Cm the cell's 1 Sr site is of 1 kind, with 2 distinct hops of up to 6.5 Å. All were calculated. A longer hop, or a way through another element's sites, can be easier, so the barriers below are upper bounds in that respect.

For each hop both ends were relaxed, and a band of seven images between them was relaxed with its highest image climbing to the saddle, until no nudged force was over 0.03 eV/Å. Each band follows, with the moving ion's fractional coordinates. Energies are measured from the lowest point of all the bands, which is the vacancy's lowest form and can lie between two sites. A band can settle on a ridge or fail to converge, so those that failed, and those within 0.25 eV of the highest crossing, were tried twice more from other starts. The lowest is kept.

Hop 1 takes the ion from the site of atom 5 in cell [−1 0 0] to that of atom 5. At the highest image its neighbours are O at 2.38, O at 2.43, O at 2.52, O at 2.56, Ba at 3.37, O at 3.41 Å. The tries that converged had saddles at 0.997, 0.998 and 0.997 eV.

| Path (Å) | x | y | z | Energy (eV) |
| --- | --- | --- | --- | --- |
| 0.00 | -0.843 | 0.229 | 0.253 | 0.002 |
| 0.63 | -0.776 | 0.237 | 0.239 | 0.121 |
| 1.27 | -0.665 | 0.233 | 0.231 | 0.531 |
| 1.90 | -0.542 | 0.214 | 0.216 | 0.910 |
| 2.53 | -0.416 | 0.184 | 0.191 | 0.997 |
| 3.18 | -0.264 | 0.211 | 0.213 | 0.947 |
| 3.82 | -0.119 | 0.233 | 0.231 | 0.582 |
| 4.48 | 0.006 | 0.239 | 0.239 | 0.138 |
| 5.13 | 0.095 | 0.230 | 0.251 | 0.000 |

Hop 2 takes the ion from the site of atom 5 in cell [0 −1 0] to that of atom 5. At the highest image its neighbours are O at 2.48, O at 2.52, O at 2.53, O at 2.56, Hg at 2.87, Hg at 2.98 Å. The tries that converged had saddles at 4.094, 4.089 and 4.094 eV.

| Path (Å) | x | y | z | Energy (eV) |
| --- | --- | --- | --- | --- |
| 0.00 | 0.128 | -0.772 | 0.254 | 0.000 |
| 1.17 | 0.115 | -0.698 | 0.220 | 0.596 |
| 2.33 | 0.101 | -0.571 | 0.182 | 2.378 |
| 3.48 | 0.115 | -0.414 | 0.178 | 3.760 |
| 4.62 | 0.210 | -0.268 | 0.209 | 4.089 |
| 5.71 | 0.159 | -0.131 | 0.244 | 3.807 |
| 6.78 | 0.148 | 0.022 | 0.256 | 2.702 |
| 7.85 | 0.139 | 0.156 | 0.256 | 0.720 |
| 8.92 | 0.127 | 0.228 | 0.253 | 0.000 |

A hop's forward barrier is its saddle less its start, and its backward one the saddle less its end. The last column is the furthest that any other atom ends from where it began, which is large when the hop rearranges its surroundings.

| Hop | Length (Å) | Start (eV) | Saddle (eV) | End (eV) | Forward (eV) | Back (eV) | Steps | Others move (Å) |
| --- | --- | --- | --- | --- | --- | --- | --- | --- |
| 1 | 3.79 | 0.002 | 0.997 | 0.000 | 0.995 | 0.996 | 52 | 0.87 |
| 2 | 6.27 | 0.000 | 4.089 | 0.000 | 4.089 | 4.088 | 124 | 0.66 |

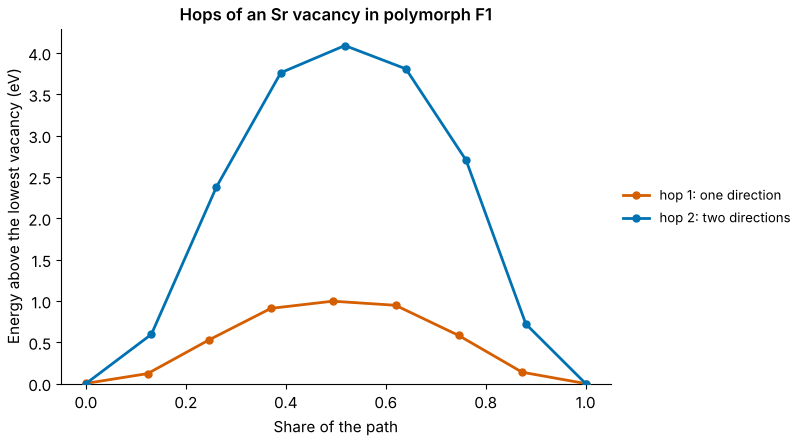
The energy along 2 hops of an Sr vacancy in polymorph F1, with a point for each image of the band. The coloured ones are those that first open a way across the crystal.

The ends also give a vacancy's energy on each kind of site. Where the lowest and highest differ, the vacancy can relax in more than one way.

| Atoms | Lowest end (eV) | Highest end (eV) |
| --- | --- | --- |
| 5 | 0.000 | 0.002 |

An easy hop may only rattle a vacancy between two sites. So the hops and their copies under the symmetry were added in order of their saddles, until they joined a site to its own image in another cell. That saddle, measured from the lowest vacancy, is the barrier to crossing the crystal.

| Crosses | Barrier (eV) | Set by hop |
| --- | --- | --- |
| along [1 0 0] | 0.997 | 1 |
| within the (0 0 1) planes | 4.089 | 2 |

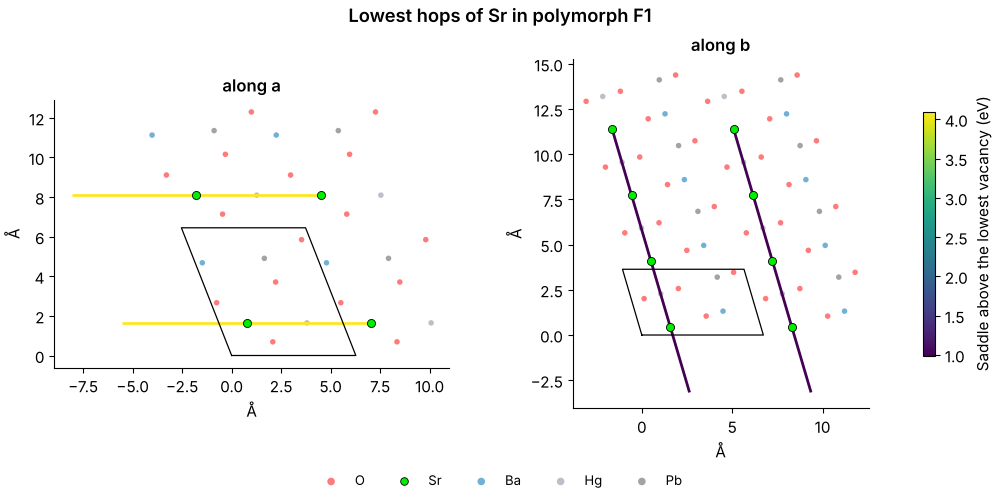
The Sr sites of polymorph F1 (outlined) and the hops between them whose saddles lie at most 4.09 eV above the lowest vacancy, drawn as straight lines and coloured by that height. They cross the crystal within the (0 0 1) planes. The black outline is the smallest cell (a, b, c = 3.79, 6.27, 7.19 Å; α, β, γ = 111°, 105°, 90°), whose axes needn't be the conventional cell's. Hops that overlap in projection may lie at different depths.

A vacancy's strain and charge reach its images, so the limiting hops were found again in 5×3×3 cells (360 sites, 17.5 Å wide). The largest of the changes in a hop's forward barrier, its backward barrier and its saddle's height above the band's lowest point is taken as the error, or 0.01 eV if it's less.

| Hop | The band's energies in the larger box (eV) | Forward and back there (eV) | In the first box (eV) |
| --- | --- | --- | --- |
| 1 | 0.000, 0.109, 0.506, 0.876, 0.957, 0.895, 0.544, 0.124, -0.002 | 0.957, 0.959 | 0.995, 0.996 |
| 2 | 0.000, 0.557, 2.235, 3.599, 3.912, 3.565, 2.468, 0.590, 0.000 | 3.912, 3.912 | 4.089, 4.088 |

An Sr vacancy crosses the crystal along [1 0 0] over 1.00 ± 0.04 eV and within the (0 0 1) planes over 4.09 ± 0.18 eV. The error is the change in the limiting hop's own barrier in a larger box,
  though a way in more directions may need an earlier row's hop too, and share its error. It leaves out any change in that hop's height above the lowest vacancy, and the potential's own error. No chain of the hops tried crosses it in the third direction.

With no vacancies put in, no diffusion of Sr through the framework was resolved in 40 ps at up to 1625 K.

### Hops of an Hg vacancy

Taking out one Hg ion leaves a cell of charge -2, by the nominal charges, and that was given to the potential. The box was 4×2×2 cells, with 128 sites and a width of 11.7 Å. All energies are differences at one charge. In Cm the cell's 1 Hg site is of 1 kind, with 2 distinct hops of up to 6.5 Å. All were calculated. A longer hop, or a way through another element's sites, can be easier, so the barriers below are upper bounds in that respect.

For each hop both ends were relaxed, and a band of seven images between them was relaxed with its highest image climbing to the saddle, until no nudged force was over 0.03 eV/Å. Each band follows, with the moving ion's fractional coordinates. Energies are measured from the lowest point of all the bands, which is the vacancy's lowest form and can lie between two sites. A band can settle on a ridge or fail to converge, so those that failed, and those within 0.25 eV of the highest crossing, were tried twice more from other starts. The lowest is kept.

Hop 1 takes the ion from the site of atom 7 in cell [−1 0 0] to that of atom 7. At the highest image its neighbours are O at 2.31, O at 2.31, O at 2.55, O at 2.93, O at 2.95, Sr at 2.99 Å. The tries that converged had saddles at 1.963, 1.963 and 1.963 eV.

| Path (Å) | x | y | z | Energy (eV) |
| --- | --- | --- | --- | --- |
| 0.00 | -0.383 | 0.711 | 0.253 | 0.002 |
| 0.71 | -0.281 | 0.697 | 0.250 | 0.257 |
| 1.43 | -0.126 | 0.683 | 0.246 | 1.136 |
| 2.15 | 0.036 | 0.672 | 0.242 | 1.609 |
| 2.87 | 0.124 | 0.663 | 0.242 | 1.963 |
| 3.60 | 0.213 | 0.671 | 0.241 | 1.593 |
| 4.30 | 0.377 | 0.682 | 0.246 | 1.116 |
| 5.01 | 0.531 | 0.697 | 0.250 | 0.255 |
| 5.70 | 0.635 | 0.712 | 0.251 | 0.002 |

Hop 2 takes the ion from the site of atom 7 in cell [0 −1 0] to that of atom 7. At the highest image its neighbours are O at 1.98, O at 1.98, Sr at 2.74, Sr at 2.75, O at 2.83, O at 3.02 Å. The tries that converged had saddles at 4.339, 4.494 and 4.570 eV.

| Path (Å) | x | y | z | Energy (eV) |
| --- | --- | --- | --- | --- |
| 0.00 | 0.625 | -0.280 | 0.249 | 0.001 |
| 1.33 | 0.629 | -0.216 | 0.214 | 0.634 |
| 2.65 | 0.691 | -0.096 | 0.161 | 2.330 |
| 3.99 | 0.664 | 0.047 | 0.177 | 3.862 |
| 5.33 | 0.651 | 0.234 | 0.255 | 4.339 |
| 6.77 | 0.644 | 0.419 | 0.320 | 3.893 |
| 8.20 | 0.539 | 0.564 | 0.307 | 2.346 |
| 9.61 | 0.608 | 0.704 | 0.281 | 0.593 |
| 11.02 | 0.624 | 0.721 | 0.249 | 0.000 |

A hop's forward barrier is its saddle less its start, and its backward one the saddle less its end. The last column is the furthest that any other atom ends from where it began, which is large when the hop rearranges its surroundings.

| Hop | Length (Å) | Start (eV) | Saddle (eV) | End (eV) | Forward (eV) | Back (eV) | Steps | Others move (Å) |
| --- | --- | --- | --- | --- | --- | --- | --- | --- |
| 1 | 3.79 | 0.002 | 1.963 | 0.002 | 1.961 | 1.961 | 83 | 0.70 |
| 2 | 6.27 | 0.001 | 4.339 | 0.000 | 4.338 | 4.339 | 212 | 0.68 |

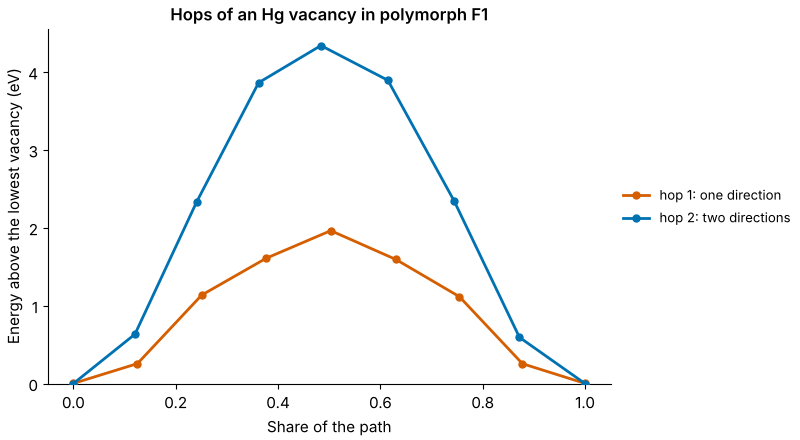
The energy along 2 hops of an Hg vacancy in polymorph F1, with a point for each image of the band. The coloured ones are those that first open a way across the crystal.

The ends also give a vacancy's energy on each kind of site. Where the lowest and highest differ, the vacancy can relax in more than one way.

| Atoms | Lowest end (eV) | Highest end (eV) |
| --- | --- | --- |
| 7 | 0.000 | 0.002 |

An easy hop may only rattle a vacancy between two sites. So the hops and their copies under the symmetry were added in order of their saddles, until they joined a site to its own image in another cell. That saddle, measured from the lowest vacancy, is the barrier to crossing the crystal.

| Crosses | Barrier (eV) | Set by hop |
| --- | --- | --- |
| along [1 0 0] | 1.963 | 1 |
| within the (0 0 1) planes | 4.339 | 2 |

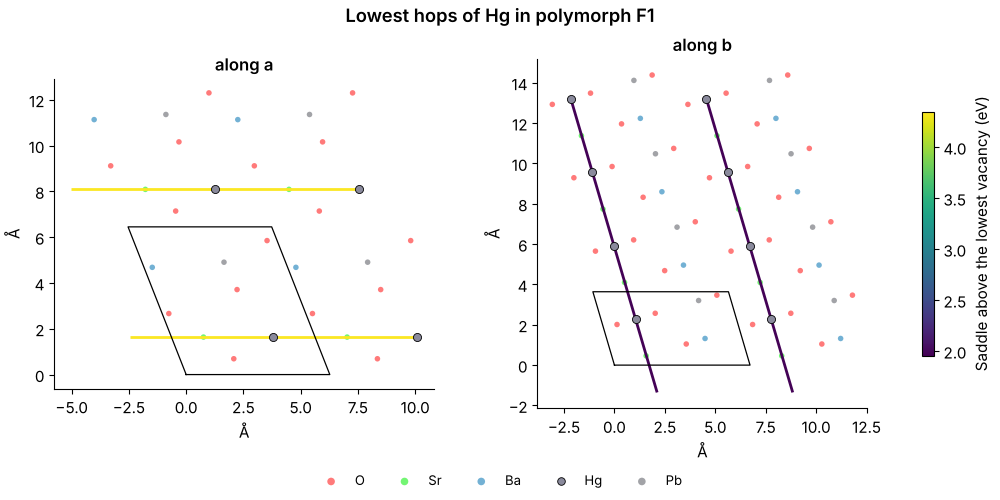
The Hg sites of polymorph F1 (outlined) and the hops between them whose saddles lie at most 4.34 eV above the lowest vacancy, drawn as straight lines and coloured by that height. They cross the crystal within the (0 0 1) planes. The black outline is the smallest cell (a, b, c = 3.79, 6.27, 7.19 Å; α, β, γ = 111°, 105°, 90°), whose axes needn't be the conventional cell's. Hops that overlap in projection may lie at different depths.

A vacancy's strain and charge reach its images, so the limiting hops were found again in 5×3×3 cells (360 sites, 17.5 Å wide). The largest of the changes in a hop's forward barrier, its backward barrier and its saddle's height above the band's lowest point is taken as the error, or 0.01 eV if it's less.

| Hop | The band's energies in the larger box (eV) | Forward and back there (eV) | In the first box (eV) |
| --- | --- | --- | --- |
| 1 | 0.000, 0.227, 1.082, 1.615, 1.996, 1.630, 1.129, 0.244, 0.000 | 1.996, 1.996 | 1.961, 1.961 |
| 2 | 0.000, 0.791, 2.537, 3.979, 4.399, 4.106, 2.833, 1.279, 0.001 | 4.399, 4.398 | 4.338, 4.339 |

An Hg vacancy crosses the crystal along [1 0 0] over 1.96 ± 0.04 eV and within the (0 0 1) planes over 4.34 ± 0.06 eV. The error is the change in the limiting hop's own barrier in a larger box,
  though a way in more directions may need an earlier row's hop too, and share its error. It leaves out any change in that hop's height above the lowest vacancy, and the potential's own error. No chain of the hops tried crosses it in the third direction.

With no vacancies put in, no diffusion of Hg through the framework was resolved in 40 ps at up to 1625 K.

### Hops of a Pb vacancy

Taking out one Pb ion leaves a cell of charge -2, by the nominal charges, and that was given to the potential. The box was 4×2×2 cells, with 128 sites and a width of 11.7 Å. All energies are differences at one charge. In Cm the cell's 1 Pb site is of 1 kind, with 2 distinct hops of up to 6.5 Å. All were calculated. A longer hop, or a way through another element's sites, can be easier, so the barriers below are upper bounds in that respect.

For each hop both ends were relaxed, and a band of seven images between them was relaxed with its highest image climbing to the saddle, until no nudged force was over 0.03 eV/Å. Each band follows, with the moving ion's fractional coordinates. Energies are measured from the lowest point of all the bands, which is the vacancy's lowest form and can lie between two sites. A band can settle on a ridge or fail to converge, so those that failed, and those within 0.25 eV of the highest crossing, were tried twice more from other starts. The lowest is kept.

Hop 1 takes the ion from the site of atom 8 in cell [−1 0 0] to that of atom 8. At the highest image its neighbours are O at 2.08, O at 2.10, O at 3.15, Ba at 3.33, Hg at 3.36, O at 3.38 Å. The tries that converged had saddles at 0.651, 0.651 and 0.654 eV.

| Path (Å) | x | y | z | Energy (eV) |
| --- | --- | --- | --- | --- |
| 0.00 | -0.157 | 0.564 | 0.750 | 0.000 |
| 0.79 | -0.057 | 0.583 | 0.748 | 0.218 |
| 1.59 | 0.116 | 0.610 | 0.776 | 0.651 |
| 2.37 | 0.287 | 0.646 | 0.799 | 0.186 |
| 3.15 | 0.409 | 0.655 | 0.798 | 0.028 |
| 3.92 | 0.536 | 0.642 | 0.796 | 0.285 |
| 4.68 | 0.677 | 0.605 | 0.770 | 0.640 |
| 5.43 | 0.813 | 0.581 | 0.746 | 0.183 |
| 6.18 | 0.906 | 0.563 | 0.749 | 0.000 |

Hop 2 takes the ion from the site of atom 8 in cell [0 −1 0] to that of atom 8. At the highest image its neighbours are O at 2.02, O at 2.24, O at 2.27, Sr at 2.93, Ba at 3.08, Ba at 3.09 Å. The tries that converged had saddles at 5.826, 5.826 and 5.829 eV.

| Path (Å) | x | y | z | Energy (eV) |
| --- | --- | --- | --- | --- |
| 0.00 | 0.878 | -0.428 | 0.757 | 0.000 |
| 1.44 | 0.865 | -0.419 | 0.735 | 1.285 |
| 2.89 | 0.874 | -0.228 | 0.767 | 2.979 |
| 4.34 | 0.908 | -0.082 | 0.871 | 5.286 |
| 5.78 | 0.955 | 0.102 | 0.945 | 5.826 |
| 7.34 | 0.957 | 0.256 | 0.946 | 4.982 |
| 8.90 | 0.955 | 0.384 | 0.928 | 2.605 |
| 10.47 | 0.925 | 0.510 | 0.853 | 1.190 |
| 12.05 | 0.879 | 0.572 | 0.758 | 0.000 |

A hop's forward barrier is its saddle less its start, and its backward one the saddle less its end. The last column is the furthest that any other atom ends from where it began, which is large when the hop rearranges its surroundings.

| Hop | Length (Å) | Start (eV) | Saddle (eV) | End (eV) | Forward (eV) | Back (eV) | Steps | Others move (Å) |
| --- | --- | --- | --- | --- | --- | --- | --- | --- |
| 1 | 3.79 | 0.000 | 0.651 | 0.000 | 0.651 | 0.651 | 61 | 1.22 |
| 2 | 6.27 | 0.000 | 5.826 | 0.000 | 5.826 | 5.826 | 124 | 0.69 |

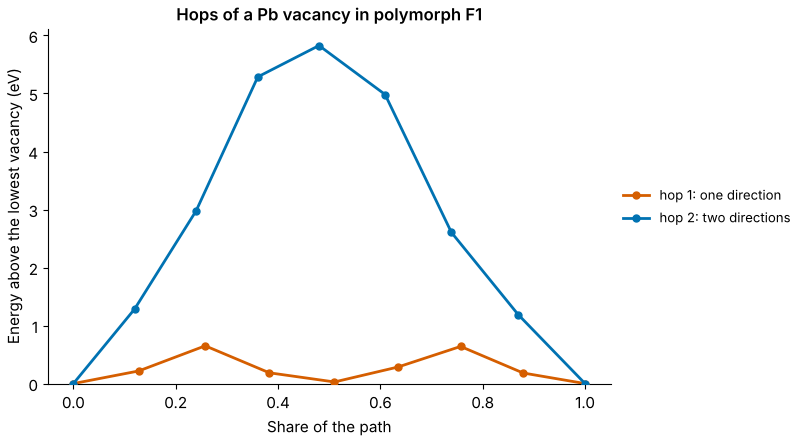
The energy along 2 hops of a Pb vacancy in polymorph F1, with a point for each image of the band. The coloured ones are those that first open a way across the crystal.

The ends also give a vacancy's energy on each kind of site. Where the lowest and highest differ, the vacancy can relax in more than one way.

| Atoms | Lowest end (eV) | Highest end (eV) |
| --- | --- | --- |
| 8 | 0.000 | 0.000 |

An easy hop may only rattle a vacancy between two sites. So the hops and their copies under the symmetry were added in order of their saddles, until they joined a site to its own image in another cell. That saddle, measured from the lowest vacancy, is the barrier to crossing the crystal.

| Crosses | Barrier (eV) | Set by hop |
| --- | --- | --- |
| along [1 0 0] | 0.651 | 1 |
| within the (0 0 1) planes | 5.826 | 2 |

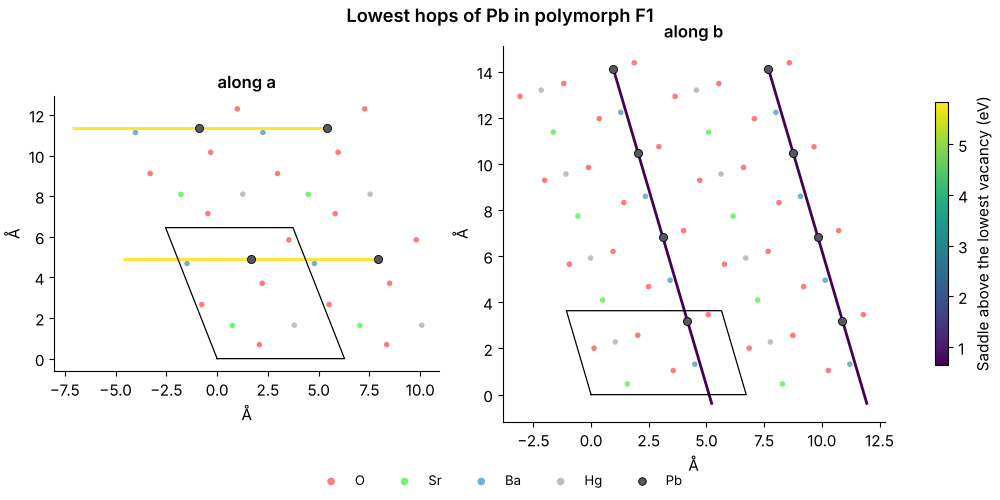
The Pb sites of polymorph F1 (outlined) and the hops between them whose saddles lie at most 5.83 eV above the lowest vacancy, drawn as straight lines and coloured by that height. They cross the crystal within the (0 0 1) planes. The black outline is the smallest cell (a, b, c = 3.79, 6.27, 7.19 Å; α, β, γ = 111°, 105°, 90°), whose axes needn't be the conventional cell's. Hops that overlap in projection may lie at different depths.

A vacancy's strain and charge reach its images, so the limiting hops were found again in 5×3×3 cells (360 sites, 17.5 Å wide). The largest of the changes in a hop's forward barrier, its backward barrier and its saddle's height above the band's lowest point is taken as the error, or 0.01 eV if it's less.

| Hop | The band's energies in the larger box (eV) | Forward and back there (eV) | In the first box (eV) |
| --- | --- | --- | --- |
| 1 | 0.000, 0.234, 0.652, 0.171, -0.001, 0.211, 0.650, 0.216, 0.000 | 0.652, 0.652 | 0.651, 0.651 |
| 2 | 0.000, 1.239, 2.624, 4.952, 5.504, 4.814, 2.528, 1.116, 0.000 | 5.504, 5.504 | 5.826, 5.826 |

A Pb vacancy crosses the crystal along [1 0 0] over 0.65 ± 0.01 eV and within the (0 0 1) planes over 5.83 ± 0.32 eV. The error is the change in the limiting hop's own barrier in a larger box,
  though a way in more directions may need an earlier row's hop too, and share its error. It leaves out any change in that hop's height above the lowest vacancy, and the potential's own error. No chain of the hops tried crosses it in the third direction.

With no vacancies put in, no diffusion of Pb through the framework was resolved in 40 ps at up to 1625 K.

### Diffusion of O with vacancies

A perfect crystal this small has no vacancies, so 3 of its 144 O ions were taken out, the first at random and the rest far from it, and the cell was given a charge of +6. That stands for a doped sample whose dopants don't trap the vacancies. Each run had the lattice of the perfect crystal at its temperature, settled for 10 ps and was followed for 120 ps. D is a sixth of the slope of the mean squared displacement, between a tenth and four tenths of the run, with an error from resampling the ions. A hop is a move of over 1.8 Å in 2 ps. A run counts if under a tenth of the other atoms ended over 2 Å from where they began, and either D is over three times its error with ten ions beyond 2 Å, or over twice its error with five beyond 6 Å.

| Time (ps) | 1060 K (Å²) | 1200 K (Å²) | 1340 K (Å²) | 1480 K (Å²) | 1620 K (Å²) |
| --- | --- | --- | --- | --- | --- |
| 0.1 | 0.240 | 0.286 | 0.341 | 0.389 | 0.438 |
| 0.2 | 0.330 | 0.385 | 0.454 | 0.515 | 0.586 |
| 0.3 | 0.370 | 0.438 | 0.525 | 0.601 | 0.689 |
| 0.6 | 0.336 | 0.399 | 0.500 | 0.581 | 0.682 |
| 1.1 | 0.316 | 0.374 | 0.461 | 0.534 | 0.643 |
| 2.0 | 0.323 | 0.378 | 0.482 | 0.552 | 0.679 |
| 3.6 | 0.327 | 0.392 | 0.488 | 0.563 | 0.705 |
| 6.6 | 0.324 | 0.388 | 0.487 | 0.562 | 0.763 |
| 12.0 | 0.320 | 0.394 | 0.500 | 0.568 | 0.868 |
| 18.0 | 0.317 | 0.400 | 0.522 | 0.580 | 0.928 |
| 24.0 | 0.324 | 0.389 | 0.515 | 0.605 | 1.015 |
| 30.0 | 0.322 | 0.390 | 0.537 | 0.610 | 1.104 |
| 36.0 | 0.325 | 0.380 | 0.536 | 0.602 | 1.227 |
| 42.0 | 0.326 | 0.382 | 0.532 | 0.624 | 1.308 |
| 48.0 | 0.333 | 0.390 | 0.540 | 0.633 | 1.440 |

The Nernst–Einstein conductivity is σ = n q² D / kT, which takes the ions to move independently. The second conductivity uses the displacement of all the ions together over 5 ps, which includes their correlations but is noisier, and counts hops that are later undone. Where under two ions went beyond 6 Å, the motion may be only local, and both are upper limits.

| T (K) | Hops | Ions beyond 2 Å | Beyond 6 Å | Other atoms moved (%) | D (cm²/s) | Principal values of D (cm²/s) | σ, independent (S/cm) | σ, together (S/cm) |
| --- | --- | --- | --- | --- | --- | --- | --- | --- |
| 1060 | 0 | 1 | 0 | 0 | not resolved |  |  |  |
| 1200 | 2 | 0 | 0 | 0 | not resolved |  |  |  |
| 1340 | 5 | 3 | 0 | 0 | not resolved |  |  |  |
| 1480 | 4 | 4 | 0 | 0 | not resolved |  |  |  |
| 1620 | 38 | 15 | 0 | 0 | at most 2.67e-7 ± 7.86e-8 | 3.28e-7, 2.47e-7, 2.25e-7 | 2.89e-2 | 8.22e-2 ± 1.47e-2 |

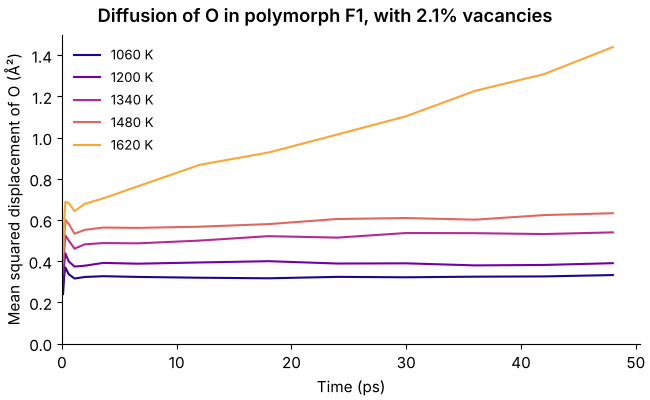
The mean squared displacement of O in polymorph F1 with 2.1% of its sites empty.

At 1620 K the slope is 0.01601 Å²/ps, so D = 0.01601/6 Å²/ps = 2.67 × 10⁻⁷ cm²/s. There n = 141/5973 Å³ = 2.36 × 10²² cm⁻³, q = 2e and kT = 0.1396 eV. So σ = 2.36 × 10²² × 2² × 1.602 × 10⁻¹⁹ × 2.67 × 10⁻⁷ / 0.1396 = 2.89 × 10⁻² S/cm.

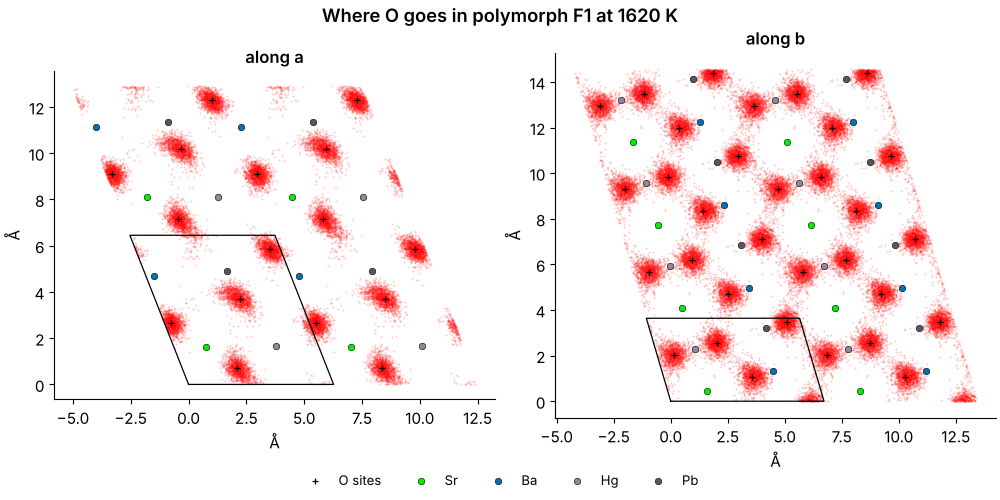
The positions that O took in polymorph F1 at 1620 K (small dots), from 40 frames folded into one cell and repeated. Crosses are its sites at rest, and circles the other atoms.

With 3 vacancies on 144 O sites (2.1%), O has a D of at most 2.7 × 10⁻⁷ cm²/s at 1620 K, which by Nernst and Einstein is a conductivity of at most 2.9 × 10⁻² S/cm. Under three of the runs that count showed ions travelling beyond 6 Å, which is too few for an activation energy. In no run that counts did two ions go beyond 6 Å, so transport over long distances wasn't shown, and the conductivity may be only an upper limit. The number of vacancies was chosen and not calculated, and an undoped crystal would usually have far fewer and conduct less.

## NMR shieldings of BaSrHgPbO4, polymorph F1

A magnetic field drives currents in the electrons, whose own field at a nucleus is −σB. The shielding tensor σ has principal values σ₁₁ ≤ σ₂₂ ≤ σ₃₃. Their mean is the isotropic shielding, which places a line under fast spinning. The span σ₃₃ − σ₁₁ and the skew, 3(mean − σ₂₂)/span, give the shape of a powder's line at rest. A spectrum shows shifts and not shieldings, δ = σ(reference) − σ, so each reference here is calculated too.

VASP finds the currents by linear response with gauge-including projectors (GIPAW), at a cutoff of 600 eV and with scalar relativity. It has that response neither for hybrids nor with the kinetic-energy density, so the functional is r²SCAN-L, the form of r²SCAN that takes the density's Laplacian in its place, on the structures as r²SCAN+rVV10 relaxed them. Its gaps are too narrow, which tends to stretch the differences between sites. The k-meshes are moved off Γ, which makes them converge faster, and each crystal is run on two. Their difference is the error bar, which leaves out the functional's error, vibrations and spin–orbit coupling. That last omission matters at and beside Hg, Pb.

VASP lists each atom's tensor without and with the field of the sample's own magnetisation. The first is used here, and that field is added for a sphere from the valence electrons' susceptibility, since spherical cores add nothing to another nucleus's isotropic shielding. VASP has two approximations to that susceptibility, and this is the one called vGv, whereas its own second column takes pGv. The tensors are then averaged over the crystal's symmetry, of which VASP may use only a part.

Ordering of polymorph F1: F1-1, Cm, 8 atoms, standing for orderings with 99% of the polymorph's weight at 300 K. Taken as metals: Hg. Sr has a softer PAW file than is usual for shieldings, and ± leaves out any error from that.

For reference, Ba2PbO4, Sr2PbO4 and Hg are relaxed in the same way and put through the same calculation. They made up the lowest mixture of competing phases at 0 K in the learned potential of the structure search. DFT may favour another mixture, so a sample that split could hold other phases, with other spectra.

### BaSrHgPbO4, polymorph F1, ordering F1-1

Within 0.02 Å its space group is Cm, and its cell of 8 atoms has these vectors in Å, which fix x, y and z: a₁ = (0.0000, 3.8103, 0.0000); a₂ = (2.2456, 0.0000, -5.8522); a₃ = (-6.9048, -1.9052, 0.0000). Each atom's number in VASP's tables for this cell (a supercell has its own), its site and its fractional coordinates are:

```
  1 O1    0.55184 0.37834 0.10367
  2 O2    0.70643 0.04978 0.41287
  3 O3    0.95496 0.92944 0.90993
  4 O4    0.28847 0.58439 0.57695
  5 Sr1   0.12673 0.22645 0.25346
  6 Ba1   0.36203 0.05119 0.72406
  7 Hg1   0.62669 0.71340 0.25338
  8 Pb1   0.88232 0.56703 0.76463
```

| Site | Atoms in the cell | Neighbours (within 1.2 times either atom's nearest, as they are or scaled by covalent radii, with no atom but hydrogen between; a cation among anions lists only those) |
| --- | --- | --- |
| O1 | 1 | 1 Hg at 1.98 Å; 2 Sr at 2.51 Å; 1 Ba at 2.69 Å |
| O2 | 1 | 1 Hg at 2.00 Å; 2 Sr at 2.63 Å; 2 Ba at 2.87 Å |
| O3 | 1 | 1 Pb at 2.13 Å; 1 Sr at 2.43 Å; 2 Ba at 2.56 Å |
| O4 | 1 | 2 Pb at 2.33 Å; 1 Sr at 2.54 Å; 1 Ba at 2.73 Å |
| Sr1 | 1 | 6 O at 2.43–2.63 Å |
| Ba1 | 1 | 6 O at 2.56–2.87 Å |
| Hg1 | 1 | 2 O at 1.98–2.00 Å |
| Pb1 | 1 | 3 O at 2.13–2.33 Å |

The main mesh makes the crystal repeat after at least 37.6 Å, with 360 k-points. On it r²SCAN-L's least direct gap is 2.64 eV. VASP's susceptibility, in 10⁻⁶ cm³ per mole of cells, and its tensors, in ppm, are:

```
Approximate magnetic susceptibility, vGv (10^-6 cm^3/mole)
     1        -97.584850          0.000000          1.072007
     2          0.000000        -94.978537         -0.000000
     3          1.073739         -0.000000        -87.138703

CSA tensor (J. Mason, Solid State Nucl. Magn. Reson. 2, 285 (1993))
  for chemical shielding  (including the isotropic core contribution)
  BDIR labels direction of applied magnetic field (i.e. B0)
  For BDIR==1, B0 along x-axis, etc.
  Induced field listed along cartesian directions for each BDIR
 ------------------------------------------------------------------------------------------
                 EXCLUDING G=0 CONTRIBUTION              INCLUDING G=0 CONTRIBUTION
 ------------------------------------------------------------------------------------------
  ion  BDIR            X           Y           Z                X           Y           Z
          (   iso_shield        span        skew ) (   iso_shield        span        skew )
 ------------------------------------------------------------------------------------------
    1     1     -37.9260      0.0000     15.6525         -25.6624      0.0000     15.4382
          2       0.0000    -21.8816      0.0000           0.0000     -9.7787      0.0000
          3      44.2027     -0.0000     41.4503          44.1081     -0.0000     53.1234
          (      -6.1191     99.4145      0.4757 ) (       5.8941     98.7571      0.4761 )
    2     1     -13.4904      0.0000     -7.8393          -1.2268      0.0000     -8.0536
          2       0.0000     -4.3175      0.0000           0.0000      7.7853      0.0000
          3     -15.9896      0.0000    -15.2433         -16.0842      0.0000     -3.5702
          (     -11.0171     23.8932     -0.8412 ) (       0.9961     24.2512     -0.8399 )
    3     1     -85.3895      0.0000    -22.0687         -73.1259      0.0000    -22.2830
          2       0.0000   -130.5675     -0.0000           0.0000   -118.4647     -0.0000
          3     -17.1198      0.0000   -251.6457         -17.2144      0.0000   -239.9725
          (    -155.8676    170.8123     -0.4443 ) (    -143.8544    171.4580     -0.4442 )
    4     1     -22.7269      0.0000     40.2941         -10.4633      0.0000     40.0798
          2       0.0000    -80.4606      0.0000           0.0000    -68.3578      0.0000
          3      44.3987      0.0000   -105.3585          44.3041      0.0000    -93.6854
          (     -69.5153    118.3252      0.2775 ) (     -57.5022    118.5181      0.2748 )
    5     1    2859.9413      0.0000     56.9417        2872.2049      0.0000     56.7273
          2       0.0000   2851.0947     -0.0000           0.0000   2863.1975     -0.0000
          3      36.0978     -0.0000   2810.9149          36.0032     -0.0000   2822.5880
          (    2840.6503    105.1662     -0.2979 ) (    2852.6635    105.1703     -0.3005 )
    6     1    4837.7845      0.0000    -10.9604        4850.0481      0.0000    -11.1747
          2       0.0000   4835.9211     -0.0000           0.0000   4848.0239     -0.0000
          3     -29.3447     -0.0000   4690.6094         -29.4393     -0.0000   4702.2825
          (    4788.1050    152.5942     -0.9401 ) (    4800.1182    153.2454     -0.9378 )
    7     1    6430.2437      0.0000    621.7294        6442.5072      0.0000    621.5151
          2       0.0000   6478.7733      0.0000           0.0000   6490.8761      0.0000
          3     572.7748     -0.0000  10093.9908         572.6802     -0.0000  10105.6639
          (    7667.6692   3853.5547      0.9256 ) (    7679.6824   3852.8976      0.9256 )
    8     1    6798.1165      0.0000   -232.4076        6810.3801      0.0000   -232.6219
          2       0.0000   6531.3671     -0.0000           0.0000   6543.4699     -0.0000
          3    -284.3504     -0.0000   6991.7453        -284.4450     -0.0000   7003.4184
          (    6773.7430    639.4854      0.7259 ) (    6785.7562    639.3922      0.7264 )
```

The susceptibility's mean is -93.2. For a cell of 154.0 Å³ that is -1.006×10⁻⁶ by volume, so the sample's own field adds −(8π/3) × (-1.006) = 8.42 ppm. Atom 1's tensor without that term has the diagonal -37.93, -21.88, 41.45, whose mean is -6.12. With the term, and averaged over like atoms, O1 has 2.30 ppm. Like atoms differ by at most 0.00 ppm before they are averaged.

| Site | σ₁₁ | σ₂₂ | σ₃₃ | Isotropic |
| --- | --- | --- | --- | --- |
| O1 | -39.2 | -13.3 | 59.4 | 2.3 |
| O2 | -18.1 | 4.3 | 6.1 | -2.6 |
| O3 | -246.1 | -122.0 | -74.3 | -147.4 |
| O4 | -115.1 | -71.9 | 3.7 | -61.1 |
| Sr1 | 2791.1 | 2859.7 | 2896.5 | 2849.1 |
| Ba1 | 4695.8 | 4844.5 | 4849.3 | 4796.5 |
| Hg1 | 6344.2 | 6487.4 | 10196.8 | 7676.1 |
| Pb1 | 6539.9 | 6627.4 | 7179.1 | 6782.2 |

The coarser mesh makes the crystal repeat after at least 25.1 Å, with 112 k-points. On it r²SCAN-L's least direct gap is 2.68 eV. VASP's susceptibility, in 10⁻⁶ cm³ per mole of cells, and its tensors, in ppm, are:

```
Approximate magnetic susceptibility, vGv (10^-6 cm^3/mole)
     1        -97.598634          0.000000          1.069340
     2          0.000000        -94.958222          0.000000
     3          0.953335          0.000000        -87.085859

CSA tensor (J. Mason, Solid State Nucl. Magn. Reson. 2, 285 (1993))
  for chemical shielding  (including the isotropic core contribution)
  BDIR labels direction of applied magnetic field (i.e. B0)
  For BDIR==1, B0 along x-axis, etc.
  Induced field listed along cartesian directions for each BDIR
 ------------------------------------------------------------------------------------------
                 EXCLUDING G=0 CONTRIBUTION              INCLUDING G=0 CONTRIBUTION
 ------------------------------------------------------------------------------------------
  ion  BDIR            X           Y           Z                X           Y           Z
          (   iso_shield        span        skew ) (   iso_shield        span        skew )
 ------------------------------------------------------------------------------------------
    1     1     -37.7344      0.0000     15.6755         -25.4801      0.0000     15.4686
          2       0.0000    -21.9001      0.0000           0.0000     -9.8081      0.0000
          3      44.1408      0.0000     41.2978          44.0601      0.0000     52.9571
          (      -6.1122     99.1165      0.4779 ) (       5.8897     98.4686      0.4783 )
    2     1     -13.2467      0.0000     -7.7964          -0.9924      0.0000     -8.0033
          2       0.0000     -4.2480      0.0000           0.0000      7.8440      0.0000
          3     -15.9087      0.0000    -15.1592         -15.9893      0.0000     -3.4999
          (     -10.8846     23.7821     -0.8372 ) (       1.1172     24.1233     -0.8366 )
    3     1     -85.3447      0.0000    -21.9330         -73.0903      0.0000    -22.1399
          2       0.0000   -130.6730      0.0000           0.0000   -118.5810      0.0000
          3     -17.0578      0.0000   -251.5992         -17.1384      0.0000   -239.9399
          (    -155.8723    170.7655     -0.4427 ) (    -143.8704    171.4105     -0.4426 )
    4     1     -22.7085      0.0000     40.3693         -10.4542      0.0000     40.1624
          2       0.0000    -80.5095      0.0000           0.0000    -68.4175      0.0000
          3      44.3732      0.0000   -105.4374          44.2925      0.0000    -93.7781
          (     -69.5518    118.4287      0.2776 ) (     -57.5499    118.6402      0.2748 )
    5     1    2859.9823      0.0000     57.0134        2872.2366      0.0000     56.8065
          2       0.0000   2851.1957      0.0000           0.0000   2863.2877      0.0000
          3      36.2309      0.0000   2811.1163          36.1503      0.0000   2822.7756
          (    2840.7648    105.2729     -0.2973 ) (    2852.7666    105.2965     -0.2998 )
    6     1    4838.0304      0.0000    -10.8266        4850.2848      0.0000    -11.0335
          2       0.0000   4836.1081      0.0000           0.0000   4848.2001      0.0000
          3     -29.2672      0.0000   4691.0624         -29.3479      0.0000   4702.7217
          (    4788.4003    152.3388     -0.9395 ) (    4800.4022    152.9886     -0.9373 )
    7     1    6429.7615      0.0000    621.7246        6442.0158      0.0000    621.5176
          2       0.0000   6478.8373      0.0000           0.0000   6490.9293      0.0000
          3     572.5730      0.0000  10093.9555         572.4924      0.0000  10105.6147
          (    7667.5181   3853.9154      0.9253 ) (    7679.5200   3853.2606      0.9254 )
    8     1    6798.1625      0.0000   -232.4721        6810.4168      0.0000   -232.6790
          2       0.0000   6531.2965      0.0000           0.0000   6543.3885      0.0000
          3    -284.2264      0.0000   6991.4554        -284.3071      0.0000   7003.1147
          (    6773.6381    639.3473      0.7257 ) (    6785.6400    639.2427      0.7262 )
```

The susceptibility's mean is -93.2. For a cell of 154.0 Å³ that is -1.005×10⁻⁶ by volume, so the sample's own field adds −(8π/3) × (-1.005) = 8.42 ppm. Atom 1's tensor without that term has the diagonal -37.73, -21.90, 41.30, whose mean is -6.11. With the term, and averaged over like atoms, O1 has 2.31 ppm. Like atoms differ by at most 0.00 ppm before they are averaged.

| Site | σ₁₁ | σ₂₂ | σ₃₃ | Isotropic |
| --- | --- | --- | --- | --- |
| O1 | -39.0 | -13.3 | 59.2 | 2.3 |
| O2 | -17.9 | 4.3 | 6.2 | -2.5 |
| O3 | -246.0 | -122.1 | -74.3 | -147.5 |
| O4 | -115.2 | -71.9 | 3.8 | -61.1 |
| Sr1 | 2791.1 | 2859.8 | 2896.7 | 2849.2 |
| Ba1 | 4696.2 | 4844.7 | 4849.5 | 4796.8 |
| Hg1 | 6343.7 | 6487.4 | 10196.7 | 7675.9 |
| Pb1 | 6539.9 | 6627.4 | 7178.9 | 6782.1 |

| Site | Atoms | Isotropic shielding (ppm) | Span (ppm) | Skew |
| --- | --- | --- | --- | --- |
| O1 | 1 | 2.3 ± <0.1 | 98.5 ± 0.3 | +0.48 |
| O2 | 1 | -2.6 ± 0.1 | 24.2 ± 0.1 | -0.85 |
| O3 | 1 | -147.4 ± <0.1 | 171.8 ± <0.1 | -0.44 |
| O4 | 1 | -61.1 ± <0.1 | 118.8 ± 0.1 | +0.27 |
| Sr1 | 1 | 2849.1 ± 0.1 | 105.4 ± 0.1 | -0.30 |
| Ba1 | 1 | 4796.5 ± 0.3 | 153.6 ± 0.3 | -0.94 |
| Hg1 | 1 | 7676.1 ± 0.2 | 3852.6 ± 0.4 | +0.93 |
| Pb1 | 1 | 6782.2 ± 0.1 | 639.2 ± 0.1 | +0.73 |

### Ba2PbO4, a competing phase

Within 0.02 Å its space group is I4/mmm, and its cell of 7 atoms has these vectors in Å, which fix x, y and z: a₁ = (-4.3089, 0.0000, 0.0000); a₂ = (0.0000, 4.3089, 0.0000); a₃ = (2.1545, -2.1545, -6.6224). Each atom's number in VASP's tables for this cell (a supercell has its own), its site and its fractional coordinates are:

```
  1 O1    0.50000 0.00000 0.00000
  2 O1    0.00000 0.50000 0.00000
  3 O2    0.16277 0.16277 0.32553
  4 O2    0.83723 0.83723 0.67447
  5 Ba1   0.64459 0.64459 0.28918
  6 Ba1   0.35541 0.35541 0.71082
  7 Pb1   0.00000 0.00000 0.00000
```

| Site | Atoms in the cell | Neighbours (within 1.2 times either atom's nearest, as they are or scaled by covalent radii, with no atom but hydrogen between; a cation among anions lists only those) |
| --- | --- | --- |
| O1 | 2 | 2 Pb at 2.15 Å; 4 Ba at 2.88 Å |
| O2 | 2 | 1 Pb at 2.16 Å; 1 Ba at 2.55 Å; 4 Ba at 3.06 Å |
| Ba1 | 2 | 9 O at 2.55–3.06 Å |
| Pb1 | 1 | 6 O at 2.15 Å |

The main mesh makes the crystal repeat after at least 39.7 Å, with 600 k-points. On it r²SCAN-L's least direct gap is 2.13 eV. VASP's susceptibility, in 10⁻⁶ cm³ per mole of cells, and its tensors, in ppm, are:

```
Approximate magnetic susceptibility, vGv (10^-6 cm^3/mole)
     1        -63.766195          0.000000          0.000000
     2          0.000000        -63.766195         -0.000000
     3          0.000000         -0.000000        -75.065576

CSA tensor (J. Mason, Solid State Nucl. Magn. Reson. 2, 285 (1993))
  for chemical shielding  (including the isotropic core contribution)
  BDIR labels direction of applied magnetic field (i.e. B0)
  For BDIR==1, B0 along x-axis, etc.
  Induced field listed along cartesian directions for each BDIR
 ------------------------------------------------------------------------------------------
                 EXCLUDING G=0 CONTRIBUTION              INCLUDING G=0 CONTRIBUTION
 ------------------------------------------------------------------------------------------
  ion  BDIR            X           Y           Z                X           Y           Z
          (   iso_shield        span        skew ) (   iso_shield        span        skew )
 ------------------------------------------------------------------------------------------
    1     1      49.4815      0.0000     -0.0000          61.3106      0.0000     -0.0000
          2       0.0000   -103.6106     -0.0000          -0.0000    -91.7815     -0.0000
          3       0.0000      0.0000    -33.0803           0.0000      0.0000    -20.1555
          (     -29.0698    153.0921      0.0786 ) (     -16.8755    153.0921      0.0643 )
    2     1    -103.6106      0.0000     -0.0000         -91.7815      0.0000     -0.0000
          2      -0.0000     49.4815     -0.0000          -0.0000     61.3106     -0.0000
          3       0.0000      0.0000    -33.0803           0.0000      0.0000    -20.1555
          (     -29.0698    153.0921      0.0786 ) (     -16.8755    153.0921      0.0643 )
    3     1    -346.0067      0.0000      0.0000        -334.1776      0.0000      0.0000
          2       0.0000   -346.0067      0.0000           0.0000   -334.1776      0.0000
          3       0.0000     -0.0000      4.2499           0.0000     -0.0000     17.1746
          (    -229.2545    350.2566      1.0000 ) (    -217.0602    351.3522      1.0000 )
    4     1    -346.0067      0.0000     -0.0000        -334.1776      0.0000     -0.0000
          2       0.0000   -346.0067      0.0000           0.0000   -334.1776      0.0000
          3      -0.0000      0.0000      4.2499          -0.0000      0.0000     17.1746
          (    -229.2545    350.2566      1.0000 ) (    -217.0602    351.3522      1.0000 )
    5     1    4976.5294      0.0000      0.0000        4988.3586      0.0000      0.0000
          2      -0.0000   4976.5294      0.0000          -0.0000   4988.3586      0.0000
          3      -0.0000      0.0000   5177.2167          -0.0000      0.0000   5190.1415
          (    5043.4252    200.6873      1.0000 ) (    5055.6195    201.7829      1.0000 )
    6     1    4976.5294     -0.0000      0.0000        4988.3586     -0.0000      0.0000
          2      -0.0000   4976.5294      0.0000          -0.0000   4988.3586      0.0000
          3      -0.0000      0.0000   5177.2167          -0.0000      0.0000   5190.1415
          (    5043.4252    200.6873      1.0000 ) (    5055.6195    201.7829      1.0000 )
    7     1    7464.4406      0.0000     -0.0000        7476.2697      0.0000     -0.0000
          2       0.0000   7464.4406     -0.0000           0.0000   7476.2697     -0.0000
          3       0.0000      0.0000   7678.5800           0.0000      0.0000   7691.5048
          (    7535.8204    214.1394      1.0000 ) (    7548.0147    215.2351      1.0000 )
```

The susceptibility's mean is -67.5. For a cell of 123.0 Å³ that is -0.912×10⁻⁶ by volume, so the sample's own field adds −(8π/3) × (-0.912) = 7.64 ppm. Atom 1's tensor without that term has the diagonal 49.48, -103.61, -33.08, whose mean is -29.07. With the term, and averaged over like atoms, O1 has -21.43 ppm. Like atoms differ by at most 0.00 ppm before they are averaged.

| Site | σ₁₁ | σ₂₂ | σ₃₃ | Isotropic |
| --- | --- | --- | --- | --- |
| O1 | -96.4 | -24.6 | 56.7 | -21.4 |
| O2 | -338.8 | -338.8 | 12.7 | -221.6 |
| Ba1 | 4983.7 | 4983.7 | 5185.7 | 5051.1 |
| Pb1 | 7471.7 | 7471.7 | 7687.1 | 7543.5 |

The coarser mesh makes the crystal repeat after at least 26.5 Å, with 196 k-points. On it r²SCAN-L's least direct gap is 2.24 eV. VASP's susceptibility, in 10⁻⁶ cm³ per mole of cells, and its tensors, in ppm, are:

```
Approximate magnetic susceptibility, vGv (10^-6 cm^3/mole)
     1        -62.710537          0.000000         -0.000000
     2          0.000000        -62.710537          0.000000
     3         -0.000000          0.000000        -74.875167

CSA tensor (J. Mason, Solid State Nucl. Magn. Reson. 2, 285 (1993))
  for chemical shielding  (including the isotropic core contribution)
  BDIR labels direction of applied magnetic field (i.e. B0)
  For BDIR==1, B0 along x-axis, etc.
  Induced field listed along cartesian directions for each BDIR
 ------------------------------------------------------------------------------------------
                 EXCLUDING G=0 CONTRIBUTION              INCLUDING G=0 CONTRIBUTION
 ------------------------------------------------------------------------------------------
  ion  BDIR            X           Y           Z                X           Y           Z
          (   iso_shield        span        skew ) (   iso_shield        span        skew )
 ------------------------------------------------------------------------------------------
    1     1      51.4333      0.0000     -0.0000          63.1465      0.0000     -0.0000
          2       0.0000   -101.7967     -0.0000           0.0000    -90.0835     -0.0000
          3      -0.0000      0.0000    -33.3939          -0.0000      0.0000    -20.4848
          (     -27.9191    153.2300      0.1072 ) (     -15.8073    153.2300      0.0916 )
    2     1    -101.7967     -0.0000     -0.0000         -90.0835     -0.0000     -0.0000
          2       0.0000     51.4333      0.0000           0.0000     63.1465     -0.0000
          3      -0.0000      0.0000    -33.3939          -0.0000      0.0000    -20.4848
          (     -27.9191    153.2300      0.1072 ) (     -15.8073    153.2300      0.0916 )
    3     1    -346.4679      0.0000     -0.0000        -334.7547      0.0000     -0.0000
          2       0.0000   -346.4679      0.0000           0.0000   -334.7547      0.0000
          3      -0.0000      0.0000      4.3179          -0.0000      0.0000     17.2271
          (    -229.5393    350.7859      1.0000 ) (    -217.4275    351.9818      1.0000 )
    4     1    -346.4679     -0.0000     -0.0000        -334.7547     -0.0000     -0.0000
          2       0.0000   -346.4679      0.0000           0.0000   -334.7547      0.0000
          3      -0.0000      0.0000      4.3179          -0.0000      0.0000     17.2271
          (    -229.5393    350.7859      1.0000 ) (    -217.4275    351.9818      1.0000 )
    5     1    4978.3044     -0.0000     -0.0000        4990.0176     -0.0000     -0.0000
          2       0.0000   4978.3044      0.0000           0.0000   4990.0176      0.0000
          3      -0.0000      0.0000   5176.3003          -0.0000      0.0000   5189.2095
          (    5044.3030    197.9960      1.0000 ) (    5056.4149    199.1919      1.0000 )
    6     1    4978.3044     -0.0000     -0.0000        4990.0176     -0.0000     -0.0000
          2       0.0000   4978.3044      0.0000           0.0000   4990.0176      0.0000
          3      -0.0000      0.0000   5176.3003          -0.0000      0.0000   5189.2095
          (    5044.3030    197.9960      1.0000 ) (    5056.4149    199.1919      1.0000 )
    7     1    7466.9256      0.0000     -0.0000        7478.6388      0.0000     -0.0000
          2       0.0000   7466.9256      0.0000           0.0000   7478.6388      0.0000
          3      -0.0000      0.0000   7678.2370          -0.0000      0.0000   7691.1461
          (    7537.3627    211.3114      1.0000 ) (    7549.4746    212.5074      1.0000 )
```

The susceptibility's mean is -66.8. For a cell of 123.0 Å³ that is -0.902×10⁻⁶ by volume, so the sample's own field adds −(8π/3) × (-0.902) = 7.55 ppm. Atom 1's tensor without that term has the diagonal 51.43, -101.80, -33.39, whose mean is -27.92. With the term, and averaged over like atoms, O1 has -20.37 ppm. Like atoms differ by at most 0.00 ppm before they are averaged.

| Site | σ₁₁ | σ₂₂ | σ₃₃ | Isotropic |
| --- | --- | --- | --- | --- |
| O1 | -94.7 | -24.9 | 58.5 | -20.4 |
| O2 | -339.4 | -339.4 | 12.8 | -222.0 |
| Ba1 | 4985.4 | 4985.4 | 5184.8 | 5051.9 |
| Pb1 | 7474.0 | 7474.0 | 7686.7 | 7544.9 |

| Site | Atoms | Isotropic shielding (ppm) | Span (ppm) | Skew |
| --- | --- | --- | --- | --- |
| O1 | 2 | -21.4 ± 1.1 | 153.1 ± 0.1 | +0.06 |
| O2 | 2 | -221.6 ± 0.4 | 351.5 ± 0.6 | +1.00 |
| Ba1 | 2 | 5051.1 ± 0.8 | 202.0 ± 2.6 | +1.00 |
| Pb1 | 1 | 7543.5 ± 1.5 | 215.4 ± 2.7 | +1.00 |

### Sr2PbO4, a competing phase

Within 0.02 Å its space group is Pbam, and its cell of 14 atoms has these vectors in Å, which fix x, y and z: a₁ = (0.0000, 0.0000, 3.5047); a₂ = (6.1555, 0.0000, 0.0000); a₃ = (0.0000, 10.0764, 0.0000). Each atom's number in VASP's tables for this cell (a supercell has its own), its site and its fractional coordinates are:

```
  1 O1    0.00000 0.63319 0.30643
  2 O1    0.00000 0.36681 0.69357
  3 O1    0.00000 0.13319 0.19357
  4 O1    0.00000 0.86681 0.80643
  5 O2    0.50000 0.77490 0.05148
  6 O2    0.50000 0.22510 0.94852
  7 O2    0.50000 0.72510 0.55148
  8 O2    0.50000 0.27490 0.44852
  9 Sr1   0.50000 0.92545 0.31919
 10 Sr1   0.50000 0.07455 0.68081
 11 Sr1   0.50000 0.42545 0.18081
 12 Sr1   0.50000 0.57455 0.81919
 13 Pb1   0.00000 0.00000 0.00000
 14 Pb1   0.00000 0.50000 0.50000
```

| Site | Atoms in the cell | Neighbours (within 1.2 times either atom's nearest, as they are or scaled by covalent radii, with no atom but hydrogen between; a cation among anions lists only those) |
| --- | --- | --- |
| O1 | 4 | 1 Pb at 2.12 Å; 4 Sr at 2.51 Å |
| O2 | 4 | 2 Pb at 2.29 Å; 3 Sr at 2.52–2.85 Å |
| Sr1 | 4 | 7 O at 2.51–2.85 Å |
| Pb1 | 2 | 6 O at 2.12–2.29 Å |

The main mesh makes the crystal repeat after at least 40.3 Å, with 336 k-points. On it r²SCAN-L's least direct gap is 1.99 eV. VASP's susceptibility, in 10⁻⁶ cm³ per mole of cells, and its tensors, in ppm, are:

```
Approximate magnetic susceptibility, vGv (10^-6 cm^3/mole)
     1       -136.801808          0.000000          0.000000
     2          0.000000       -131.068082          0.000000
     3          0.000000          0.000000       -138.599802

CSA tensor (J. Mason, Solid State Nucl. Magn. Reson. 2, 285 (1993))
  for chemical shielding  (including the isotropic core contribution)
  BDIR labels direction of applied magnetic field (i.e. B0)
  For BDIR==1, B0 along x-axis, etc.
  Induced field listed along cartesian directions for each BDIR
 ------------------------------------------------------------------------------------------
                 EXCLUDING G=0 CONTRIBUTION              INCLUDING G=0 CONTRIBUTION
 ------------------------------------------------------------------------------------------
  ion  BDIR            X           Y           Z                X           Y           Z
          (   iso_shield        span        skew ) (   iso_shield        span        skew )
 ------------------------------------------------------------------------------------------
    1     1    -194.9444    -42.6031     -0.0000        -182.5427    -42.6031     -0.0000
          2     -45.8553    -78.3804      0.0000         -45.8553    -66.1354      0.0000
          3      -0.0000      0.0000   -125.5980          -0.0000      0.0000   -112.9905
          (    -132.9743    146.3286     -0.1512 ) (    -120.5562    146.2038     -0.1552 )
    2     1    -194.9444    -42.6031     -0.0000        -182.5427    -42.6031     -0.0000
          2     -45.8553    -78.3804      0.0000         -45.8553    -66.1354      0.0000
          3      -0.0000      0.0000   -125.5980          -0.0000      0.0000   -112.9905
          (    -132.9743    146.3286     -0.1512 ) (    -120.5562    146.2038     -0.1552 )
    3     1    -194.9444     42.6031     -0.0000        -182.5427     42.6031     -0.0000
          2      45.8553    -78.3804      0.0000          45.8553    -66.1354      0.0000
          3      -0.0000      0.0000   -125.5980          -0.0000      0.0000   -112.9905
          (    -132.9743    146.3286     -0.1512 ) (    -120.5562    146.2038     -0.1552 )
    4     1    -194.9444     42.6031     -0.0000        -182.5427     42.6031     -0.0000
          2      45.8553    -78.3804      0.0000          45.8553    -66.1354      0.0000
          3      -0.0000      0.0000   -125.5980          -0.0000      0.0000   -112.9905
          (    -132.9743    146.3286     -0.1512 ) (    -120.5562    146.2038     -0.1552 )
    5     1    -112.4217    -58.9724     -0.0000        -100.0200    -58.9724     -0.0000
          2     -44.9408   -225.4822     -0.0000         -44.9408   -213.2372     -0.0000
          3       0.0000      0.0000   -112.5583           0.0000      0.0000    -99.9508
          (    -150.1541    153.5599     -0.7345 ) (    -137.7360    153.6753     -0.7376 )
    6     1    -112.4217    -58.9724     -0.0000        -100.0200    -58.9724     -0.0000
          2     -44.9408   -225.4822     -0.0000         -44.9408   -213.2372     -0.0000
          3       0.0000      0.0000   -112.5583           0.0000      0.0000    -99.9508
          (    -150.1541    153.5599     -0.7345 ) (    -137.7360    153.6753     -0.7376 )
    7     1    -112.4217     58.9724     -0.0000        -100.0200     58.9724     -0.0000
          2      44.9408   -225.4822      0.0000          44.9408   -213.2372      0.0000
          3       0.0000      0.0000   -112.5583           0.0000      0.0000    -99.9508
          (    -150.1541    153.5599     -0.7345 ) (    -137.7360    153.6753     -0.7376 )
    8     1    -112.4217     58.9724     -0.0000        -100.0200     58.9724     -0.0000
          2      44.9408   -225.4822      0.0000          44.9408   -213.2372      0.0000
          3       0.0000      0.0000   -112.5583           0.0000      0.0000    -99.9508
          (    -150.1541    153.5599     -0.7345 ) (    -137.7360    153.6753     -0.7376 )
    9     1    2743.6172     -1.4922      0.0000        2756.0189     -1.4922      0.0000
          2     -11.6922   2676.9290      0.0000         -11.6922   2689.1740      0.0000
          3       0.0000     -0.0000   2741.6465           0.0000     -0.0000   2754.2540
          (    2720.7309     67.9790     -0.9230 ) (    2733.1490     68.1328     -0.9293 )
   10     1    2743.6172     -1.4922      0.0000        2756.0189     -1.4922      0.0000
          2     -11.6922   2676.9290      0.0000         -11.6922   2689.1740      0.0000
          3       0.0000     -0.0000   2741.6465           0.0000     -0.0000   2754.2540
          (    2720.7309     67.9790     -0.9230 ) (    2733.1490     68.1328     -0.9293 )
   11     1    2743.6172      1.4922      0.0000        2756.0189      1.4922      0.0000
          2      11.6922   2676.9290      0.0000          11.6922   2689.1740      0.0000
          3       0.0000      0.0000   2741.6465           0.0000      0.0000   2754.2540
          (    2720.7309     67.9790     -0.9230 ) (    2733.1490     68.1328     -0.9293 )
   12     1    2743.6172      1.4922      0.0000        2756.0189      1.4922      0.0000
          2      11.6922   2676.9290      0.0000          11.6922   2689.1740      0.0000
          3       0.0000      0.0000   2741.6465           0.0000      0.0000   2754.2540
          (    2720.7309     67.9790     -0.9230 ) (    2733.1490     68.1328     -0.9293 )
   13     1    7278.4246    117.5817      0.0000        7290.8264    117.5817      0.0000
          2     118.2240   7481.2840      0.0000         118.2240   7493.5290      0.0000
          3       0.0000      0.0000   7266.4998           0.0000      0.0000   7279.1073
          (    7342.0695    311.0567      0.7288 ) (    7354.4876    310.9545      0.7272 )
   14     1    7278.4246   -117.5817      0.0000        7290.8264   -117.5817      0.0000
          2    -118.2240   7481.2840      0.0000        -118.2240   7493.5290      0.0000
          3       0.0000      0.0000   7266.4998           0.0000      0.0000   7279.1073
          (    7342.0695    311.0567      0.7288 ) (    7354.4876    310.9545      0.7272 )
```

The susceptibility's mean is -135.5. For a cell of 217.4 Å³ that is -1.035×10⁻⁶ by volume, so the sample's own field adds −(8π/3) × (-1.035) = 8.67 ppm. Atom 1's tensor without that term has the diagonal -194.94, -78.38, -125.60, whose mean is -132.97. With the term, and averaged over like atoms, O1 has -124.30 ppm. Like atoms differ by at most 0.00 ppm before they are averaged.

| Site | σ₁₁ | σ₂₂ | σ₃₃ | Isotropic |
| --- | --- | --- | --- | --- |
| O1 | -201.1 | -116.7 | -55.1 | -124.3 |
| O2 | -237.3 | -103.7 | -83.5 | -141.5 |
| Sr1 | 2684.7 | 2750.5 | 2753.0 | 2729.4 |
| Pb1 | 7233.0 | 7275.4 | 7543.8 | 7350.7 |

The coarser mesh makes the crystal repeat after at least 28 Å, with 120 k-points. On it r²SCAN-L's least direct gap is 2.14 eV. VASP's susceptibility, in 10⁻⁶ cm³ per mole of cells, and its tensors, in ppm, are:

```
Approximate magnetic susceptibility, vGv (10^-6 cm^3/mole)
     1       -118.545374          0.000000          0.000000
     2         -0.000000       -110.724948          0.000000
     3          0.000000          0.000000       -115.202233

CSA tensor (J. Mason, Solid State Nucl. Magn. Reson. 2, 285 (1993))
  for chemical shielding  (including the isotropic core contribution)
  BDIR labels direction of applied magnetic field (i.e. B0)
  For BDIR==1, B0 along x-axis, etc.
  Induced field listed along cartesian directions for each BDIR
 ------------------------------------------------------------------------------------------
                 EXCLUDING G=0 CONTRIBUTION              INCLUDING G=0 CONTRIBUTION
 ------------------------------------------------------------------------------------------
  ion  BDIR            X           Y           Z                X           Y           Z
          (   iso_shield        span        skew ) (   iso_shield        span        skew )
 ------------------------------------------------------------------------------------------
    1     1    -194.2191    -42.5659     -0.0000        -183.2332    -42.5659     -0.0000
          2     -46.0010    -77.4589     -0.0000         -46.0010    -66.6771     -0.0000
          3       0.0000      0.0000   -125.0810           0.0000      0.0000   -114.3986
          (    -132.2530    146.5505     -0.1468 ) (    -121.4363    146.3879     -0.1442 )
    2     1    -194.2191    -42.5659     -0.0000        -183.2332    -42.5659     -0.0000
          2     -46.0010    -77.4589     -0.0000         -46.0010    -66.6771     -0.0000
          3       0.0000      0.0000   -125.0810           0.0000      0.0000   -114.3986
          (    -132.2530    146.5505     -0.1468 ) (    -121.4363    146.3879     -0.1442 )
    3     1    -194.2191     42.5659     -0.0000        -183.2332     42.5659     -0.0000
          2      46.0010    -77.4589      0.0000          46.0010    -66.6771      0.0000
          3       0.0000     -0.0000   -125.0810           0.0000     -0.0000   -114.3986
          (    -132.2530    146.5505     -0.1468 ) (    -121.4363    146.3879     -0.1442 )
    4     1    -194.2191     42.5659     -0.0000        -183.2332     42.5659     -0.0000
          2      46.0010    -77.4589      0.0000          46.0010    -66.6771      0.0000
          3       0.0000     -0.0000   -125.0810           0.0000     -0.0000   -114.3986
          (    -132.2530    146.5505     -0.1468 ) (    -121.4363    146.3879     -0.1442 )
    5     1    -111.5766    -59.1716     -0.0000        -100.5906    -59.1716     -0.0000
          2     -44.9760   -225.0602      0.0000         -44.9760   -214.2784      0.0000
          3       0.0000      0.0000   -111.9663           0.0000      0.0000   -101.2839
          (    -149.5343    154.0300     -0.7317 ) (    -138.7176    154.1805     -0.7284 )
    6     1    -111.5766    -59.1716     -0.0000        -100.5906    -59.1716     -0.0000
          2     -44.9760   -225.0602      0.0000         -44.9760   -214.2784      0.0000
          3       0.0000      0.0000   -111.9663           0.0000      0.0000   -101.2839
          (    -149.5343    154.0300     -0.7317 ) (    -138.7176    154.1805     -0.7284 )
    7     1    -111.5766     59.1716      0.0000        -100.5906     59.1716      0.0000
          2      44.9760   -225.0602      0.0000          44.9760   -214.2784      0.0000
          3       0.0000      0.0000   -111.9663           0.0000      0.0000   -101.2839
          (    -149.5343    154.0300     -0.7317 ) (    -138.7176    154.1805     -0.7284 )
    8     1    -111.5766     59.1716      0.0000        -100.5906     59.1716      0.0000
          2      44.9760   -225.0602      0.0000          44.9760   -214.2784      0.0000
          3       0.0000      0.0000   -111.9663           0.0000      0.0000   -101.2839
          (    -149.5343    154.0300     -0.7317 ) (    -138.7176    154.1805     -0.7284 )
    9     1    2743.8899     -1.2600     -0.0000        2754.8758     -1.2600     -0.0000
          2     -11.6046   2677.5460      0.0000         -11.6046   2688.3277      0.0000
          3       0.0000      0.0000   2741.9304           0.0000      0.0000   2752.6128
          (    2721.1221     67.5796     -0.9237 ) (    2731.9388     67.7801     -0.9150 )
   10     1    2743.8899     -1.2600     -0.0000        2754.8758     -1.2600     -0.0000
          2     -11.6046   2677.5460      0.0000         -11.6046   2688.3277      0.0000
          3       0.0000      0.0000   2741.9304           0.0000      0.0000   2752.6128
          (    2721.1221     67.5796     -0.9237 ) (    2731.9388     67.7801     -0.9150 )
   11     1    2743.8899      1.2600     -0.0000        2754.8758      1.2600     -0.0000
          2      11.6046   2677.5460      0.0000          11.6046   2688.3277      0.0000
          3      -0.0000     -0.0000   2741.9304          -0.0000     -0.0000   2752.6128
          (    2721.1221     67.5796     -0.9237 ) (    2731.9388     67.7801     -0.9150 )
   12     1    2743.8899      1.2600     -0.0000        2754.8758      1.2600     -0.0000
          2      11.6046   2677.5460      0.0000          11.6046   2688.3277      0.0000
          3      -0.0000     -0.0000   2741.9304          -0.0000     -0.0000   2752.6128
          (    2721.1221     67.5796     -0.9237 ) (    2731.9388     67.7801     -0.9150 )
   13     1    7279.1573    118.0780      0.0000        7290.1433    118.0780      0.0000
          2     118.1409   7481.5516      0.0000         118.1409   7492.3333      0.0000
          3       0.0000      0.0000   7266.5475           0.0000      0.0000   7277.2299
          (    7342.4188    311.0672      0.7317 ) (    7353.2355    310.9344      0.7333 )
   14     1    7279.1573   -118.0780      0.0000        7290.1433   -118.0780      0.0000
          2    -118.1409   7481.5516      0.0000        -118.1409   7492.3333      0.0000
          3       0.0000      0.0000   7266.5475           0.0000      0.0000   7277.2299
          (    7342.4188    311.0672      0.7317 ) (    7353.2355    310.9344      0.7333 )
```

The susceptibility's mean is -114.8. For a cell of 217.4 Å³ that is -0.877×10⁻⁶ by volume, so the sample's own field adds −(8π/3) × (-0.877) = 7.35 ppm. Atom 1's tensor without that term has the diagonal -194.22, -77.46, -125.08, whose mean is -132.25. With the term, and averaged over like atoms, O1 has -124.90 ppm. Like atoms differ by at most 0.00 ppm before they are averaged.

| Site | σ₁₁ | σ₂₂ | σ₃₃ | Isotropic |
| --- | --- | --- | --- | --- |
| O1 | -201.6 | -117.7 | -55.4 | -124.9 |
| O2 | -238.2 | -104.6 | -83.8 | -142.2 |
| Sr1 | 2684.0 | 2749.3 | 2752.1 | 2728.5 |
| Pb1 | 7232.3 | 7273.9 | 7543.1 | 7349.8 |

| Site | Atoms | Isotropic shielding (ppm) | Span (ppm) | Skew |
| --- | --- | --- | --- | --- |
| O1 | 4 | -124.3 ± 0.6 | 146.0 ± 0.1 | -0.16 |
| O2 | 4 | -141.5 ± 0.7 | 153.8 ± 0.6 | -0.74 |
| Sr1 | 4 | 2729.4 ± 0.9 | 68.3 ± 0.3 | -0.93 |
| Pb1 | 2 | 7350.7 ± 1.0 | 310.8 ± 0.1 | +0.73 |

### Hg, a competing phase

It has no shieldings, since it has next to no gap in r²SCAN.

### Shifts

O's mean shielding in Ba2PbO4 is -121.5 ppm, so O1 has a shift of -121.5 − (2.3) = -123.8 ppm. The others follow in the same way.

| Element | Reference | Its mean shielding (ppm) |
| --- | --- | --- |
| O | Ba2PbO4 | -121.5 |
| Sr | Sr2PbO4 | 2729.4 |
| Ba | Ba2PbO4 | 5051.1 |
| Pb | Ba2PbO4 | 7543.5 |

| Phase | Site | Reference | Shift (ppm) |
| --- | --- | --- | --- |
| F1-1 | O1 | Ba2PbO4 | -123.8 ± 0.3 |
| F1-1 | O2 | Ba2PbO4 | -118.9 ± 0.2 |
| F1-1 | O3 | Ba2PbO4 | +25.9 ± 0.4 |
| F1-1 | O4 | Ba2PbO4 | -60.4 ± 0.4 |
| Ba2PbO4 | O1 | Ba2PbO4 | -100.1 ± 0.7 |
| Ba2PbO4 | O2 | Ba2PbO4 | +100.1 ± 0.7 |
| Sr2PbO4 | O1 | Ba2PbO4 | +2.8 ± 0.9 |
| Sr2PbO4 | O2 | Ba2PbO4 | +20.0 ± 1.0 |
| F1-1 | Sr1 | Sr2PbO4 | -119.7 ± 1.0 |
| F1-1 | Ba1 | Ba2PbO4 | +254.5 ± 0.5 |
| F1-1 | Pb1 | Ba2PbO4 | +761.3 ± 1.6 |
| Sr2PbO4 | Pb1 | Ba2PbO4 | +192.7 ± 2.4 |

### Pictures

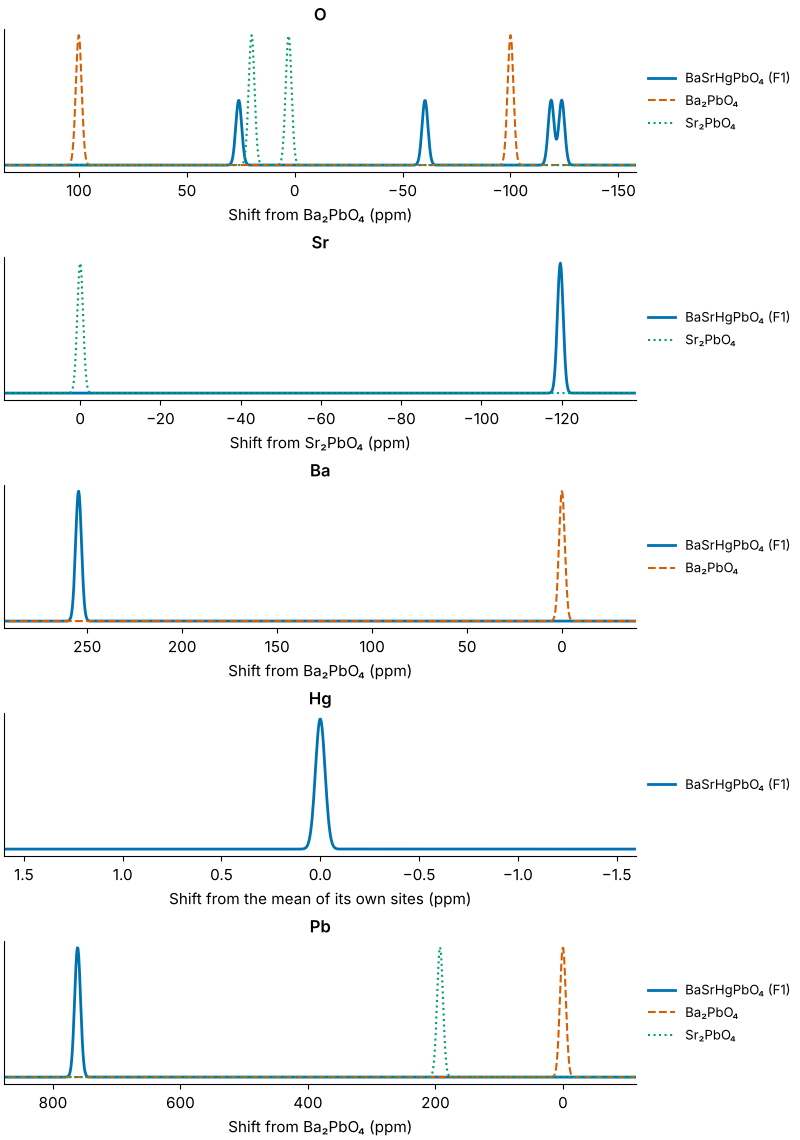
The isotropic NMR lines of BaSrHgPbO4 (F1) and of its competing phases, as fast spinning would leave them, in r²SCAN-L. Areas follow the numbers of atoms. The widths are only for drawing, and quadrupolar shifts and broadening are left out.

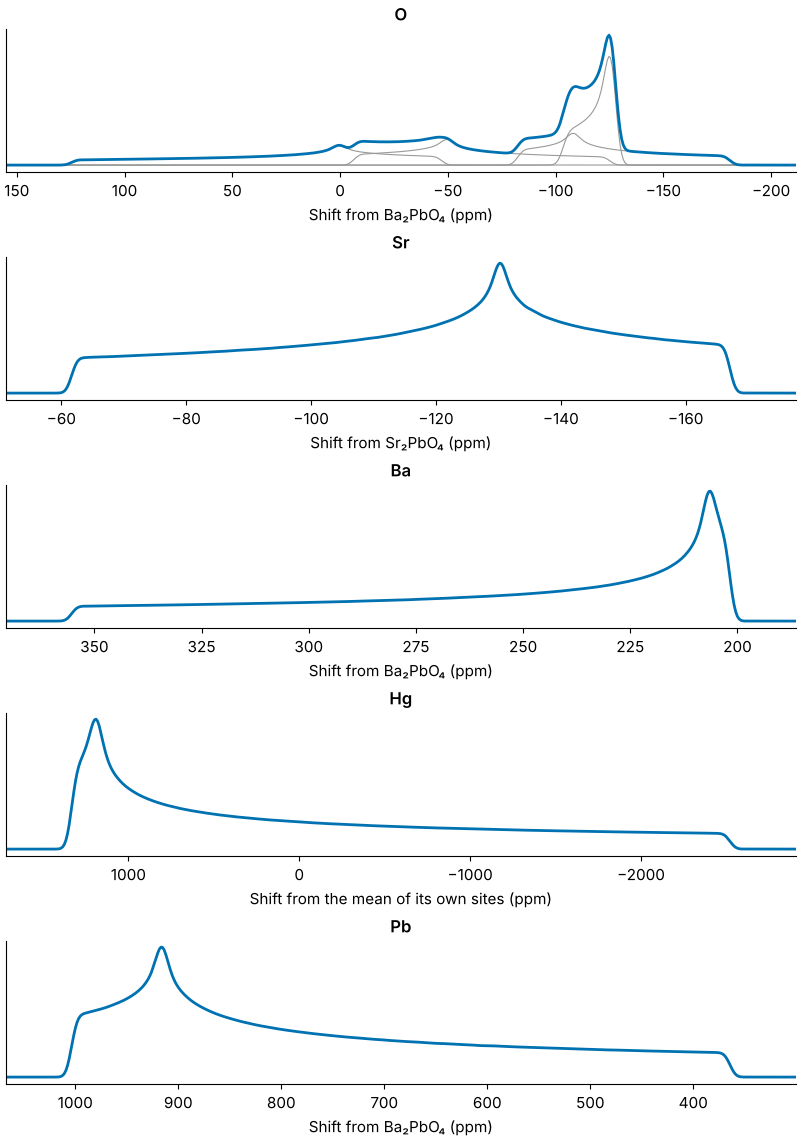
The lines of a powder of BaSrHgPbO4 (F1-1) at rest, from the shieldings' anisotropy alone. Thick lines are the sums, and thin ones single sites. Quadrupolar and dipolar broadening are left out.

### Wall times

Each is the whole time from the start to the converged result. Like runs can differ several times over from one machine to another.

```
VASP, r²SCAN-L, NMR shieldings, BaSrHgPbO4 (F1-1), 8 atoms, 600 eV, 360 k-points: 169.1 min on 16 virtual CPU cores (Intel(R) Xeon(R) Processor)
VASP, r²SCAN-L, NMR shieldings, BaSrHgPbO4 (F1-1), 8 atoms, 600 eV, 112 k-points: 11.7 min on 16 virtual CPU cores (AMD EPYC)
VASP, r²SCAN-L, NMR shieldings, Ba2PbO4, 7 atoms, 600 eV, 600 k-points: 16.6 min on 16 virtual CPU cores (AMD EPYC)
VASP, r²SCAN-L, NMR shieldings, Ba2PbO4, 7 atoms, 600 eV, 196 k-points: 9.3 min on 16 virtual CPU cores (Intel(R) Xeon(R) Processor @ 2.80GHz)
VASP, r²SCAN-L, NMR shieldings, Sr2PbO4, 14 atoms, 600 eV, 336 k-points: 309.0 min on 16 virtual CPU cores (Intel(R) Xeon(R) Processor)
VASP, r²SCAN-L, NMR shieldings, Sr2PbO4, 14 atoms, 600 eV, 120 k-points: 63.1 min on 16 virtual CPU cores (AMD EPYC)
```

## Core-level photoemission of BaSrHgPbO4, polymorph F1

A core electron's binding energy is the cost of taking it out, and has two parts. The first is the depth of its level in the ground state, which follows the electrostatic potential at the atom. The second is the energy that the other electrons gain as they screen the hole. The second's change between crystals can outweigh the first's, so both are calculated. What the hole adds to the depth is E(hole) − E(ground) + the level in that supercell + the images' correction, or in a metal less the Fermi level in place of that correction. Softer PAW files move the zero of all levels, so a supercell's level differs from that in the crystal's own cell.

The depths come from the crystal's own cell, in r²SCAN at a cutoff of 500 eV, on the structure that r²SCAN+rVV10 relaxed. They are repeated in LAK, a meta-GGA of another design, for an error bar. A level includes exchange and correlation, and feels the potential over its own shell, so its shifts differ from shell to shell, and from those of the electrostatic potential at the core. The holes are made one at a time in supercells, in the same functional at 450 eV with the atoms held, and with softer PAW files for the atoms that only screen. They are made on sites that are picked to differ in depth and in neighbours, and each other site takes the screening of the one that is most like it in both.

Every energy with a hole holds a constant of that atom's PAW file, so the sums below aren't binding energies, and only their differences between crystals or sites have meaning. Each crystal's energies are counted from its own valence top, or from its Fermi level if it has no gap. A spectrometer counts from the Fermi level, whose place in a gap depends on the sample, so a measurement would shift all of one insulator's lines together, and their spacings are the safer test. Spin–orbit partners, multiplets and satellites aren't calculated.

Ordering of polymorph F1: F1-1, Cm, 8 atoms, standing for orderings with 99% of the polymorph's weight at 300 K. Taken as metals: Hg.

For reference, Ba2PbO4, Sr2PbO4 and Hg are relaxed in the same way and put through the same calculation. They made up the lowest mixture of competing phases at 0 K in the learned potential of the structure search. DFT may favour another mixture, so a sample that split could hold other phases, with other spectra.

### BaSrHgPbO4, polymorph F1, ordering F1-1

Within 0.02 Å its space group is Cm, and its cell of 8 atoms has these vectors in Å, which fix x, y and z: a₁ = (0.0000, 3.8103, 0.0000); a₂ = (-2.2664, 0.0000, 5.8441); a₃ = (6.9047, -1.9052, 0.0246). Each atom's number in VASP's tables for this cell (a supercell has its own), its site and its fractional coordinates are:

```
  1 O1    0.55184 0.37834 0.10367
  2 O2    0.70643 0.04978 0.41287
  3 O3    0.95496 0.92944 0.90993
  4 O4    0.28847 0.58439 0.57695
  5 Sr1   0.12673 0.22645 0.25346
  6 Ba1   0.36203 0.05119 0.72407
  7 Hg1   0.62669 0.71340 0.25338
  8 Pb1   0.88232 0.56703 0.76463
```

(This table is printed above, under “NMR shieldings of BaSrHgPbO4, polymorph F1”.)

The ground state in r²SCAN, on a 6×4×4 mesh, where the highest filled level is at 3.0710 and the lowest empty one at 5.7353 eV. Its core levels, by atom, are:

```
       N       E                     dE             d eps       ncg     rms          rms(c)
DAV:  10    -0.192486144036E+03   -0.47567E-08   -0.12649E-06  3456   0.145E-02
   1 F= -.19248614E+03 E0= -.19248614E+03  d E =-.421749E-57

the core state eigenenergies are
   1-  1s   -514.2891
   2-  1s   -514.5002
   3-  1s   -513.6018
   4-  1s   -513.9576
   5-  1s -16008.7480  2s  -2175.6408  2p  -1936.8365  3s   -335.1335  3p   -256.7854
       3d   -127.0419
   6-  1s -37374.8795  2s  -5927.2922  2p  -5320.7437  3s  -1254.5574  3p  -1058.9400
       3d   -775.2060  4s   -242.7085  4p   -179.0043  4d    -85.9842
   7-  1s -83356.6725  2s -14811.8425  2p -12779.6959  3s  -3530.4800  3p  -2941.7563
       3d  -2324.3748  4s   -783.6076  4p   -589.5431  4d   -359.0665  4f   -103.3522
   8-  1s -88306.5226  2s -15831.7859  2p -13586.5590  3s  -3814.7374  3p  -3169.2978
       3d  -2513.1483  4s   -869.4713  4p   -656.8747  4d   -410.6484  4f   -138.7792
       5p    -83.3782  5p    -83.3782
```

The ground state in LAK, on a 6×4×4 mesh, where the highest filled level is at 3.3165 and the lowest empty one at 6.0465 eV. Its core levels, by atom, are:

```
       N       E                     dE             d eps       ncg     rms          rms(c)
DAV:  14     0.128686955065E+03   -0.50407E-06   -0.67884E-07  3456   0.142E-02
   1 F= 0.12868696E+03 E0= 0.12868696E+03  d E =-.153999E-22

the core state eigenenergies are
   1-  1s   -514.7017
   2-  1s   -514.9196
   3-  1s   -513.9732
   4-  1s   -514.3000
   5-  1s -16025.1124  2s  -2184.1324  2p  -1946.2383  3s   -339.0130  3p   -260.4513
       3d   -130.2202
   6-  1s -37400.9164  2s  -5942.2086  2p  -5336.8664  3s  -1260.4678  3p  -1065.0798
       3d   -782.2569  4s   -245.8461  4p   -182.0329  4d    -88.5482
   7-  1s -83391.2745  2s -14833.7150  2p -12803.7575  3s  -3540.2586  3p  -2952.1217
       3d  -2336.1031  4s   -788.1838  4p   -594.0585  4d   -363.6461  4f   -107.3367
   8-  1s -88341.0464  2s -15854.0688  2p -13611.0807  3s  -3824.8379  3p  -3179.9953
       3d  -2525.1817  4s   -874.2128  4p   -661.5502  4d   -415.4367  4f   -143.0890
       5p    -84.8576  5p    -84.8576
```

A level's depth is the highest filled level less its own energy:

| Site | Shell | Depth in r²SCAN (eV) | Depth in LAK (eV) |
| --- | --- | --- | --- |
| O1 | 1s | 517.360 | 518.018 |
| O2 | 1s | 517.571 | 518.236 |
| O3 | 1s | 516.673 | 517.290 |
| O4 | 1s | 517.029 | 517.616 |
| Sr1 | 3d | 130.113 | 133.537 |
| Ba1 | 3d | 778.277 | 785.573 |
| Hg1 | 4f | 106.423 | 110.653 |
| Pb1 | 4f | 141.850 | 146.405 |

Its holes are made in a supercell of 40 atoms, in which a hole's images lie at least 9.0 Å away. The electron leaves the cell, whose charge a uniform background cancels.

The charge's images are screened by the electrons' permittivity, which r²SCAN gives, for independent particles and at zero frequency, as:

```
  frequency dependent      REAL DIELECTRIC FUNCTION (independent particle, no local field effects) density-density
     E(ev)        X           Y           Z
  ------------------------------------------------
    0.000000    4.332670    4.642074    5.193370
```

Only the diagonal is shown and used.

With it, Ewald's sum for a point charge in this supercell gives 0.477 eV, which the images have taken off the hole's energy and is added back.

A hole in O1's 1s shell, on a 2×2×2 mesh. The settings with the hole are below, and then the last cycles without it and with it.

```
ENCUT = 450
LREAL = Auto
NBANDS = 158
ISMEAR = 0
SIGMA = 0.03
METAGGA = R2SCAN
ICORELEVEL = 2
CLNT = 1
CLN = 1
CLL = 0
CLZ = 1
NELECT = 300.0

       N       E                     dE             d eps       ncg     rms          rms(c)
DAV:   7    -0.932285061690E+03    0.39422E-04   -0.40644E-04  2736   0.663E-02    0.720E-02
DAV:   8    -0.932285088908E+03   -0.27218E-04   -0.32806E-04  2584   0.574E-02
   1 F= -.93228509E+03 E0= -.93228509E+03  d E =-.136756E-23
the core state eigenenergies are
   1-  1s   -515.9794

       N       E                     dE             d eps       ncg     rms          rms(c)
DAV:  12    -0.106233770505E+04   -0.39670E-04   -0.60683E-04  3176   0.107E-01    0.625E-02
DAV:  13    -0.106233770434E+04    0.70646E-06   -0.10324E-04  2000   0.361E-02
   1 F= -.10623377E+04 E0= -.10623377E+04  d E =-.227699E-19
```

VASP's list of core levels for the supercell without the hole has it at -515.9794 eV. So the hole adds (-1062.338) − (-932.285) + (-515.979) + 0.477 = -645.555 eV to the level's depth.

A hole in O2's 1s shell, on a 2×2×2 mesh. The settings with the hole are below, and then the last cycles without it and with it.

```
ENCUT = 450
LREAL = Auto
NBANDS = 158
ISMEAR = 0
SIGMA = 0.03
METAGGA = R2SCAN
ICORELEVEL = 2
CLNT = 1
CLN = 1
CLL = 0
CLZ = 1
NELECT = 300.0

       N       E                     dE             d eps       ncg     rms          rms(c)
DAV:   7    -0.932284788506E+03    0.47286E-04   -0.36899E-04  2768   0.647E-02    0.733E-02
DAV:   8    -0.932284813675E+03   -0.25169E-04   -0.29985E-04  2368   0.529E-02
   1 F= -.93228481E+03 E0= -.93228481E+03  d E =-.199599E-20
the core state eigenenergies are
   1-  1s   -516.1734

       N       E                     dE             d eps       ncg     rms          rms(c)
DAV:  12    -0.106208298626E+04   -0.49321E-04   -0.84194E-04  3640   0.112E-01    0.658E-02
DAV:  13    -0.106208301440E+04   -0.28139E-04   -0.15002E-04  2264   0.502E-02
   1 F= -.10620830E+04 E0= -.10620830E+04  d E =-.367297E-29
```

VASP's list of core levels for the supercell without the hole has it at -516.1734 eV. So the hole adds (-1062.083) − (-932.285) + (-516.173) + 0.477 = -645.494 eV to the level's depth.

A hole in O3's 1s shell, on a 2×2×2 mesh. The settings with the hole are below, and then the last cycles without it and with it.

```
ENCUT = 450
LREAL = Auto
NBANDS = 158
ISMEAR = 0
SIGMA = 0.03
METAGGA = R2SCAN
ICORELEVEL = 2
CLNT = 1
CLN = 1
CLL = 0
CLZ = 1
NELECT = 300.0

       N       E                     dE             d eps       ncg     rms          rms(c)
DAV:   7    -0.932284496902E+03    0.36898E-04   -0.42657E-04  2672   0.642E-02    0.729E-02
DAV:   8    -0.932284520389E+03   -0.23487E-04   -0.24870E-04  2376   0.537E-02
   1 F= -.93228452E+03 E0= -.93228452E+03  d E =-.206998E-23
the core state eigenenergies are
   1-  1s   -515.2370

       N       E                     dE             d eps       ncg     rms          rms(c)
DAV:  13    -0.106309918037E+04   -0.17018E-03   -0.11058E-03  3312   0.155E-01    0.108E-01
DAV:  14    -0.106309919024E+04   -0.98682E-05   -0.21136E-04  2384   0.458E-02
   1 F= -.10630992E+04 E0= -.10630992E+04  d E =-.656496E-23
```

VASP's list of core levels for the supercell without the hole has it at -515.2370 eV. So the hole adds (-1063.099) − (-932.285) + (-515.237) + 0.477 = -645.574 eV to the level's depth.

A hole in O4's 1s shell, on a 2×2×2 mesh. The settings with the hole are below, and then the last cycles without it and with it.

```
ENCUT = 450
LREAL = Auto
NBANDS = 158
ISMEAR = 0
SIGMA = 0.03
METAGGA = R2SCAN
ICORELEVEL = 2
CLNT = 1
CLN = 1
CLL = 0
CLZ = 1
NELECT = 300.0

       N       E                     dE             d eps       ncg     rms          rms(c)
DAV:   7    -0.932282050637E+03    0.13287E-05   -0.48310E-04  2992   0.630E-02    0.763E-02
DAV:   8    -0.932282067554E+03   -0.16917E-04   -0.17808E-04  2384   0.561E-02
   1 F= -.93228207E+03 E0= -.93228207E+03  d E =-.314042E-23
the core state eigenenergies are
   1-  1s   -515.6192

       N       E                     dE             d eps       ncg     rms          rms(c)
DAV:  13    -0.106305271167E+04   -0.23012E-03   -0.24844E-03  2856   0.117E-01    0.123E-01
DAV:  14    -0.106305273446E+04   -0.22789E-04   -0.28337E-04  2408   0.706E-02
   1 F= -.10630527E+04 E0= -.10630527E+04  d E =-.709863E-22
```

VASP's list of core levels for the supercell without the hole has it at -515.6192 eV. So the hole adds (-1063.053) − (-932.282) + (-515.619) + 0.477 = -645.912 eV to the level's depth.

A hole in Sr1's 3d shell, on a 2×2×2 mesh. The settings with the hole are below, and then the last cycles without it and with it.

```
ENCUT = 450
LREAL = Auto
NBANDS = 158
ISMEAR = 0
SIGMA = 0.03
METAGGA = R2SCAN
ICORELEVEL = 2
CLNT = 2
CLN = 3
CLL = 2
CLZ = 1
NELECT = 300.0

       N       E                     dE             d eps       ncg     rms          rms(c)
DAV:   7    -0.937040507038E+03    0.38707E-04   -0.44281E-04  2792   0.568E-02    0.786E-02
DAV:   8    -0.937040522963E+03   -0.15925E-04   -0.10996E-04  1864   0.335E-02
   1 F= -.93704052E+03 E0= -.93704052E+03  d E =-.291007E-23
the core state eigenenergies are
  21-  1s -16010.2438  2s  -2177.1353  2p  -1938.3311  3s   -336.6260  3p   -258.2778
       3d   -128.5343

       N       E                     dE             d eps       ncg     rms          rms(c)
DAV:  12    -0.106284168004E+04    0.21859E-03   -0.18806E-03  2808   0.124E-01    0.110E-01
DAV:  13    -0.106284168678E+04   -0.67322E-05   -0.24461E-04  2472   0.489E-02
   1 F= -.10628417E+04 E0= -.10628417E+04  d E =-.192040E-29
```

VASP's list of core levels for the supercell without the hole has it at -128.5343 eV. So the hole adds (-1062.842) − (-937.041) + (-128.534) + 0.477 = -253.858 eV to the level's depth.

A hole in Ba1's 3d shell, on a 2×2×2 mesh. The settings with the hole are below, and then the last cycles without it and with it.

```
ENCUT = 450
LREAL = Auto
NBANDS = 158
ISMEAR = 0
SIGMA = 0.03
METAGGA = R2SCAN
ICORELEVEL = 2
CLNT = 3
CLN = 3
CLL = 2
CLZ = 1
NELECT = 300.0

       N       E                     dE             d eps       ncg     rms          rms(c)
DAV:   7    -0.933810594492E+03   -0.36039E-04   -0.94072E-04  3336   0.108E-01    0.145E-01
DAV:   8    -0.933810618689E+03   -0.24197E-04   -0.21142E-04  2472   0.504E-02
   1 F= -.93381062E+03 E0= -.93381062E+03  d E =-.683164E-21
the core state eigenenergies are
  26-  1s -37376.3132  2s  -5928.7247  2p  -5322.1764  3s  -1255.9887  3p  -1060.3713
       3d   -776.6374  4s   -244.1381  4p   -180.4336  4d    -87.4132

       N       E                     dE             d eps       ncg     rms          rms(c)
DAV:  36    -0.965207516330E+03    0.30792E-03   -0.55299E-04  2664   0.871E-02    0.133E+00
DAV:  37    -0.965207550541E+03   -0.34212E-04   -0.25863E-04  2530   0.647E-02
   1 F= -.96520755E+03 E0= -.96520755E+03  d E =-.377436E-27
```

VASP's list of core levels for the supercell without the hole has it at -776.6374 eV. So the hole adds (-965.208) − (-933.811) + (-776.637) + 0.477 = -807.557 eV to the level's depth.

A hole in Hg1's 4f shell, on a 2×2×2 mesh. The settings with the hole are below, and then the last cycles without it and with it.

```
ENCUT = 450
LREAL = Auto
NBANDS = 162
ISMEAR = 0
SIGMA = 0.03
NELECT = 308.0
METAGGA = R2SCAN
ICORELEVEL = 2
CLNT = 4
CLN = 4
CLL = 3
CLZ = 1

       N       E                     dE             d eps       ncg     rms          rms(c)
DAV:   7    -0.932343455327E+03   -0.44408E-05   -0.42953E-04  2944   0.656E-02    0.802E-02
DAV:   8    -0.932343470871E+03   -0.15544E-04   -0.12884E-04  1968   0.404E-02
   1 F= -.93234347E+03 E0= -.93234347E+03  d E =-.384305E-76
the core state eigenenergies are
  31-  1s -83358.0531  2s -14813.2360  2p -12781.0883  3s  -3531.8910  3p  -2943.1675
       3d  -2325.7840  4s   -785.0439  4p   -590.9820  4d   -360.5077  4f   -104.7960

       N       E                     dE             d eps       ncg     rms          rms(c)
DAV:  12    -0.133004044250E+04    0.37133E-04   -0.50866E-04  2888   0.706E-02    0.492E-02
DAV:  13    -0.133004044851E+04   -0.60082E-05   -0.96045E-05  1936   0.302E-02
   1 F= -.13300404E+04 E0= -.13300404E+04  d E =-.102822E-18
```

VASP's list of core levels for the supercell without the hole has it at -104.7960 eV. So the hole adds (-1330.040) − (-932.343) + (-104.796) + 0.477 = -502.016 eV to the level's depth.

A hole in Pb1's 4f shell, on a 2×2×2 mesh. The settings with the hole are below, and then the last cycles without it and with it.

```
ENCUT = 450
LREAL = Auto
NBANDS = 164
ISMEAR = 0
SIGMA = 0.03
NELECT = 312.0
METAGGA = R2SCAN
ICORELEVEL = 2
CLNT = 5
CLN = 4
CLL = 3
CLZ = 1

       N       E                     dE             d eps       ncg     rms          rms(c)
DAV:   7    -0.931981158934E+03    0.64553E-04   -0.12988E-03  3576   0.126E-01    0.107E-01
DAV:   8    -0.931981144830E+03    0.14104E-04   -0.21608E-04  2424   0.541E-02
   1 F= -.93198114E+03 E0= -.93198114E+03  d E =-.535044E-60
the core state eigenenergies are
  36-  1s -88308.1161  2s -15833.3823  2p -13588.1552  3s  -3816.3378  3p  -3170.8982
       3d  -2514.7483  4s   -871.0777  4p   -658.4818  4d   -412.2559  4f   -140.3872
       5p    -84.9947  5p    -84.9947

       N       E                     dE             d eps       ncg     rms          rms(c)
DAV:  12    -0.120346193862E+04   -0.17279E-04   -0.65991E-04  3280   0.817E-02    0.741E-02
DAV:  13    -0.120346195159E+04   -0.12975E-04   -0.85912E-05  2000   0.377E-02
   1 F= -.12034620E+04 E0= -.12034620E+04  d E =-.984161-147
```

VASP's list of core levels for the supercell without the hole has it at -140.3872 eV. So the hole adds (-1203.462) − (-931.981) + (-140.387) + 0.477 = -411.391 eV to the level's depth.

| Site | Depth (eV) | Hole taken from | What it adds (eV) | Sum (eV) |
| --- | --- | --- | --- | --- |
| O1 | 517.360 | O1 | -645.555 | -128.195 |
| O2 | 517.571 | O2 | -645.494 | -127.923 |
| O3 | 516.673 | O3 | -645.574 | -128.901 |
| O4 | 517.029 | O4 | -645.912 | -128.884 |
| Sr1 | 130.113 | Sr1 | -253.858 | -123.745 |
| Ba1 | 778.277 | Ba1 | -807.557 | -29.280 |
| Hg1 | 106.423 | Hg1 | -502.016 | -395.592 |
| Pb1 | 141.850 | Pb1 | -411.391 | -269.540 |

### Ba2PbO4, a competing phase

Within 0.02 Å its space group is I4/mmm, and its cell of 7 atoms has these vectors in Å, which fix x, y and z: a₁ = (-4.3089, 0.0000, 0.0000); a₂ = (0.0000, 4.3089, 0.0000); a₃ = (2.1545, -2.1545, -6.6224). Each atom's number in VASP's tables for this cell (a supercell has its own), its site and its fractional coordinates are:

```
  1 O1    0.50000 0.00000 0.00000
  2 O1    0.00000 0.50000 0.00000
  3 O2    0.16277 0.16277 0.32553
  4 O2    0.83723 0.83723 0.67447
  5 Ba1   0.64459 0.64459 0.28918
  6 Ba1   0.35541 0.35541 0.71082
  7 Pb1   0.00000 0.00000 0.00000
```

(This table is printed above, under “NMR shieldings of BaSrHgPbO4, polymorph F1”.)

The ground state in r²SCAN, on a 6×6×4 mesh, where the highest filled level is at 3.6767 and the lowest empty one at 5.4514 eV. Its core levels, by atom, are:

```
       N       E                     dE             d eps       ncg     rms          rms(c)
DAV:  10    -0.151153055014E+03    0.87413E-07   -0.11971E-06  2456   0.158E-02
   1 F= -.15115306E+03 E0= -.15115306E+03  d E =-.146140E-17

the core state eigenenergies are
   1-  1s   -513.1657
   2-  1s   -513.1657
   3-  1s   -512.9227
   4-  1s   -512.9227
   5-  1s -37374.3319  2s  -5926.7416  2p  -5320.1939  3s  -1253.9940  3p  -1058.3767
       3d   -774.6444  4s   -242.1168  4p   -178.4094  4d    -85.3829
   6-  1s -37374.3319  2s  -5926.7416  2p  -5320.1939  3s  -1253.9940  3p  -1058.3767
       3d   -774.6444  4s   -242.1168  4p   -178.4094  4d    -85.3829
   7-  1s -88305.1755  2s -15830.3907  2p -13585.1611  3s  -3813.3937  3p  -3167.9550
       3d  -2511.7956  4s   -868.2008  4p   -655.6092  4d   -409.3855  4f   -137.5245
       5p    -82.3018  5p    -82.3018
```

The ground state in LAK, on a 6×6×4 mesh, where the highest filled level is at 3.8722 and the lowest empty one at 5.8121 eV. Its core levels, by atom, are:

```
       N       E                     dE             d eps       ncg     rms          rms(c)
DAV:  12     0.913784086974E+02    0.40158E-06   -0.59251E-07  2120   0.133E-02
   1 F= 0.91378409E+02 E0= 0.91378409E+02  d E =-.703808E-24

the core state eigenenergies are
   1-  1s   -513.5248
   2-  1s   -513.5248
   3-  1s   -513.3247
   4-  1s   -513.3247
   5-  1s -37400.3677  2s  -5941.6553  2p  -5336.3142  3s  -1259.8996  3p  -1064.5116
       3d   -781.6906  4s   -245.2467  4p   -181.4303  4d    -87.9403
   6-  1s -37400.3677  2s  -5941.6553  2p  -5336.3142  3s  -1259.8996  3p  -1064.5116
       3d   -781.6906  4s   -245.2467  4p   -181.4303  4d    -87.9403
   7-  1s -88339.6778  2s -15852.6440  2p -13609.6532  3s  -3823.4746  3p  -3178.6336
       3d  -2523.8086  4s   -872.9363  4p   -660.2774  4d   -414.1659  4f   -141.8317
       5p    -83.8720  5p    -83.8720
```

A level's depth is the highest filled level less its own energy:

| Site | Shell | Depth in r²SCAN (eV) | Depth in LAK (eV) |
| --- | --- | --- | --- |
| O1 | 1s | 516.842 | 517.397 |
| O2 | 1s | 516.599 | 517.197 |
| Ba1 | 3d | 778.321 | 785.563 |
| Pb1 | 4f | 141.201 | 145.704 |

Its holes are made in a supercell of 35 atoms, in which a hole's images lie at least 9.5 Å away. The electron leaves the cell, whose charge a uniform background cancels.

The charge's images are screened by the electrons' permittivity, which r²SCAN gives, for independent particles and at zero frequency, as:

```
  frequency dependent      REAL DIELECTRIC FUNCTION (independent particle, no local field effects) density-density
     E(ev)        X           Y           Z          XY          YZ          ZX
  --------------------------------------------------------------------------------------------------------------
    0.000000    4.521296    4.521296    5.024517    0.000000    0.000000   -0.000000
```

With it, Ewald's sum for a point charge in this supercell gives 0.522 eV, which the images have taken off the hole's energy and is added back.

A hole in O1's 1s shell, on a 3×3×3 mesh. The settings with the hole are below, and then the last cycles without it and with it.

```
ENCUT = 450
LREAL = Auto
NBANDS = 128
ISMEAR = 0
SIGMA = 0.03
METAGGA = R2SCAN
ICORELEVEL = 2
CLNT = 1
CLN = 1
CLL = 0
CLZ = 1
NELECT = 240.0

       N       E                     dE             d eps       ncg     rms          rms(c)
DAV:   8    -0.742969466092E+03   -0.41941E-04   -0.11047E-04  1936   0.422E-02    0.162E-02
DAV:   9    -0.742969473370E+03   -0.72781E-05   -0.25793E-05  1520   0.277E-02
   1 F= -.74296947E+03 E0= -.74296947E+03  d E =-.395039E-28
the core state eigenenergies are
   1-  1s   -514.9652

       N       E                     dE             d eps       ncg     rms          rms(c)
DAV:  12    -0.874055714127E+03    0.96932E-04   -0.24465E-04  2672   0.623E-02    0.988E-02
DAV:  13    -0.874055697554E+03    0.16573E-04   -0.28772E-04  2688   0.635E-02
   1 F= -.87405570E+03 E0= -.87405570E+03  d E =-.100450E-23
```

VASP's list of core levels for the supercell without the hole has it at -514.9652 eV. So the hole adds (-874.056) − (-742.969) + (-514.965) + 0.522 = -645.529 eV to the level's depth.

A hole in O2's 1s shell, on a 3×3×3 mesh. The settings with the hole are below, and then the last cycles without it and with it.

```
ENCUT = 450
LREAL = Auto
NBANDS = 128
ISMEAR = 0
SIGMA = 0.03
METAGGA = R2SCAN
ICORELEVEL = 2
CLNT = 1
CLN = 1
CLL = 0
CLZ = 1
NELECT = 240.0

       N       E                     dE             d eps       ncg     rms          rms(c)
DAV:   8    -0.742974770234E+03   -0.36354E-04   -0.13752E-04  1384   0.461E-02    0.173E-02
DAV:   9    -0.742974777214E+03   -0.69793E-05   -0.29905E-05   912   0.270E-02
   1 F= -.74297478E+03 E0= -.74297478E+03  d E =-.469096E-28
the core state eigenenergies are
   1-  1s   -514.7462

       N       E                     dE             d eps       ncg     rms          rms(c)
DAV:  12    -0.874528585899E+03    0.11286E-03   -0.85746E-04  2032   0.115E-01    0.911E-02
DAV:  13    -0.874528570658E+03    0.15241E-04   -0.32951E-04  1640   0.582E-02
   1 F= -.87452857E+03 E0= -.87452857E+03  d E =-.868572E-12
```

VASP's list of core levels for the supercell without the hole has it at -514.7462 eV. So the hole adds (-874.529) − (-742.975) + (-514.746) + 0.522 = -645.778 eV to the level's depth.

A hole in Ba1's 3d shell, on a 3×3×3 mesh. The settings with the hole are below, and then the last cycles without it and with it.

```
ENCUT = 450
LREAL = Auto
NBANDS = 128
ISMEAR = 0
SIGMA = 0.03
METAGGA = R2SCAN
ICORELEVEL = 2
CLNT = 2
CLN = 3
CLL = 2
CLZ = 1
NELECT = 240.0

       N       E                     dE             d eps       ncg     rms          rms(c)
DAV:   8    -0.744448484301E+03   -0.24759E-04   -0.52750E-04  1648   0.813E-02    0.331E-02
DAV:   9    -0.744448505716E+03   -0.21415E-04   -0.32513E-05   888   0.411E-02
   1 F= -.74444851E+03 E0= -.74444851E+03  d E =-.659566E-11
the core state eigenenergies are
  21-  1s -37375.9011  2s  -5928.3104  2p  -5321.7628  3s  -1255.5623  3p  -1059.9450
       3d   -776.2128  4s   -243.6845  4p   -179.9770  4d    -86.9504

       N       E                     dE             d eps       ncg     rms          rms(c)
DAV:  46    -0.776164024300E+03    0.53446E-04   -0.42525E-05  1048   0.414E-02    0.751E-02
DAV:  47    -0.776164038315E+03   -0.14015E-04   -0.11138E-04  1176   0.329E-02
   1 F= -.77616404E+03 E0= -.77616404E+03  d E =-.393839E-17
```

VASP's list of core levels for the supercell without the hole has it at -776.2128 eV. So the hole adds (-776.164) − (-744.449) + (-776.213) + 0.522 = -807.406 eV to the level's depth.

A hole in Pb1's 4f shell, on a 3×3×3 mesh. The settings with the hole are below, and then the last cycles without it and with it.

```
ENCUT = 450
LREAL = Auto
NBANDS = 134
ISMEAR = 0
SIGMA = 0.03
NELECT = 252.0
METAGGA = R2SCAN
ICORELEVEL = 2
CLNT = 3
CLN = 4
CLL = 3
CLZ = 1

       N       E                     dE             d eps       ncg     rms          rms(c)
DAV:   7    -0.742595543057E+03    0.34200E-04   -0.41112E-04  1952   0.669E-02    0.551E-02
DAV:   8    -0.742595532158E+03    0.10899E-04   -0.20576E-04  1664   0.462E-02
   1 F= -.74259553E+03 E0= -.74259553E+03  d E =-.382093-104
the core state eigenenergies are
  31-  1s -88306.9742  2s -15832.1926  2p -13586.9628  3s  -3815.1998  3p  -3169.7612
       3d  -2513.6013  4s   -870.0133  4p   -657.4224  4d   -411.1993  4f   -139.3388
       5p    -84.1246  5p    -84.1246

       N       E                     dE             d eps       ncg     rms          rms(c)
DAV:  11    -0.101540409428E+04    0.54909E-04   -0.91011E-04  1544   0.989E-02    0.107E-01
DAV:  12    -0.101540408721E+04    0.70713E-05   -0.25798E-04  1838   0.865E-02
   1 F= -.10154041E+04 E0= -.10154041E+04  d E =-.688090E-13
```

VASP's list of core levels for the supercell without the hole has it at -139.3388 eV. So the hole adds (-1015.404) − (-742.596) + (-139.339) + 0.522 = -411.625 eV to the level's depth.

| Site | Depth (eV) | Hole taken from | What it adds (eV) | Sum (eV) |
| --- | --- | --- | --- | --- |
| O1 | 516.842 | O1 | -645.529 | -128.687 |
| O2 | 516.599 | O2 | -645.778 | -129.178 |
| Ba1 | 778.321 | Ba1 | -807.406 | -29.085 |
| Pb1 | 141.201 | Pb1 | -411.625 | -270.424 |

### Sr2PbO4, a competing phase

Within 0.02 Å its space group is Pbam, and its cell of 14 atoms has these vectors in Å, which fix x, y and z: a₁ = (0.0000, 0.0000, 3.5047); a₂ = (6.1555, 0.0000, 0.0000); a₃ = (0.0000, 10.0764, 0.0000). Each atom's number in VASP's tables for this cell (a supercell has its own), its site and its fractional coordinates are:

(This output is printed above, under “NMR shieldings of BaSrHgPbO4, polymorph F1”.)

(This table is printed above, under “NMR shieldings of BaSrHgPbO4, polymorph F1”.)

The ground state in r²SCAN, on a 7×4×3 mesh, where the highest filled level is at 2.8010 and the lowest empty one at 4.6818 eV. Its core levels, by atom, are:

```
       N       E                     dE             d eps       ncg     rms          rms(c)
DAV:  10    -0.271337771894E+03   -0.87596E-06   -0.10354E-06  2400   0.107E-02
   1 F= -.27133777E+03 E0= -.27133777E+03  d E =-.800235E-15

the core state eigenenergies are
   1-  1s   -513.6615
   2-  1s   -513.6615
   3-  1s   -513.6615
   4-  1s   -513.6615
   5-  1s   -513.7851
   6-  1s   -513.7851
   7-  1s   -513.7851
   8-  1s   -513.7851
   9-  1s -16008.5080  2s  -2175.4040  2p  -1936.5989  3s   -334.9100  3p   -256.5621
       3d   -126.8184
  10-  1s -16008.5080  2s  -2175.4040  2p  -1936.5989  3s   -334.9100  3p   -256.5621
       3d   -126.8184
  11-  1s -16008.5080  2s  -2175.4040  2p  -1936.5989  3s   -334.9100  3p   -256.5621
       3d   -126.8184
  12-  1s -16008.5080  2s  -2175.4040  2p  -1936.5989  3s   -334.9100  3p   -256.5621
       3d   -126.8184
  13-  1s -88306.1001  2s -15831.3087  2p -13586.0802  3s  -3814.2938  3p  -3168.8548
       3d  -2512.6977  4s   -869.0737  4p   -656.4792  4d   -410.2533  4f   -138.3892
       5p    -83.1033  5p    -83.1033
  14-  1s -88306.1001  2s -15831.3087  2p -13586.0802  3s  -3814.2938  3p  -3168.8548
       3d  -2512.6977  4s   -869.0737  4p   -656.4792  4d   -410.2533  4f   -138.3892
       5p    -83.1033  5p    -83.1033
```

The ground state in LAK, on a 7×4×3 mesh, where the highest filled level is at 2.9967 and the lowest empty one at 4.9501 eV. Its core levels, by atom, are:

```
       N       E                     dE             d eps       ncg     rms          rms(c)
DAV:  15     0.995157317994E+02   -0.76611E-06   -0.17294E-06  2400   0.167E-02
   1 F= 0.99515732E+02 E0= 0.99515732E+02  d E =-.846476E-19

the core state eigenenergies are
   1-  1s   -514.0680
   2-  1s   -514.0680
   3-  1s   -514.0680
   4-  1s   -514.0680
   5-  1s   -514.1895
   6-  1s   -514.1895
   7-  1s   -514.1895
   8-  1s   -514.1895
   9-  1s -16024.9166  2s  -2183.9399  2p  -1946.0450  3s   -338.8328  3p   -260.2712
       3d   -130.0398
  10-  1s -16024.9166  2s  -2183.9399  2p  -1946.0450  3s   -338.8328  3p   -260.2712
       3d   -130.0398
  11-  1s -16024.9166  2s  -2183.9399  2p  -1946.0450  3s   -338.8328  3p   -260.2712
       3d   -130.0398
  12-  1s -16024.9166  2s  -2183.9399  2p  -1946.0450  3s   -338.8328  3p   -260.2712
       3d   -130.0398
  13-  1s -88340.6116  2s -15853.5739  2p -13610.5841  3s  -3824.3873  3p  -3179.5460
       3d  -2524.7233  4s   -873.8229  4p   -661.1615  4d   -415.0481  4f   -142.7105
       5p    -84.6810  5p    -84.6810
  14-  1s -88340.6116  2s -15853.5739  2p -13610.5841  3s  -3824.3873  3p  -3179.5460
       3d  -2524.7233  4s   -873.8229  4p   -661.1615  4d   -415.0481  4f   -142.7105
       5p    -84.6810  5p    -84.6810
```

A level's depth is the highest filled level less its own energy:

| Site | Shell | Depth in r²SCAN (eV) | Depth in LAK (eV) |
| --- | --- | --- | --- |
| O1 | 1s | 516.463 | 517.065 |
| O2 | 1s | 516.586 | 517.186 |
| Sr1 | 3d | 129.619 | 133.037 |
| Pb1 | 4f | 141.190 | 145.707 |

Its holes are made in a supercell of 56 atoms, in which a hole's images lie at least 9.3 Å away. The electron leaves the cell, whose charge a uniform background cancels.

The charge's images are screened by the electrons' permittivity, which r²SCAN gives, for independent particles and at zero frequency, as:

```
  frequency dependent      REAL DIELECTRIC FUNCTION (independent particle, no local field effects) density-density
     E(ev)        X           Y           Z          XY          YZ          ZX
  --------------------------------------------------------------------------------------------------------------
    0.000000    4.315653    4.538063    4.501815   -0.000000    0.000000    0.000000
```

With it, Ewald's sum for a point charge in this supercell gives 0.482 eV, which the images have taken off the hole's energy and is added back.

A hole in O1's 1s shell, on a 3×3×2 mesh. The settings with the hole are below, and then the last cycles without it and with it.

```
ENCUT = 450
LREAL = Auto
NBANDS = 201
ISMEAR = 0
SIGMA = 0.03
METAGGA = R2SCAN
ICORELEVEL = 2
CLNT = 1
CLN = 1
CLL = 0
CLZ = 1
NELECT = 384.0

       N       E                     dE             d eps       ncg     rms          rms(c)
DAV:   7    -0.101247683825E+04   -0.53475E-04   -0.11200E-03  5240   0.955E-02    0.660E-02
DAV:   8    -0.101247679897E+04    0.39277E-04   -0.87353E-05  2192   0.443E-02
   1 F= -.10124768E+04 E0= -.10124768E+04  d E =-.145733E-21
the core state eigenenergies are
   1-  1s   -514.7693

       N       E                     dE             d eps       ncg     rms          rms(c)
DAV:  12    -0.114365421004E+04    0.75172E-04   -0.15224E-03  4808   0.105E-01    0.110E-01
DAV:  13    -0.114365418245E+04    0.27587E-04   -0.34819E-04  3348   0.645E-02
   1 F= -.11436542E+04 E0= -.11436542E+04  d E =-.260979E-32
```

VASP's list of core levels for the supercell without the hole has it at -514.7693 eV. So the hole adds (-1143.654) − (-1012.477) + (-514.769) + 0.482 = -645.464 eV to the level's depth.

A hole in O2's 1s shell, on a 3×3×2 mesh. The settings with the hole are below, and then the last cycles without it and with it.

```
ENCUT = 450
LREAL = Auto
NBANDS = 201
ISMEAR = 0
SIGMA = 0.03
METAGGA = R2SCAN
ICORELEVEL = 2
CLNT = 1
CLN = 1
CLL = 0
CLZ = 1
NELECT = 384.0

       N       E                     dE             d eps       ncg     rms          rms(c)
DAV:   7    -0.101247417091E+04   -0.46171E-04   -0.96052E-04  4400   0.816E-02    0.689E-02
DAV:   8    -0.101247417299E+04   -0.20742E-05   -0.10614E-04  2368   0.361E-02
   1 F= -.10124742E+04 E0= -.10124742E+04  d E =-.241859E-22
the core state eigenenergies are
   1-  1s   -514.9106

       N       E                     dE             d eps       ncg     rms          rms(c)
DAV:  13    -0.114376164985E+04   -0.59630E-04   -0.10512E-03  4584   0.108E-01    0.608E-02
DAV:  14    -0.114376164816E+04    0.16814E-05   -0.12274E-04  2512   0.276E-02
   1 F= -.11437616E+04 E0= -.11437616E+04  d E =-.242884E-25
```

VASP's list of core levels for the supercell without the hole has it at -514.9106 eV. So the hole adds (-1143.762) − (-1012.474) + (-514.911) + 0.482 = -645.716 eV to the level's depth.

A hole in Sr1's 3d shell, on a 3×3×2 mesh. The settings with the hole are below, and then the last cycles without it and with it.

```
ENCUT = 450
LREAL = Auto
NBANDS = 201
ISMEAR = 0
SIGMA = 0.03
METAGGA = R2SCAN
ICORELEVEL = 2
CLNT = 2
CLN = 3
CLL = 2
CLZ = 1
NELECT = 384.0

       N       E                     dE             d eps       ncg     rms          rms(c)
DAV:   7    -0.101723522961E+04    0.63585E-04   -0.44285E-04  4120   0.599E-02    0.613E-02
DAV:   8    -0.101723524778E+04   -0.18167E-04   -0.11524E-04  2120   0.322E-02
   1 F= -.10172352E+04 E0= -.10172352E+04  d E =-.771636E-22
the core state eigenenergies are
  33-  1s -16009.4575  2s  -2176.3523  2p  -1937.5474  3s   -335.8566  3p   -257.5087
       3d   -127.7649

       N       E                     dE             d eps       ncg     rms          rms(c)
DAV:  11    -0.114384526880E+04   -0.68722E-04   -0.14370E-03  5032   0.102E-01    0.108E-01
DAV:  12    -0.114384526032E+04    0.84824E-05   -0.37403E-04  3464   0.618E-02
   1 F= -.11438453E+04 E0= -.11438453E+04  d E =-.988627E-13
```

VASP's list of core levels for the supercell without the hole has it at -127.7649 eV. So the hole adds (-1143.845) − (-1017.235) + (-127.765) + 0.482 = -253.893 eV to the level's depth.

A hole in Pb1's 4f shell, on a 3×3×2 mesh. The settings with the hole are below, and then the last cycles without it and with it.

```
ENCUT = 450
LREAL = Auto
NBANDS = 207
ISMEAR = 0
SIGMA = 0.03
NELECT = 396.0
METAGGA = R2SCAN
ICORELEVEL = 2
CLNT = 3
CLN = 4
CLL = 3
CLZ = 1

       N       E                     dE             d eps       ncg     rms          rms(c)
DAV:   7    -0.101208265477E+04    0.23842E-03   -0.11471E-03  5120   0.102E-01    0.833E-02
DAV:   8    -0.101208269970E+04   -0.44930E-04   -0.23759E-04  3552   0.470E-02
   1 F= -.10120827E+04 E0= -.10120827E+04  d E =-.499972E-67
the core state eigenenergies are
  49-  1s -88307.1448  2s -15832.3565  2p -13587.1278  3s  -3815.3457  3p  -3169.9068
       3d  -2513.7492  4s   -870.1317  4p   -657.5380  4d   -411.3126  4f   -139.4490
       5p    -84.1716  5p    -84.1716

       N       E                     dE             d eps       ncg     rms          rms(c)
DAV:  11    -0.128460929854E+04   -0.13625E-03   -0.28542E-03  6800   0.238E-01    0.126E-01
DAV:  12    -0.128460932026E+04   -0.21718E-04   -0.51697E-04  4792   0.924E-02
   1 F= -.12846093E+04 E0= -.12846093E+04  d E =-.112919E-51
```

VASP's list of core levels for the supercell without the hole has it at -139.4490 eV. So the hole adds (-1284.609) − (-1012.083) + (-139.449) + 0.482 = -411.493 eV to the level's depth.

| Site | Depth (eV) | Hole taken from | What it adds (eV) | Sum (eV) |
| --- | --- | --- | --- | --- |
| O1 | 516.463 | O1 | -645.464 | -129.002 |
| O2 | 516.586 | O2 | -645.716 | -129.130 |
| Sr1 | 129.619 | Sr1 | -253.893 | -124.273 |
| Pb1 | 141.190 | Pb1 | -411.493 | -270.303 |

### Hg, a competing phase

Within 0.02 Å its space group is P-1, and its cell of 1 atom has these vectors in Å, which fix x, y and z: a₁ = (2.9574, -0.0723, -0.0045); a₂ = (0.0825, 3.0473, -0.1910); a₃ = (0.4931, 1.2401, 2.7097). Each atom's number in VASP's tables for this cell (a supercell has its own), its site and its fractional coordinates are:

```
  1 Hg1   0.50000 0.00000 0.50000
```

| Site | Atoms in the cell | Neighbours (within 1.2 times either atom's nearest, as they are or scaled by covalent radii, with no atom but hydrogen between; a cation among anions lists only those) |
| --- | --- | --- |
| Hg1 | 1 | 6 Hg at 2.96–3.05 Å; 2 Hg at 3.44 Å |

The ground state in r²SCAN, on a 11×12×12 mesh, where the Fermi level is at 5.3641 eV. Its core levels, by atom, are:

```
       N       E                     dE             d eps       ncg     rms          rms(c)
DAV:   9    -0.492659284100E+02    0.27020E-07   -0.12565E-08 15411   0.165E-03
   1 F= -.49265928E+02 E0= -.49265360E+02  d E =-.113704E-02

the core state eigenenergies are
   1-  1s -83355.3147  2s -14810.4769  2p -12778.3316  3s  -3529.0993  3p  -2940.3754
       3d  -2322.9955  4s   -782.2060  4p   -588.1395  4d   -357.6612  4f   -101.9443
```

The ground state in LAK, on a 11×12×12 mesh, where the Fermi level is at 5.9157 eV. Its core levels, by atom, are:

```
       N       E                     dE             d eps       ncg     rms          rms(c)
DAV:  10     0.583323705229E+02   -0.14602E-06   -0.83114E-09 15302   0.172E-03
   1 F= 0.58332371E+02 E0= 0.58332987E+02  d E =-.123207E-02

the core state eigenenergies are
   1-  1s -83389.7094  2s -14832.1506  2p -12802.1942  3s  -3538.6826  3p  -2950.5456
       3d  -2334.5283  4s   -786.5925  4p   -592.4667  4d   -362.0537  4f   -105.7405
```

A level's depth is the Fermi level less its own energy:

| Site | Shell | Depth in r²SCAN (eV) | Depth in LAK (eV) |
| --- | --- | --- | --- |
| Hg1 | 4f | 107.308 | 111.656 |

Its holes are made in a supercell of 28 atoms, in which a hole's images lie at least 9.5 Å away. It has no gap, so the electron stays in the cell, at the Fermi level.

A hole in Hg1's 4f shell, on a 4×4×4 mesh. The settings with the hole are below, and then the last cycles without it and with it.

```
ENCUT = 450
LREAL = Auto
NBANDS = 185
ISMEAR = 0
SIGMA = 0.1
NELECT = 345.0
METAGGA = R2SCAN
ICORELEVEL = 2
CLNT = 1
CLN = 4
CLL = 3
CLZ = 1

       N       E                     dE             d eps       ncg     rms          rms(c)
DAV:   6    -0.138154306366E+04   -0.35436E-04   -0.37869E-04 19726   0.981E-02    0.334E-02
DAV:   7    -0.138154305041E+04    0.13251E-04   -0.28494E-05  7752   0.881E-02
   1 F= -.13815431E+04 E0= -.13815259E+04  d E =-.342333E-01
the core state eigenenergies are
   1-  1s -83358.1566  2s -14813.3314  2p -12781.1850  3s  -3531.9718  3p  -2943.2482
       3d  -2325.8662  4s   -785.1045  4p   -591.0408  4d   -360.5647  4f   -104.8506

       N       E                     dE             d eps       ncg     rms          rms(c)
DAV:  12    -0.177720984177E+04    0.17196E-03   -0.64819E-04 16968   0.900E-02    0.572E-01
DAV:  13    -0.177720984787E+04   -0.60998E-05   -0.88813E-05  9381   0.349E-02
   1 F= -.17772098E+04 E0= -.17771901E+04  d E =-.394081E-01
```

VASP's list of core levels for the supercell without the hole has it at -104.8506 eV, and that run has its Fermi level at 2.4521 eV. So the hole adds (-1777.190) − (-1381.526) + (-104.851) − (2.452) = -502.967 eV to the level's depth.

| Site | Depth (eV) | Hole taken from | What it adds (eV) | Sum (eV) |
| --- | --- | --- | --- | --- |
| Hg1 | 107.308 | Hg1 | -502.967 | -395.659 |

### Shifts

The mean of O's sums in Ba2PbO4, weighted by atoms, is -128.933 eV. So O1's line lies at -128.195 − (-128.933) = +0.74 eV from it. The column without the hole is the same difference of the depths alone, and the error bar is how much that changes in LAK.

| Element | Reference | Mean of its sums (eV) |
| --- | --- | --- |
| O | Ba2PbO4 | -128.933 |
| Sr | Sr2PbO4 | -124.273 |
| Ba | Ba2PbO4 | -29.085 |
| Hg | Hg | -395.659 |
| Pb | Ba2PbO4 | -270.424 |

| Line | Phase | Site | Atoms | Reference | Shift (eV) | That shell's level, without the hole (eV) | Own hole |
| --- | --- | --- | --- | --- | --- | --- | --- |
| O 1s | F1-1 | O1 | 1 | Ba2PbO4 | +0.74 ± 0.08 | +0.64 | yes |
| O 1s | F1-1 | O2 | 1 | Ba2PbO4 | +1.01 ± 0.09 | +0.85 | yes |
| O 1s | F1-1 | O3 | 1 | Ba2PbO4 | +0.03 ± 0.04 | -0.05 | yes |
| O 1s | F1-1 | O4 | 1 | Ba2PbO4 | +0.05 ± 0.01 | +0.31 | yes |
| O 1s | Ba2PbO4 | O1 | 2 | Ba2PbO4 | +0.25 ± 0.02 | +0.12 | yes |
| O 1s | Ba2PbO4 | O2 | 2 | Ba2PbO4 | -0.25 ± 0.02 | -0.12 | yes |
| O 1s | Sr2PbO4 | O1 | 4 | Ba2PbO4 | -0.07 ± 0.03 | -0.26 | yes |
| O 1s | Sr2PbO4 | O2 | 4 | Ba2PbO4 | -0.20 ± 0.02 | -0.13 | yes |
| Sr 3d | F1-1 | Sr1 | 1 | Sr2PbO4 | +0.53 ± 0.01 | +0.49 | yes |
| Ba 3d | F1-1 | Ba1 | 1 | Ba2PbO4 | -0.19 ± 0.05 | -0.04 | yes |
| Hg 4f | F1-1 | Hg1 | 1 | Hg | +0.07 ± 0.12 | -0.89 | yes |
| Pb 4f | F1-1 | Pb1 | 1 | Ba2PbO4 | +0.88 ± 0.05 | +0.65 | yes |
| Pb 4f | Sr2PbO4 | Pb1 | 2 | Ba2PbO4 | +0.12 ± 0.01 | -0.01 | yes |

The spacing of two elements' lines needs no valence top, and no correction for images while both holes stay compact, so its change from a competing phase is the surer mark. Its error bar is how much the same change, taken from the depths alone, differs in LAK.

| Lines | Phase | Competing phase | Difference of the mean sums (eV) | The same in the competing phase (eV) | Change (eV) |
| --- | --- | --- | --- | --- | --- |
| Sr 3d − O 1s | F1-1 | Sr2PbO4 | 4.731 | 4.793 | -0.06 ± 0.02 |
| Ba 3d − O 1s | F1-1 | Ba2PbO4 | 99.196 | 99.848 | -0.65 ± <0.01 |
| Pb 4f − O 1s | F1-1 | Ba2PbO4 | -141.065 | -141.491 | +0.43 ± <0.01 |
| Pb 4f − O 1s | F1-1 | Sr2PbO4 | -141.065 | -141.237 | +0.17 ± 0.01 |
| Pb 4f − Sr 3d | F1-1 | Sr2PbO4 | -145.795 | -146.030 | +0.23 ± 0.03 |
| Pb 4f − Ba 3d | F1-1 | Ba2PbO4 | -240.260 | -241.339 | +1.08 ± <0.01 |

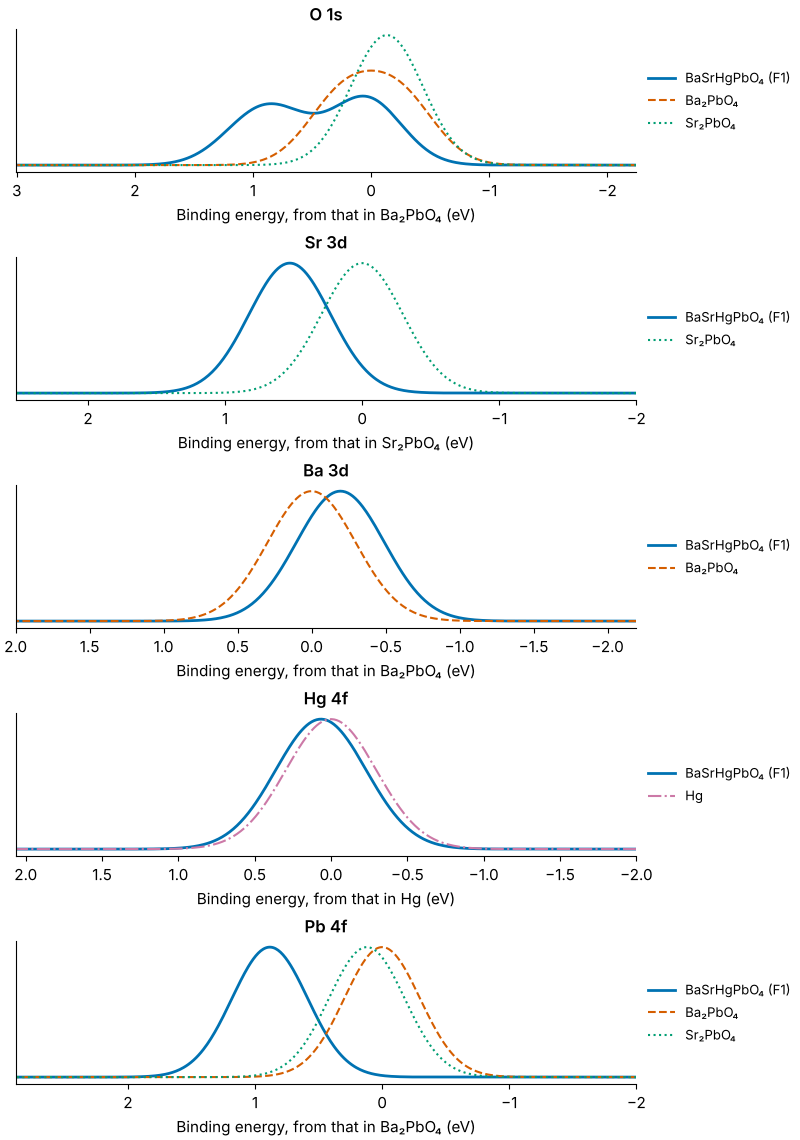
The core-level photoemission lines of BaSrHgPbO4 (F1) and of its competing phases, with a core hole, in r²SCAN. Each crystal's energies are counted from its own valence top, or Fermi level if it has no gap, so unless both are metals, an offset between two crystals' lines includes the difference between those zeros. Each panel's zero is the mean line of the phase that its axis names. Lines are drawn 0.7 eV wide, without spin–orbit partners or satellites.

### Wall times

Each is the whole time from the start to the converged result. Like runs can differ several times over from one machine to another.

```
VASP, r²SCAN, core levels, BaSrHgPbO4 (F1-1), 8 atoms, 500 eV, 6×4×4 k-points: 1.9 min on 16 virtual CPU cores (AMD EPYC)
VASP, LAK, core levels, BaSrHgPbO4 (F1-1), 8 atoms, 500 eV, 6×4×4 k-points: 1.3 min on 16 virtual CPU cores (Intel(R) Xeon(R) Processor)
VASP, r²SCAN, permittivity, BaSrHgPbO4 (F1-1), 8 atoms, 450 eV, 8×5×4 k-points: 2.6 min on 16 virtual CPU cores (Intel(R) Xeon(R) Processor)
VASP, r²SCAN, ground state, a hole in O1's 1s and its K edge, BaSrHgPbO4 (F1-1), 40 atoms, 450 eV, 2×2×2 k-points, then 592 bands on 3×3×3: 13.3 min on 16 virtual CPU cores (Intel(R) Xeon(R) Processor)
VASP, r²SCAN, ground state, a hole in O2's 1s and its K edge, BaSrHgPbO4 (F1-1), 40 atoms, 450 eV, 2×2×2 k-points, then 592 bands on 3×3×3: 11.7 min on 16 virtual CPU cores (Intel(R) Xeon(R) Processor)
VASP, r²SCAN, ground state, a hole in O3's 1s and its K edge, BaSrHgPbO4 (F1-1), 40 atoms, 450 eV, 2×2×2 k-points, then 592 bands on 3×3×3: 13.5 min on 16 virtual CPU cores (AMD EPYC)
VASP, r²SCAN, ground state, a hole in O4's 1s and its K edge, BaSrHgPbO4 (F1-1), 40 atoms, 450 eV, 2×2×2 k-points, then 592 bands on 3×3×3: 11.8 min on 16 virtual CPU cores (Intel(R) Xeon(R) Processor)
VASP, r²SCAN, ground state and a hole in Sr1's 3d, BaSrHgPbO4 (F1-1), 40 atoms, 450 eV, 2×2×2 k-points: 6.4 min on 16 virtual CPU cores (Intel(R) Xeon(R) Processor @ 2.80GHz)
VASP, r²SCAN, ground state and a hole in Ba1's 3d, BaSrHgPbO4 (F1-1), 40 atoms, 450 eV, 2×2×2 k-points: 10.2 min on 16 virtual CPU cores (AMD EPYC)
VASP, r²SCAN, ground state and a hole in Hg1's 4f, BaSrHgPbO4 (F1-1), 40 atoms, 450 eV, 2×2×2 k-points: 5.6 min on 16 virtual CPU cores (Intel(R) Xeon(R) Processor @ 2.80GHz)
VASP, r²SCAN, ground state and a hole in Pb1's 4f, BaSrHgPbO4 (F1-1), 40 atoms, 450 eV, 2×2×2 k-points: 2.6 min on 16 virtual CPU cores (AMD EPYC)
VASP, r²SCAN, core levels, Ba2PbO4, 7 atoms, 500 eV, 6×6×4 k-points: 1.3 min on 16 virtual CPU cores (AMD EPYC)
VASP, LAK, core levels, Ba2PbO4, 7 atoms, 500 eV, 6×6×4 k-points: 0.88 min on 16 virtual CPU cores (AMD EPYC)
VASP, r²SCAN, permittivity, Ba2PbO4, 7 atoms, 450 eV, 7×7×4 k-points: 1.2 min on 16 virtual CPU cores (AMD EPYC)
VASP, r²SCAN, ground state, a hole in O1's 1s and its K edge, Ba2PbO4, 35 atoms, 450 eV, 3×3×3 k-points, then 480 bands on 4×3×3: 9.8 min on 16 virtual CPU cores (AMD EPYC)
VASP, r²SCAN, ground state, a hole in O2's 1s and its K edge, Ba2PbO4, 35 atoms, 450 eV, 3×3×3 k-points, then 480 bands on 4×3×3: 8.8 min on 16 virtual CPU cores (AMD EPYC)
VASP, r²SCAN, ground state and a hole in Ba1's 3d, Ba2PbO4, 35 atoms, 450 eV, 3×3×3 k-points: 6.5 min on 16 virtual CPU cores (AMD EPYC)
VASP, r²SCAN, ground state and a hole in Pb1's 4f, Ba2PbO4, 35 atoms, 450 eV, 3×3×3 k-points: 3.2 min on 16 virtual CPU cores (AMD EPYC)
VASP, r²SCAN, core levels, Sr2PbO4, 14 atoms, 500 eV, 7×4×3 k-points: 2.1 min on 16 virtual CPU cores (Intel(R) Xeon(R) Processor @ 2.80GHz)
VASP, LAK, core levels, Sr2PbO4, 14 atoms, 500 eV, 7×4×3 k-points: 2.2 min on 16 virtual CPU cores (AMD EPYC)
VASP, r²SCAN, permittivity, Sr2PbO4, 14 atoms, 450 eV, 8×5×3 k-points: 2.4 min on 16 virtual CPU cores (AMD EPYC)
VASP, r²SCAN, ground state, a hole in O1's 1s and its K edge, Sr2PbO4, 56 atoms, 450 eV, 3×3×2 k-points, then 688 bands on 3×3×3: 14.0 min on 16 virtual CPU cores (Intel(R) Xeon(R) Processor)
VASP, r²SCAN, ground state, a hole in O2's 1s and its K edge, Sr2PbO4, 56 atoms, 450 eV, 3×3×2 k-points, then 688 bands on 3×3×3: 19.5 min on 16 virtual CPU cores (Intel(R) Xeon(R) Processor)
VASP, r²SCAN, ground state and a hole in Sr1's 3d, Sr2PbO4, 56 atoms, 450 eV, 3×3×2 k-points: 8.8 min on 16 virtual CPU cores (Intel(R) Xeon(R) Processor)
VASP, r²SCAN, ground state and a hole in Pb1's 4f, Sr2PbO4, 56 atoms, 450 eV, 3×3×2 k-points: 11.3 min on 16 virtual CPU cores (Intel(R) Xeon(R) Processor)
VASP, r²SCAN, core levels, Hg, 1 atoms, 500 eV, 11×12×12 k-points: 0.58 min on 16 virtual CPU cores (AMD EPYC)
VASP, LAK, core levels, Hg, 1 atoms, 500 eV, 11×12×12 k-points: 0.70 min on 16 virtual CPU cores (Intel(R) Xeon(R) Processor)
VASP, r²SCAN, ground state and a hole in Hg1's 4f, Hg, 28 atoms, 450 eV, 4×4×4 k-points: 20.3 min on 16 virtual CPU cores (AMD EPYC)
```

## Valence photoemission of BaSrHgPbO4, polymorph F1

An X-ray ejects a valence electron from close to a nucleus, where its orbital is much as in the free atom. So the spectrum is the density of filled states, with each element's s, p, d and f parts weighted by that atomic shell's cross-section: I(E) = Σ (σ/s) × D(E), with s the share that is explained below. The weights fall at different rates as the photons harden, so two photon energies tell the orbitals apart.

The states are from r²SCAN, at a cutoff of 500 eV, on the structure that r²SCAN+rVV10 relaxed, and are repeated in LAK, a meta-GGA of another design, for an error bar. Their energies are Kohn–Sham levels, which put localised bands at too small a binding energy. Spin–orbit splitting, satellites, lifetimes and the angle of emission are left out. Spectra are broadened to 0.6 eV at half height.

A cross-section is for a whole electron, while D(E) counts only the part of each state that lies inside the atoms' spheres. So each cross-section is divided by the share of the free atom's orbital that lies inside the same sphere. That is rough where the share is small, as for a cation's empty outer shells.

Nothing bound by more than 34 eV is shown.

Ordering of polymorph F1: F1-1, Cm, 8 atoms, standing for orderings with 99% of the polymorph's weight at 300 K. Taken as metals: Hg.

For reference, Ba2PbO4, Sr2PbO4 and Hg are relaxed in the same way and put through the same calculation. They made up the lowest mixture of competing phases at 0 K in the learned potential of the structure search. DFT may favour another mixture, so a sample that split could hold other phases, with other spectra.

The cross-sections are calculated for free atoms in their ground configurations, in the Hartree–Fock–Slater model, without relativity. For each electron of a shell l they are σ = (4π²αω/3)[l R(l − 1)² + (l + 1) R(l + 1)²]/(2l + 1), with R the radial dipole integral to the continuum. Each orbital is given the cross-section of the element's outermost shell of that kind. Where the filled s or p shell beneath is in the valence too, states within 6 eV of that deep band's peak are given the deep shell's cross-section instead. A d or f part with no such shell in the valence is mostly the neighbours' tails, and gets no weight.

| Shell | Level in the free atom (eV) | Barns per electron at 1.5 keV | Barns per electron at 6 keV | Radius set for the sphere (Å) | Share inside it |
| --- | --- | --- | --- | --- | --- |
| O 2s | -29.2 | 934 | 18.3 | 0.85 | 0.85 |
| O 2p | -14.2 | 63.5 | 0.31 | 0.85 | 0.778 |
| Sr 5s | -5.0 | 171 | 10.7 | 1.45 | 0.14 |
| Sr 4s | -45.0 | 1970 | 124 | 1.45 | 0.99 |
| Sr 5p | -2.9 | 72.1 | 2.2 | 1.45 | 0.0359 |
| Sr 4p | -27.7 | 1700 | 52.2 | 1.45 | 0.968 |
| Sr 4d | -4.0 | 280 | 2.1 | 1.45 | 0.616 |
| Ba 6s | -4.5 | 146 | 10.2 | 1.45 | 0.0748 |
| Ba 5s | -36.0 | 1490 | 103 | 1.45 | 0.961 |
| Ba 6p | -2.7 | 70.7 | 3.51 | 1.45 | 0.0259 |
| Ba 5p | -22.9 | 1370 | 68.1 | 1.45 | 0.907 |
| Ba 5d | -4.9 | 552 | 9.43 | 1.45 | 0.538 |
| Hg 6s | -7.7 | 355 | 27.6 | 1.32 | 0.361 |
| Hg 6p | -3.6 | 130 | 9.32 | 1.32 | 0.107 |
| Hg 5d | -17.3 | 2990 | 113 | 1.32 | 0.955 |
| Pb 6s | -12.1 | 567 | 44.1 | 1.45 | 0.658 |
| Pb 6p | -5.8 | 339 | 24.6 | 1.45 | 0.385 |
| Pb 5d | -30.8 | 3830 | 153 | 1.45 | 0.992 |

### BaSrHgPbO4, polymorph F1, ordering F1-1

In r²SCAN, on a 8×5×4 mesh, the highest filled level is at 3.0620 eV. The settings and the last cycles are below, and then, as a sample of VASP's projections, those of the highest filled band at the first k-point. The atoms are 4 O, 1 Sr, 1 Ba, 1 Hg, 1 Pb, in that order.

```
ENCUT = 500
ISMEAR = 0
SIGMA = 0.03
METAGGA = R2SCAN
LORBIT = 1
RWIGS = 0.85 1.45 1.45 1.32 1.45

       N       E                     dE             d eps       ncg     rms          rms(c)
DAV:   8    -0.192486152546E+03    0.73683E-05   -0.12317E-04 10760   0.794E-02    0.318E-02
DAV:   9    -0.192486148625E+03    0.39213E-05   -0.40529E-06  4824   0.311E-02
   1 F= -.19248615E+03 E0= -.19248615E+03  d E =-.161580E-47

band    40 # energy    2.72594427 # occ.  2.00000000
ion      s     py     pz     px    dxy    dyz    dz2    dxz  x2-y2  fy3x2   fxyz   fyz2    fz3   fxz2   fzx2    fx3    tot
    1  0.003  0.000  0.027  0.008  0.000  0.000  0.000  0.000  0.000  0.000  0.000  0.000  0.000  0.000  0.000  0.000  0.038
    2  0.001  0.000  0.007  0.006  0.000  0.000  0.000  0.000  0.000  0.000  0.000  0.000  0.000  0.000  0.000  0.000  0.015
    3  0.000  0.000  0.041  0.002  0.000  0.000  0.000  0.000  0.000  0.000  0.000  0.000  0.000  0.000  0.000  0.000  0.043
    4  0.003  0.000  0.118  0.292  0.000  0.000  0.000  0.000  0.000  0.000  0.000  0.000  0.000  0.000  0.000  0.000  0.414
    5  0.004  0.000  0.000  0.001  0.000  0.000  0.000  0.000  0.001  0.000  0.000  0.000  0.000  0.000  0.000  0.000  0.008
    6  0.004  0.000  0.000  0.000  0.000  0.000  0.003  0.002  0.000  0.000  0.000  0.000  0.001  0.001  0.000  0.000  0.011
    7  0.005  0.000  0.000  0.003  0.000  0.000  0.030  0.009  0.000  0.000  0.000  0.000  0.000  0.000  0.000  0.000  0.047
    8  0.058  0.000  0.018  0.005  0.000  0.000  0.000  0.001  0.007  0.000  0.000  0.000  0.002  0.000  0.000  0.004  0.097
tot    0.079  0.000  0.212  0.317  0.000  0.000  0.033  0.012  0.009  0.000  0.000  0.000  0.003  0.001  0.000  0.004  0.672
```

In LAK, on a 8×5×4 mesh, the highest filled level is at 3.3077 eV. The settings and the last cycles are below, and then, as a sample of VASP's projections, those of the highest filled band at the first k-point. The atoms are 4 O, 1 Sr, 1 Ba, 1 Hg, 1 Pb, in that order.

```
ENCUT = 500
ISMEAR = 0
SIGMA = 0.03
METAGGA = LAK
LORBIT = 1
RWIGS = 0.85 1.45 1.45 1.32 1.45

       N       E                     dE             d eps       ncg     rms          rms(c)
DAV:  10     0.128686952009E+03    0.34482E-04   -0.19020E-04 10208   0.132E-01    0.211E-02
DAV:  11     0.128686958269E+03    0.62599E-05   -0.11974E-05  5352   0.409E-02
   1 F= 0.12868696E+03 E0= 0.12868696E+03  d E =-.368504E-44

band    40 # energy    2.97435794 # occ.  2.00000000
ion      s     py     pz     px    dxy    dyz    dz2    dxz  x2-y2  fy3x2   fxyz   fyz2    fz3   fxz2   fzx2    fx3    tot
    1  0.002  0.000  0.027  0.007  0.000  0.000  0.000  0.000  0.000  0.000  0.000  0.000  0.000  0.000  0.000  0.000  0.037
    2  0.001  0.000  0.006  0.005  0.000  0.000  0.000  0.000  0.000  0.000  0.000  0.000  0.000  0.000  0.000  0.000  0.013
    3  0.000  0.000  0.044  0.002  0.000  0.000  0.000  0.000  0.000  0.000  0.000  0.000  0.000  0.000  0.000  0.000  0.046
    4  0.003  0.000  0.117  0.292  0.000  0.000  0.000  0.000  0.000  0.000  0.000  0.000  0.000  0.000  0.000  0.000  0.412
    5  0.004  0.000  0.000  0.001  0.000  0.000  0.000  0.000  0.001  0.000  0.000  0.000  0.000  0.000  0.000  0.000  0.007
    6  0.004  0.000  0.000  0.000  0.000  0.000  0.003  0.002  0.000  0.000  0.000  0.000  0.001  0.001  0.000  0.000  0.010
    7  0.005  0.000  0.000  0.003  0.000  0.000  0.029  0.008  0.000  0.000  0.000  0.000  0.000  0.000  0.000  0.000  0.045
    8  0.060  0.000  0.018  0.005  0.000  0.000  0.000  0.001  0.007  0.000  0.000  0.000  0.002  0.000  0.000  0.004  0.098
tot    0.079  0.000  0.212  0.316  0.000  0.000  0.032  0.011  0.009  0.000  0.000  0.000  0.003  0.001  0.000  0.004  0.670
```

The filled states of r²SCAN, per eV and atom, summed from VASP's projections with a Gaussian of standard deviation 0.15 eV, and the two spectra in barns per eV and atom, are below. Rows with next to no filled states are left out.

| Binding energy (eV) | O s | O p | Sr s | Sr p | Sr d | Ba s | Ba p | Ba d | Hg s | Hg p | Hg d | Hg f | Pb s | Pb p | Pb d | Pb f | At 1.5 keV | At 6 keV |
| --- | --- | --- | --- | --- | --- | --- | --- | --- | --- | --- | --- | --- | --- | --- | --- | --- | --- | --- |
| -0.4 | 0.000 | 0.001 | 0.000 | 0.000 | 0.000 | 0.000 | 0.000 | 0.000 | 0.000 | 0.000 | 0.000 | 0.000 | 0.000 | 0.000 | 0.000 | 0.000 | 10.2 | 0.52 |
| -0.2 | 0.000 | 0.031 | 0.000 | 0.000 | 0.000 | 0.000 | 0.000 | 0.000 | 0.000 | 0.000 | 0.001 | 0.000 | 0.005 | 0.003 | 0.000 | 0.000 | 37.8 | 1.92 |
| 0.0 | 0.001 | 0.191 | 0.000 | 0.001 | 0.002 | 0.000 | 0.003 | 0.001 | 0.002 | 0.001 | 0.004 | 0.000 | 0.030 | 0.018 | 0.002 | 0.002 | 82.3 | 4.14 |
| 0.2 | 0.001 | 0.295 | 0.000 | 0.001 | 0.002 | 0.001 | 0.004 | 0.003 | 0.002 | 0.001 | 0.007 | 0.000 | 0.047 | 0.031 | 0.002 | 0.004 | 119 | 5.64 |
| 0.4 | 0.001 | 0.185 | 0.000 | 0.002 | 0.001 | 0.000 | 0.004 | 0.001 | 0.001 | 0.000 | 0.009 | 0.000 | 0.018 | 0.013 | 0.001 | 0.002 | 157 | 6.42 |
| 0.6 | 0.000 | 0.455 | 0.001 | 0.008 | 0.004 | 0.000 | 0.013 | 0.003 | 0.001 | 0.000 | 0.037 | 0.000 | 0.002 | 0.003 | 0.003 | 0.002 | 237 | 8.47 |
| 0.8 | 0.001 | 0.797 | 0.001 | 0.013 | 0.008 | 0.001 | 0.021 | 0.008 | 0.001 | 0.001 | 0.060 | 0.001 | 0.001 | 0.005 | 0.006 | 0.004 | 325 | 11.1 |
| 1.0 | 0.001 | 0.822 | 0.002 | 0.012 | 0.012 | 0.002 | 0.020 | 0.012 | 0.002 | 0.001 | 0.055 | 0.001 | 0.002 | 0.008 | 0.008 | 0.005 | 352 | 12.1 |
| 1.2 | 0.001 | 0.671 | 0.003 | 0.009 | 0.013 | 0.002 | 0.014 | 0.012 | 0.003 | 0.002 | 0.044 | 0.001 | 0.003 | 0.013 | 0.008 | 0.004 | 318 | 11.1 |
| 1.4 | 0.001 | 0.540 | 0.003 | 0.005 | 0.014 | 0.002 | 0.010 | 0.011 | 0.004 | 0.002 | 0.030 | 0.001 | 0.005 | 0.017 | 0.006 | 0.003 | 269 | 9.64 |
| 1.6 | 0.001 | 0.511 | 0.002 | 0.005 | 0.013 | 0.002 | 0.008 | 0.010 | 0.006 | 0.006 | 0.018 | 0.002 | 0.005 | 0.022 | 0.006 | 0.002 | 245 | 9.13 |
| 1.8 | 0.002 | 0.679 | 0.002 | 0.007 | 0.015 | 0.002 | 0.009 | 0.012 | 0.007 | 0.013 | 0.015 | 0.004 | 0.004 | 0.039 | 0.008 | 0.002 | 250 | 9.72 |
| 2.0 | 0.003 | 0.683 | 0.003 | 0.006 | 0.014 | 0.002 | 0.010 | 0.013 | 0.009 | 0.015 | 0.015 | 0.004 | 0.004 | 0.049 | 0.009 | 0.002 | 249 | 10.1 |
| 2.2 | 0.002 | 0.467 | 0.004 | 0.004 | 0.008 | 0.002 | 0.008 | 0.008 | 0.011 | 0.014 | 0.013 | 0.003 | 0.003 | 0.037 | 0.005 | 0.001 | 224 | 9.48 |
| 2.4 | 0.003 | 0.413 | 0.003 | 0.004 | 0.006 | 0.002 | 0.007 | 0.006 | 0.010 | 0.021 | 0.010 | 0.003 | 0.002 | 0.033 | 0.003 | 0.001 | 193 | 8.55 |
| 2.6 | 0.003 | 0.427 | 0.003 | 0.004 | 0.006 | 0.002 | 0.007 | 0.006 | 0.006 | 0.029 | 0.007 | 0.004 | 0.001 | 0.034 | 0.002 | 0.001 | 157 | 7.17 |
| 2.8 | 0.001 | 0.236 | 0.002 | 0.002 | 0.004 | 0.001 | 0.004 | 0.004 | 0.003 | 0.017 | 0.003 | 0.002 | 0.001 | 0.020 | 0.001 | 0.000 | 109 | 5.08 |
| 3.0 | 0.000 | 0.058 | 0.001 | 0.000 | 0.001 | 0.000 | 0.001 | 0.001 | 0.006 | 0.004 | 0.003 | 0.001 | 0.000 | 0.005 | 0.000 | 0.000 | 74.8 | 3.62 |
| 3.2 | 0.001 | 0.027 | 0.000 | 0.000 | 0.001 | 0.000 | 0.000 | 0.001 | 0.025 | 0.001 | 0.013 | 0.000 | 0.001 | 0.002 | 0.000 | 0.000 | 74.7 | 3.8 |
| 3.4 | 0.001 | 0.030 | 0.000 | 0.000 | 0.001 | 0.000 | 0.001 | 0.001 | 0.033 | 0.000 | 0.016 | 0.000 | 0.001 | 0.003 | 0.000 | 0.000 | 90.9 | 4.76 |
| 3.6 | 0.001 | 0.034 | 0.000 | 0.000 | 0.001 | 0.000 | 0.001 | 0.001 | 0.036 | 0.001 | 0.015 | 0.000 | 0.001 | 0.004 | 0.000 | 0.000 | 114 | 6.1 |
| 3.8 | 0.003 | 0.053 | 0.000 | 0.001 | 0.001 | 0.000 | 0.002 | 0.001 | 0.062 | 0.001 | 0.022 | 0.000 | 0.003 | 0.005 | 0.001 | 0.000 | 144 | 7.8 |
| 4.0 | 0.005 | 0.067 | 0.000 | 0.001 | 0.001 | 0.000 | 0.002 | 0.001 | 0.087 | 0.001 | 0.028 | 0.000 | 0.005 | 0.005 | 0.001 | 0.000 | 146 | 7.98 |
| 4.2 | 0.002 | 0.029 | 0.000 | 0.001 | 0.001 | 0.000 | 0.001 | 0.000 | 0.039 | 0.000 | 0.013 | 0.000 | 0.002 | 0.002 | 0.000 | 0.000 | 98 | 5.35 |
| 4.4 | 0.000 | 0.003 | 0.000 | 0.000 | 0.000 | 0.000 | 0.000 | 0.000 | 0.004 | 0.000 | 0.001 | 0.000 | 0.000 | 0.000 | 0.000 | 0.000 | 39 | 2.13 |
| 5.6 | 0.000 | 0.000 | 0.000 | 0.000 | 0.000 | 0.000 | 0.000 | 0.000 | 0.000 | 0.000 | 0.009 | 0.000 | 0.000 | 0.000 | 0.000 | 0.000 | 308 | 11.7 |
| 5.8 | 0.001 | 0.002 | 0.000 | 0.000 | 0.000 | 0.000 | 0.000 | 0.000 | 0.000 | 0.000 | 0.177 | 0.000 | 0.006 | 0.000 | 0.000 | 0.000 | 1020 | 38.7 |
| 6.0 | 0.002 | 0.008 | 0.000 | 0.000 | 0.000 | 0.000 | 0.001 | 0.000 | 0.001 | 0.000 | 0.774 | 0.000 | 0.024 | 0.000 | 0.000 | 0.000 | 2040 | 77.7 |
| 6.2 | 0.006 | 0.021 | 0.000 | 0.001 | 0.000 | 0.000 | 0.002 | 0.000 | 0.002 | 0.000 | 0.985 | 0.000 | 0.047 | 0.001 | 0.000 | 0.000 | 2770 | 106 |
| 6.4 | 0.010 | 0.059 | 0.000 | 0.002 | 0.001 | 0.000 | 0.005 | 0.001 | 0.002 | 0.000 | 0.917 | 0.000 | 0.079 | 0.001 | 0.000 | 0.000 | 3010 | 116 |
| 6.6 | 0.018 | 0.103 | 0.000 | 0.003 | 0.001 | 0.000 | 0.008 | 0.001 | 0.002 | 0.000 | 1.019 | 0.000 | 0.103 | 0.001 | 0.000 | 0.000 | 2850 | 111 |
| 6.8 | 0.032 | 0.131 | 0.001 | 0.003 | 0.001 | 0.000 | 0.010 | 0.001 | 0.002 | 0.000 | 0.681 | 0.000 | 0.140 | 0.001 | 0.001 | 0.000 | 2240 | 88.2 |
| 7.0 | 0.027 | 0.111 | 0.000 | 0.003 | 0.001 | 0.000 | 0.009 | 0.001 | 0.002 | 0.000 | 0.363 | 0.000 | 0.144 | 0.001 | 0.001 | 0.000 | 1390 | 55.8 |
| 7.2 | 0.009 | 0.042 | 0.000 | 0.001 | 0.000 | 0.000 | 0.003 | 0.000 | 0.001 | 0.000 | 0.101 | 0.000 | 0.078 | 0.000 | 0.000 | 0.000 | 643 | 26.6 |
| 7.4 | 0.001 | 0.005 | 0.000 | 0.000 | 0.000 | 0.000 | 0.000 | 0.000 | 0.000 | 0.000 | 0.008 | 0.000 | 0.011 | 0.000 | 0.000 | 0.000 | 204 | 8.72 |
| 7.6 | 0.000 | 0.000 | 0.000 | 0.000 | 0.000 | 0.000 | 0.000 | 0.000 | 0.000 | 0.000 | 0.000 | 0.000 | 0.000 | 0.000 | 0.000 | 0.000 | 41.2 | 1.81 |
| 10.2 | 0.000 | 0.000 | 0.000 | 0.000 | 0.000 | 0.000 | 0.011 | 0.000 | 0.000 | 0.000 | 0.000 | 0.000 | 0.000 | 0.000 | 0.000 | 0.000 | 125 | 6.07 |
| 10.4 | 0.005 | 0.002 | 0.000 | 0.000 | 0.000 | 0.000 | 0.155 | 0.000 | 0.000 | 0.000 | 0.000 | 0.000 | 0.000 | 0.000 | 0.001 | 0.000 | 398 | 19.4 |
| 10.6 | 0.016 | 0.008 | 0.000 | 0.001 | 0.000 | 0.000 | 0.543 | 0.000 | 0.000 | 0.000 | 0.002 | 0.000 | 0.001 | 0.000 | 0.002 | 0.000 | 823 | 40.2 |
| 10.8 | 0.021 | 0.015 | 0.000 | 0.002 | 0.000 | 0.000 | 0.911 | 0.000 | 0.000 | 0.000 | 0.004 | 0.000 | 0.002 | 0.001 | 0.003 | 0.000 | 1140 | 55.8 |
| 11.0 | 0.019 | 0.015 | 0.000 | 0.002 | 0.000 | 0.000 | 0.867 | 0.000 | 0.000 | 0.000 | 0.004 | 0.000 | 0.003 | 0.001 | 0.003 | 0.000 | 1070 | 52.5 |
| 11.2 | 0.010 | 0.007 | 0.000 | 0.001 | 0.000 | 0.000 | 0.365 | 0.000 | 0.000 | 0.000 | 0.002 | 0.000 | 0.002 | 0.000 | 0.002 | 0.000 | 664 | 32.4 |
| 11.4 | 0.002 | 0.001 | 0.000 | 0.000 | 0.000 | 0.000 | 0.049 | 0.000 | 0.000 | 0.000 | 0.000 | 0.000 | 0.000 | 0.000 | 0.000 | 0.000 | 260 | 12.7 |
| 11.6 | 0.000 | 0.000 | 0.000 | 0.000 | 0.000 | 0.000 | 0.002 | 0.000 | 0.000 | 0.000 | 0.000 | 0.000 | 0.000 | 0.000 | 0.000 | 0.000 | 62.1 | 3.03 |
| 13.8 | 0.000 | 0.000 | 0.000 | 0.001 | 0.000 | 0.000 | 0.000 | 0.000 | 0.000 | 0.000 | 0.000 | 0.000 | 0.000 | 0.000 | 0.000 | 0.000 | 67 | 2.23 |
| 14.0 | 0.008 | 0.000 | 0.000 | 0.026 | 0.000 | 0.000 | 0.000 | 0.000 | 0.000 | 0.000 | 0.000 | 0.000 | 0.000 | 0.000 | 0.010 | 0.000 | 268 | 8.86 |
| 14.2 | 0.049 | 0.001 | 0.000 | 0.180 | 0.000 | 0.000 | 0.003 | 0.000 | 0.000 | 0.000 | 0.000 | 0.000 | 0.001 | 0.001 | 0.059 | 0.000 | 676 | 22.1 |
| 14.4 | 0.088 | 0.003 | 0.000 | 0.457 | 0.000 | 0.000 | 0.006 | 0.000 | 0.000 | 0.000 | 0.001 | 0.000 | 0.002 | 0.002 | 0.092 | 0.000 | 1170 | 37.8 |
| 14.6 | 0.085 | 0.005 | 0.000 | 0.800 | 0.000 | 0.000 | 0.004 | 0.000 | 0.001 | 0.001 | 0.003 | 0.000 | 0.001 | 0.001 | 0.048 | 0.000 | 1560 | 50 |
| 14.8 | 0.062 | 0.005 | 0.000 | 0.842 | 0.000 | 0.000 | 0.002 | 0.000 | 0.001 | 0.001 | 0.003 | 0.000 | 0.000 | 0.000 | 0.066 | 0.000 | 1760 | 57.8 |
| 15.0 | 0.064 | 0.004 | 0.000 | 0.484 | 0.000 | 0.000 | 0.003 | 0.000 | 0.000 | 0.000 | 0.001 | 0.000 | 0.001 | 0.001 | 0.228 | 0.000 | 1910 | 66.8 |
| 15.2 | 0.061 | 0.004 | 0.000 | 0.206 | 0.000 | 0.000 | 0.003 | 0.000 | 0.000 | 0.000 | 0.000 | 0.000 | 0.001 | 0.001 | 0.364 | 0.000 | 2460 | 92.2 |
| 15.4 | 0.038 | 0.004 | 0.000 | 0.119 | 0.000 | 0.000 | 0.002 | 0.000 | 0.000 | 0.000 | 0.000 | 0.000 | 0.001 | 0.001 | 0.691 | 0.000 | 3930 | 153 |
| 15.6 | 0.022 | 0.004 | 0.000 | 0.055 | 0.000 | 0.000 | 0.002 | 0.000 | 0.000 | 0.000 | 0.000 | 0.000 | 0.001 | 0.000 | 1.917 | 0.000 | 5500 | 217 |
| 15.8 | 0.008 | 0.003 | 0.000 | 0.015 | 0.000 | 0.000 | 0.001 | 0.000 | 0.000 | 0.000 | 0.000 | 0.000 | 0.001 | 0.000 | 1.772 | 0.000 | 5010 | 198 |
| 16.0 | 0.001 | 0.001 | 0.000 | 0.002 | 0.000 | 0.000 | 0.000 | 0.000 | 0.000 | 0.000 | 0.000 | 0.000 | 0.000 | 0.000 | 0.347 | 0.000 | 2660 | 105 |
| 16.2 | 0.000 | 0.000 | 0.000 | 0.000 | 0.000 | 0.000 | 0.000 | 0.000 | 0.000 | 0.000 | 0.000 | 0.000 | 0.000 | 0.000 | 0.013 | 0.000 | 794 | 31.5 |
| 17.0 | 0.003 | 0.000 | 0.000 | 0.000 | 0.000 | 0.000 | 0.000 | 0.000 | 0.000 | 0.000 | 0.000 | 0.000 | 0.000 | 0.000 | 0.000 | 0.000 | 98.8 | 2.75 |
| 17.2 | 0.083 | 0.000 | 0.000 | 0.003 | 0.000 | 0.000 | 0.001 | 0.000 | 0.000 | 0.001 | 0.000 | 0.000 | 0.001 | 0.001 | 0.011 | 0.000 | 373 | 10.5 |
| 17.4 | 0.501 | 0.002 | 0.001 | 0.020 | 0.001 | 0.002 | 0.004 | 0.000 | 0.000 | 0.006 | 0.001 | 0.002 | 0.007 | 0.003 | 0.076 | 0.001 | 838 | 23.7 |
| 17.6 | 0.786 | 0.003 | 0.001 | 0.046 | 0.002 | 0.002 | 0.008 | 0.001 | 0.001 | 0.010 | 0.002 | 0.003 | 0.008 | 0.005 | 0.127 | 0.001 | 1210 | 34.6 |
| 17.8 | 0.659 | 0.003 | 0.001 | 0.052 | 0.001 | 0.003 | 0.011 | 0.001 | 0.003 | 0.005 | 0.007 | 0.001 | 0.007 | 0.006 | 0.128 | 0.002 | 1260 | 36 |
| 18.0 | 0.581 | 0.004 | 0.001 | 0.046 | 0.001 | 0.002 | 0.008 | 0.001 | 0.010 | 0.001 | 0.023 | 0.000 | 0.004 | 0.003 | 0.073 | 0.001 | 999 | 28.3 |
| 18.2 | 0.330 | 0.002 | 0.000 | 0.028 | 0.000 | 0.001 | 0.003 | 0.000 | 0.009 | 0.000 | 0.020 | 0.000 | 0.001 | 0.000 | 0.011 | 0.000 | 593 | 16.3 |
| 18.4 | 0.064 | 0.000 | 0.000 | 0.006 | 0.000 | 0.000 | 0.001 | 0.000 | 0.002 | 0.000 | 0.004 | 0.000 | 0.000 | 0.000 | 0.001 | 0.000 | 244 | 6.47 |
| 18.6 | 0.003 | 0.000 | 0.000 | 0.000 | 0.000 | 0.000 | 0.000 | 0.000 | 0.000 | 0.000 | 0.000 | 0.000 | 0.000 | 0.000 | 0.000 | 0.000 | 64.2 | 1.66 |
| 25.6 | 0.000 | 0.000 | 0.000 | 0.000 | 0.000 | 0.013 | 0.000 | 0.000 | 0.000 | 0.000 | 0.000 | 0.000 | 0.000 | 0.000 | 0.000 | 0.000 | 134 | 9.32 |
| 25.8 | 0.000 | 0.000 | 0.000 | 0.000 | 0.000 | 0.193 | 0.000 | 0.000 | 0.000 | 0.000 | 0.000 | 0.000 | 0.000 | 0.000 | 0.000 | 0.000 | 362 | 25.1 |
| 26.0 | 0.002 | 0.000 | 0.000 | 0.000 | 0.000 | 0.560 | 0.000 | 0.000 | 0.000 | 0.000 | 0.000 | 0.000 | 0.000 | 0.000 | 0.000 | 0.000 | 536 | 37.2 |
| 26.2 | 0.001 | 0.000 | 0.000 | 0.000 | 0.000 | 0.326 | 0.000 | 0.000 | 0.000 | 0.000 | 0.000 | 0.000 | 0.000 | 0.000 | 0.000 | 0.000 | 439 | 30.4 |
| 26.4 | 0.000 | 0.000 | 0.000 | 0.000 | 0.000 | 0.037 | 0.000 | 0.000 | 0.000 | 0.000 | 0.000 | 0.000 | 0.000 | 0.000 | 0.000 | 0.000 | 198 | 13.7 |
| 26.6 | 0.000 | 0.000 | 0.000 | 0.000 | 0.000 | 0.001 | 0.000 | 0.000 | 0.000 | 0.000 | 0.000 | 0.000 | 0.000 | 0.000 | 0.000 | 0.000 | 49.2 | 3.41 |
| 33.0 | 0.000 | 0.000 | 0.004 | 0.000 | 0.000 | 0.000 | 0.000 | 0.000 | 0.000 | 0.000 | 0.000 | 0.000 | 0.000 | 0.000 | 0.000 | 0.000 | 127 | 7.98 |
| 33.2 | 0.000 | 0.000 | 0.114 | 0.000 | 0.000 | 0.000 | 0.000 | 0.000 | 0.000 | 0.000 | 0.000 | 0.000 | 0.000 | 0.000 | 0.000 | 0.000 | 405 | 25.4 |
| 33.4 | 0.000 | 0.000 | 0.545 | 0.000 | 0.000 | 0.000 | 0.000 | 0.000 | 0.000 | 0.000 | 0.000 | 0.000 | 0.000 | 0.000 | 0.000 | 0.000 | 699 | 43.8 |
| 33.6 | 0.000 | 0.000 | 0.445 | 0.000 | 0.000 | 0.000 | 0.000 | 0.000 | 0.000 | 0.000 | 0.000 | 0.000 | 0.000 | 0.000 | 0.000 | 0.000 | 651 | 40.8 |
| 33.8 | 0.000 | 0.000 | 0.062 | 0.000 | 0.000 | 0.000 | 0.000 | 0.000 | 0.000 | 0.000 | 0.000 | 0.000 | 0.000 | 0.000 | 0.000 | 0.000 | 332 | 20.8 |
| 34.0 | 0.000 | 0.000 | 0.001 | 0.000 | 0.000 | 0.000 | 0.000 | 0.000 | 0.000 | 0.000 | 0.000 | 0.000 | 0.000 | 0.000 | 0.000 | 0.000 | 126 | 7.91 |

The peaks at 1.5 keV are below. A peak's place in LAK is the energy that has the same share of the electrons above it.

| Phase | Binding energy (eV) | In LAK (eV) | Height (b/eV per atom) | Made of |
| --- | --- | --- | --- | --- |
| F1-1 | 1.0 ± <0.1 | 1.0 | 352 | Hg d 45%, O p 17%, Ba p 13% |
| F1-1 | 6.4 ± 0.1 | 6.5 | 3010 | Hg d 97% |
| F1-1 | 10.9 ± 0.1 | 11.0 | 1170 | Ba p 96% |
| F1-1 | 15.7 ± 0.2 | 15.9 | 5590 | Pb d 98% |
| F1-1 | 17.7 ± 0.4 | 18.1 | 1280 | O s 56%, Pb d 33% |
| F1-1 | 26.0 ± 0.1 | 26.1 | 536 | Ba s 100% |
| F1-1 | 33.5 ± 0.4 | 33.9 | 728 | Sr s 100% |

### Ba2PbO4, a competing phase

In r²SCAN, on a 7×7×4 mesh, the highest filled level is at 3.6424 eV. The settings and the last cycles are below, and then, as a sample of VASP's projections, those of the highest filled band at the first k-point. The atoms are 4 O, 2 Ba, 1 Pb, in that order.

```
ENCUT = 500
ISMEAR = 0
SIGMA = 0.03
METAGGA = R2SCAN
LORBIT = 1
RWIGS = 0.85 1.45 1.45

       N       E                     dE             d eps       ncg     rms          rms(c)
DAV:   7    -0.151152353836E+03    0.56455E-05   -0.11308E-04  7376   0.105E-01    0.164E-02
DAV:   8    -0.151152351983E+03    0.18529E-05   -0.23576E-05  5000   0.537E-02
   1 F= -.15115235E+03 E0= -.15115235E+03  d E =-.288569E-38

band    30 # energy    3.16304455 # occ.  2.00000000
ion      s     py     pz     px    dxy    dyz    dz2    dxz  x2-y2  fy3x2   fxyz   fyz2    fz3   fxz2   fzx2    fx3    tot
    1  0.000  0.005  0.000  0.029  0.000  0.000  0.000  0.000  0.000  0.000  0.000  0.000  0.000  0.000  0.000  0.000  0.034
    2  0.000  0.029  0.000  0.005  0.000  0.000  0.000  0.000  0.000  0.000  0.000  0.000  0.000  0.000  0.000  0.000  0.034
    3  0.000  0.145  0.000  0.143  0.000  0.000  0.000  0.000  0.000  0.000  0.000  0.000  0.000  0.000  0.000  0.000  0.288
    4  0.000  0.145  0.000  0.143  0.000  0.000  0.000  0.000  0.000  0.000  0.000  0.000  0.000  0.000  0.000  0.000  0.288
    5  0.000  0.002  0.000  0.002  0.000  0.001  0.000  0.001  0.000  0.001  0.000  0.001  0.000  0.001  0.000  0.001  0.009
    6  0.000  0.002  0.000  0.002  0.000  0.001  0.000  0.001  0.000  0.001  0.000  0.001  0.000  0.001  0.000  0.001  0.009
    7  0.000  0.000  0.000  0.000  0.000  0.000  0.000  0.000  0.000  0.002  0.000  0.006  0.000  0.006  0.000  0.002  0.016
tot    0.000  0.328  0.000  0.324  0.000  0.001  0.000  0.001  0.000  0.003  0.000  0.008  0.000  0.008  0.000  0.003  0.677
```

In LAK, on a 7×7×4 mesh, the highest filled level is at 3.8373 eV. The settings and the last cycles are below, and then, as a sample of VASP's projections, those of the highest filled band at the first k-point. The atoms are 4 O, 2 Ba, 1 Pb, in that order.

```
ENCUT = 500
ISMEAR = 0
SIGMA = 0.03
METAGGA = LAK
LORBIT = 1
RWIGS = 0.85 1.45 1.45

       N       E                     dE             d eps       ncg     rms          rms(c)
DAV:   9     0.913789728696E+02    0.77196E-05   -0.18730E-05  4912   0.616E-02    0.684E-03
DAV:  10     0.913789770254E+02    0.41558E-05   -0.37196E-06  3280   0.320E-02
   1 F= 0.91378977E+02 E0= 0.91378977E+02  d E =-.203558E-28

band    30 # energy    3.37791000 # occ.  2.00000000
ion      s     py     pz     px    dxy    dyz    dz2    dxz  x2-y2  fy3x2   fxyz   fyz2    fz3   fxz2   fzx2    fx3    tot
    1  0.000  0.004  0.000  0.028  0.000  0.000  0.000  0.000  0.000  0.000  0.000  0.000  0.000  0.000  0.000  0.000  0.032
    2  0.000  0.028  0.000  0.004  0.000  0.000  0.000  0.000  0.000  0.000  0.000  0.000  0.000  0.000  0.000  0.000  0.032
    3  0.000  0.144  0.000  0.144  0.000  0.000  0.000  0.000  0.000  0.000  0.000  0.000  0.000  0.000  0.000  0.000  0.289
    4  0.000  0.144  0.000  0.144  0.000  0.000  0.000  0.000  0.000  0.000  0.000  0.000  0.000  0.000  0.000  0.000  0.289
    5  0.000  0.002  0.000  0.002  0.000  0.001  0.000  0.001  0.000  0.001  0.000  0.001  0.000  0.001  0.000  0.001  0.008
    6  0.000  0.002  0.000  0.002  0.000  0.001  0.000  0.001  0.000  0.001  0.000  0.001  0.000  0.001  0.000  0.001  0.008
    7  0.000  0.000  0.000  0.000  0.000  0.000  0.000  0.000  0.000  0.002  0.000  0.006  0.000  0.006  0.000  0.002  0.016
tot    0.000  0.326  0.000  0.326  0.000  0.001  0.000  0.001  0.000  0.003  0.000  0.007  0.000  0.007  0.000  0.003  0.674
```

The filled states of r²SCAN, per eV and atom, summed from VASP's projections with a Gaussian of standard deviation 0.15 eV, and the two spectra in barns per eV and atom, are below. Rows with next to no filled states are left out.

| Binding energy (eV) | O s | O p | Ba s | Ba p | Ba d | Ba f | Pb s | Pb p | Pb d | Pb f | At 1.5 keV | At 6 keV |
| --- | --- | --- | --- | --- | --- | --- | --- | --- | --- | --- | --- | --- |
| -0.4 | 0.000 | 0.002 | 0.000 | 0.000 | 0.000 | 0.000 | 0.000 | 0.000 | 0.000 | 0.000 | 21.1 | 0.762 |
| -0.2 | 0.000 | 0.054 | 0.000 | 0.002 | 0.001 | 0.000 | 0.000 | 0.000 | 0.006 | 0.000 | 73.6 | 2.62 |
| 0.0 | 0.000 | 0.313 | 0.001 | 0.010 | 0.005 | 0.001 | 0.000 | 0.001 | 0.030 | 0.001 | 156 | 5.43 |
| 0.2 | 0.001 | 0.689 | 0.001 | 0.018 | 0.008 | 0.004 | 0.001 | 0.003 | 0.035 | 0.005 | 223 | 7.45 |
| 0.4 | 0.001 | 0.972 | 0.001 | 0.025 | 0.012 | 0.006 | 0.001 | 0.005 | 0.023 | 0.011 | 247 | 7.89 |
| 0.6 | 0.001 | 1.014 | 0.001 | 0.027 | 0.019 | 0.006 | 0.001 | 0.007 | 0.016 | 0.014 | 240 | 7.46 |
| 0.8 | 0.001 | 0.865 | 0.001 | 0.026 | 0.022 | 0.004 | 0.001 | 0.008 | 0.010 | 0.013 | 226 | 6.98 |
| 1.0 | 0.001 | 0.764 | 0.002 | 0.026 | 0.023 | 0.004 | 0.000 | 0.008 | 0.010 | 0.011 | 225 | 7.1 |
| 1.2 | 0.002 | 0.837 | 0.002 | 0.025 | 0.030 | 0.004 | 0.001 | 0.012 | 0.015 | 0.013 | 242 | 7.88 |
| 1.4 | 0.003 | 0.814 | 0.003 | 0.026 | 0.030 | 0.003 | 0.003 | 0.017 | 0.022 | 0.011 | 254 | 8.68 |
| 1.6 | 0.004 | 0.599 | 0.004 | 0.025 | 0.019 | 0.002 | 0.003 | 0.019 | 0.021 | 0.007 | 241 | 8.79 |
| 1.8 | 0.005 | 0.454 | 0.007 | 0.022 | 0.012 | 0.001 | 0.004 | 0.019 | 0.018 | 0.004 | 205 | 7.94 |
| 2.0 | 0.004 | 0.290 | 0.005 | 0.013 | 0.008 | 0.001 | 0.004 | 0.017 | 0.014 | 0.002 | 155 | 6.34 |
| 2.2 | 0.003 | 0.129 | 0.002 | 0.007 | 0.004 | 0.000 | 0.005 | 0.017 | 0.005 | 0.001 | 119 | 5.23 |
| 2.4 | 0.005 | 0.192 | 0.002 | 0.012 | 0.007 | 0.001 | 0.008 | 0.036 | 0.003 | 0.001 | 118 | 5.48 |
| 2.6 | 0.007 | 0.263 | 0.004 | 0.013 | 0.009 | 0.001 | 0.008 | 0.051 | 0.004 | 0.001 | 125 | 5.96 |
| 2.8 | 0.006 | 0.203 | 0.003 | 0.007 | 0.006 | 0.001 | 0.006 | 0.043 | 0.004 | 0.001 | 116 | 5.61 |
| 3.0 | 0.005 | 0.163 | 0.002 | 0.003 | 0.003 | 0.001 | 0.006 | 0.042 | 0.008 | 0.001 | 97.3 | 4.73 |
| 3.2 | 0.003 | 0.106 | 0.000 | 0.002 | 0.001 | 0.000 | 0.004 | 0.030 | 0.007 | 0.001 | 71.3 | 3.49 |
| 3.4 | 0.001 | 0.042 | 0.000 | 0.001 | 0.001 | 0.000 | 0.001 | 0.013 | 0.003 | 0.001 | 44.2 | 2.19 |
| 3.6 | 0.001 | 0.028 | 0.000 | 0.001 | 0.000 | 0.000 | 0.003 | 0.009 | 0.001 | 0.000 | 29 | 1.5 |
| 3.8 | 0.002 | 0.021 | 0.000 | 0.001 | 0.000 | 0.000 | 0.006 | 0.007 | 0.001 | 0.000 | 28.6 | 1.58 |
| 4.0 | 0.001 | 0.079 | 0.000 | 0.002 | 0.001 | 0.000 | 0.003 | 0.030 | 0.000 | 0.002 | 34.7 | 1.97 |
| 4.2 | 0.000 | 0.088 | 0.000 | 0.003 | 0.001 | 0.000 | 0.000 | 0.034 | 0.000 | 0.002 | 31.9 | 1.82 |
| 4.4 | 0.000 | 0.019 | 0.000 | 0.001 | 0.000 | 0.000 | 0.000 | 0.007 | 0.000 | 0.000 | 18 | 1.03 |
| 4.6 | 0.000 | 0.001 | 0.000 | 0.000 | 0.000 | 0.000 | 0.000 | 0.000 | 0.000 | 0.000 | 7.7 | 0.444 |
| 4.8 | 0.000 | 0.002 | 0.000 | 0.000 | 0.000 | 0.000 | 0.002 | 0.000 | 0.000 | 0.000 | 8.85 | 0.525 |
| 5.0 | 0.003 | 0.014 | 0.000 | 0.001 | 0.000 | 0.000 | 0.013 | 0.003 | 0.001 | 0.000 | 15.8 | 0.943 |
| 5.2 | 0.003 | 0.016 | 0.000 | 0.001 | 0.000 | 0.000 | 0.015 | 0.004 | 0.001 | 0.000 | 18.5 | 1.1 |
| 5.4 | 0.001 | 0.004 | 0.000 | 0.000 | 0.000 | 0.000 | 0.004 | 0.001 | 0.000 | 0.000 | 19.8 | 1.18 |
| 5.6 | 0.003 | 0.012 | 0.000 | 0.001 | 0.000 | 0.000 | 0.015 | 0.002 | 0.001 | 0.000 | 32.2 | 1.92 |
| 5.8 | 0.008 | 0.035 | 0.000 | 0.003 | 0.000 | 0.000 | 0.044 | 0.006 | 0.002 | 0.001 | 49.8 | 2.95 |
| 6.0 | 0.008 | 0.028 | 0.000 | 0.002 | 0.000 | 0.000 | 0.039 | 0.003 | 0.003 | 0.000 | 55.4 | 3.27 |
| 6.2 | 0.005 | 0.017 | 0.000 | 0.001 | 0.000 | 0.000 | 0.027 | 0.001 | 0.002 | 0.000 | 52.7 | 3.13 |
| 6.4 | 0.006 | 0.027 | 0.000 | 0.002 | 0.000 | 0.000 | 0.036 | 0.004 | 0.001 | 0.000 | 56.6 | 3.43 |
| 6.6 | 0.009 | 0.038 | 0.000 | 0.003 | 0.000 | 0.000 | 0.051 | 0.006 | 0.001 | 0.001 | 64.4 | 3.94 |
| 6.8 | 0.009 | 0.036 | 0.000 | 0.003 | 0.000 | 0.000 | 0.053 | 0.004 | 0.002 | 0.000 | 62.4 | 3.82 |
| 7.0 | 0.005 | 0.020 | 0.000 | 0.002 | 0.000 | 0.000 | 0.030 | 0.002 | 0.001 | 0.000 | 49.6 | 3.05 |
| 7.2 | 0.003 | 0.015 | 0.000 | 0.001 | 0.000 | 0.000 | 0.024 | 0.002 | 0.000 | 0.000 | 41.3 | 2.57 |
| 7.4 | 0.004 | 0.019 | 0.000 | 0.002 | 0.000 | 0.000 | 0.031 | 0.002 | 0.001 | 0.000 | 45.8 | 2.86 |
| 7.6 | 0.007 | 0.030 | 0.000 | 0.003 | 0.000 | 0.000 | 0.051 | 0.002 | 0.002 | 0.000 | 52.4 | 3.26 |
| 7.8 | 0.005 | 0.021 | 0.000 | 0.003 | 0.000 | 0.000 | 0.036 | 0.001 | 0.001 | 0.000 | 48.5 | 3 |
| 8.0 | 0.004 | 0.015 | 0.000 | 0.002 | 0.000 | 0.000 | 0.028 | 0.000 | 0.001 | 0.000 | 35.5 | 2.19 |
| 8.2 | 0.002 | 0.007 | 0.000 | 0.001 | 0.000 | 0.000 | 0.013 | 0.000 | 0.001 | 0.000 | 20.2 | 1.24 |
| 8.4 | 0.000 | 0.001 | 0.000 | 0.000 | 0.000 | 0.000 | 0.001 | 0.000 | 0.000 | 0.000 | 7.66 | 0.47 |
| 10.0 | 0.000 | 0.000 | 0.000 | 0.011 | 0.000 | 0.000 | 0.000 | 0.000 | 0.000 | 0.000 | 213 | 10.4 |
| 10.2 | 0.004 | 0.003 | 0.000 | 0.211 | 0.000 | 0.000 | 0.001 | 0.000 | 0.001 | 0.000 | 792 | 38.8 |
| 10.4 | 0.025 | 0.012 | 0.000 | 1.165 | 0.000 | 0.000 | 0.004 | 0.001 | 0.006 | 0.001 | 1810 | 88.6 |
| 10.6 | 0.047 | 0.019 | 0.000 | 2.208 | 0.000 | 0.000 | 0.004 | 0.002 | 0.011 | 0.001 | 2630 | 129 |
| 10.8 | 0.041 | 0.022 | 0.000 | 1.957 | 0.000 | 0.000 | 0.003 | 0.002 | 0.013 | 0.001 | 2530 | 124 |
| 11.0 | 0.019 | 0.015 | 0.000 | 0.998 | 0.000 | 0.000 | 0.002 | 0.001 | 0.009 | 0.001 | 1650 | 80.6 |
| 11.2 | 0.003 | 0.004 | 0.000 | 0.217 | 0.000 | 0.000 | 0.001 | 0.000 | 0.002 | 0.000 | 718 | 35.1 |
| 11.4 | 0.000 | 0.000 | 0.000 | 0.015 | 0.000 | 0.000 | 0.000 | 0.000 | 0.000 | 0.000 | 202 | 9.9 |
| 13.0 | 0.001 | 0.000 | 0.000 | 0.000 | 0.000 | 0.000 | 0.000 | 0.000 | 0.001 | 0.000 | 32 | 1.2 |
| 13.2 | 0.005 | 0.000 | 0.000 | 0.000 | 0.000 | 0.000 | 0.000 | 0.000 | 0.013 | 0.000 | 117 | 4.41 |
| 13.4 | 0.021 | 0.000 | 0.000 | 0.001 | 0.000 | 0.000 | 0.000 | 0.000 | 0.050 | 0.000 | 317 | 12 |
| 13.6 | 0.057 | 0.002 | 0.000 | 0.003 | 0.000 | 0.000 | 0.001 | 0.001 | 0.138 | 0.000 | 633 | 23.9 |
| 13.8 | 0.109 | 0.005 | 0.000 | 0.007 | 0.000 | 0.000 | 0.001 | 0.001 | 0.264 | 0.000 | 900 | 34 |
| 14.0 | 0.097 | 0.005 | 0.000 | 0.008 | 0.000 | 0.000 | 0.000 | 0.001 | 0.237 | 0.000 | 930 | 35.2 |
| 14.2 | 0.057 | 0.004 | 0.000 | 0.005 | 0.000 | 0.000 | 0.001 | 0.001 | 0.149 | 0.000 | 837 | 31.8 |
| 14.4 | 0.071 | 0.006 | 0.000 | 0.005 | 0.000 | 0.000 | 0.002 | 0.002 | 0.205 | 0.000 | 795 | 30.4 |
| 14.6 | 0.060 | 0.007 | 0.000 | 0.004 | 0.000 | 0.000 | 0.002 | 0.002 | 0.193 | 0.000 | 766 | 29.5 |
| 14.8 | 0.027 | 0.003 | 0.000 | 0.002 | 0.000 | 0.000 | 0.001 | 0.001 | 0.099 | 0.000 | 1040 | 40.6 |
| 15.0 | 0.014 | 0.004 | 0.000 | 0.001 | 0.000 | 0.000 | 0.002 | 0.001 | 0.241 | 0.000 | 2450 | 97 |
| 15.2 | 0.029 | 0.012 | 0.000 | 0.005 | 0.000 | 0.000 | 0.004 | 0.001 | 1.506 | 0.000 | 4730 | 188 |
| 15.4 | 0.020 | 0.012 | 0.000 | 0.005 | 0.000 | 0.000 | 0.002 | 0.001 | 2.168 | 0.000 | 5390 | 214 |
| 15.6 | 0.006 | 0.005 | 0.000 | 0.002 | 0.000 | 0.000 | 0.000 | 0.000 | 0.678 | 0.000 | 3470 | 138 |
| 15.8 | 0.002 | 0.001 | 0.000 | 0.000 | 0.000 | 0.000 | 0.000 | 0.000 | 0.069 | 0.000 | 1280 | 50.6 |
| 16.0 | 0.000 | 0.000 | 0.000 | 0.000 | 0.000 | 0.000 | 0.000 | 0.000 | 0.004 | 0.000 | 293 | 11.3 |
| 16.2 | 0.011 | 0.000 | 0.000 | 0.000 | 0.000 | 0.000 | 0.000 | 0.000 | 0.000 | 0.000 | 131 | 3.53 |
| 16.4 | 0.181 | 0.000 | 0.001 | 0.005 | 0.000 | 0.000 | 0.000 | 0.005 | 0.000 | 0.001 | 257 | 5.77 |
| 16.6 | 0.520 | 0.001 | 0.002 | 0.014 | 0.001 | 0.000 | 0.000 | 0.015 | 0.000 | 0.004 | 372 | 8.36 |
| 16.8 | 0.263 | 0.000 | 0.001 | 0.007 | 0.001 | 0.000 | 0.000 | 0.008 | 0.000 | 0.002 | 313 | 7.25 |
| 17.0 | 0.026 | 0.000 | 0.000 | 0.001 | 0.000 | 0.000 | 0.000 | 0.001 | 0.001 | 0.000 | 251 | 6.79 |
| 17.2 | 0.084 | 0.001 | 0.001 | 0.001 | 0.000 | 0.000 | 0.003 | 0.001 | 0.025 | 0.000 | 467 | 14.4 |
| 17.4 | 0.485 | 0.004 | 0.003 | 0.008 | 0.001 | 0.000 | 0.017 | 0.009 | 0.146 | 0.002 | 860 | 26.9 |
| 17.6 | 0.573 | 0.004 | 0.002 | 0.010 | 0.001 | 0.000 | 0.016 | 0.012 | 0.172 | 0.003 | 985 | 30.8 |
| 17.8 | 0.230 | 0.001 | 0.001 | 0.004 | 0.000 | 0.000 | 0.005 | 0.006 | 0.069 | 0.002 | 795 | 24.9 |
| 18.0 | 0.259 | 0.001 | 0.001 | 0.003 | 0.000 | 0.000 | 0.007 | 0.007 | 0.082 | 0.002 | 652 | 20.7 |
| 18.2 | 0.213 | 0.001 | 0.001 | 0.003 | 0.000 | 0.000 | 0.008 | 0.004 | 0.082 | 0.001 | 662 | 21.4 |
| 18.4 | 0.310 | 0.000 | 0.001 | 0.004 | 0.000 | 0.000 | 0.015 | 0.002 | 0.137 | 0.001 | 668 | 21.8 |
| 18.6 | 0.196 | 0.000 | 0.001 | 0.002 | 0.000 | 0.000 | 0.011 | 0.001 | 0.087 | 0.000 | 498 | 16.4 |
| 18.8 | 0.032 | 0.000 | 0.000 | 0.000 | 0.000 | 0.000 | 0.002 | 0.000 | 0.014 | 0.000 | 231 | 7.61 |
| 19.0 | 0.001 | 0.000 | 0.000 | 0.000 | 0.000 | 0.000 | 0.000 | 0.000 | 0.001 | 0.000 | 62.5 | 2.06 |
| 25.4 | 0.000 | 0.000 | 0.006 | 0.000 | 0.000 | 0.000 | 0.000 | 0.000 | 0.000 | 0.000 | 180 | 12.5 |
| 25.6 | 0.000 | 0.000 | 0.189 | 0.000 | 0.000 | 0.000 | 0.000 | 0.000 | 0.000 | 0.000 | 612 | 42.5 |
| 25.8 | 0.002 | 0.000 | 1.049 | 0.000 | 0.000 | 0.000 | 0.000 | 0.000 | 0.000 | 0.000 | 1140 | 79.1 |
| 26.0 | 0.002 | 0.000 | 1.110 | 0.000 | 0.000 | 0.000 | 0.000 | 0.000 | 0.000 | 0.000 | 1170 | 80.9 |
| 26.2 | 0.001 | 0.000 | 0.229 | 0.000 | 0.000 | 0.000 | 0.000 | 0.000 | 0.000 | 0.000 | 655 | 45.4 |
| 26.4 | 0.000 | 0.000 | 0.009 | 0.000 | 0.000 | 0.000 | 0.000 | 0.000 | 0.000 | 0.000 | 202 | 14 |

The peaks at 1.5 keV are below. A peak's place in LAK is the energy that has the same share of the electrons above it.

| Phase | Binding energy (eV) | In LAK (eV) | Height (b/eV per atom) | Made of |
| --- | --- | --- | --- | --- |
| Ba2PbO4 | 0.4 ± <0.1 | 0.4 | 247 | Pb d 38%, O p 28%, Ba p 25% |
| Ba2PbO4 | 1.4 ± <0.1 | 1.4 | 254 | Pb d 29%, Ba p 27%, O p 24%, Ba d 11% |
| Ba2PbO4 | 6.7 ± 0.1 | 6.6 | 65.2 | Pb s 61%, O s 13% |
| Ba2PbO4 | 10.7 ± 0.1 | 10.8 | 2710 | Ba p 97% |
| Ba2PbO4 | 13.9 ± 0.3 | 14.2 | 946 | Pb d 88%, O s 10% |
| Ba2PbO4 | 15.3 ± 0.2 | 15.5 | 5420 | Pb d 99% |
| Ba2PbO4 | 16.6 ± 0.5 | 17.1 | 372 | O s 92% |
| Ba2PbO4 | 17.6 ± 0.4 | 18.0 | 985 | Pb d 49%, O s 46% |
| Ba2PbO4 | 18.3 ± 0.4 | 18.7 | 679 | Pb d 57%, O s 40% |
| Ba2PbO4 | 25.9 ± 0.1 | 26.0 | 1240 | Ba s 100% |

### Sr2PbO4, a competing phase

In r²SCAN, on a 8×5×3 mesh, the highest filled level is at 2.8053 eV. The settings and the last cycles are below, and then, as a sample of VASP's projections, those of the highest filled band at the first k-point. The atoms are 8 O, 4 Sr, 2 Pb, in that order.

```
ENCUT = 500
ISMEAR = 0
SIGMA = 0.03
METAGGA = R2SCAN
LORBIT = 1
RWIGS = 0.85 1.45 1.45

       N       E                     dE             d eps       ncg     rms          rms(c)
DAV:   7    -0.271338436114E+03   -0.14739E-04   -0.28428E-04  6453   0.108E-01    0.238E-02
DAV:   8    -0.271338445467E+03   -0.93530E-05   -0.15447E-05  3168   0.452E-02
   1 F= -.27133845E+03 E0= -.27133845E+03  d E =-.127636E-32

band    60 # energy    2.60225181 # occ.  2.00000000
ion      s     py     pz     px    dxy    dyz    dz2    dxz  x2-y2  fy3x2   fxyz   fyz2    fz3   fxz2   fzx2    fx3    tot
    1  0.000  0.000  0.009  0.000  0.000  0.000  0.000  0.000  0.000  0.000  0.000  0.000  0.000  0.000  0.000  0.000  0.009
    2  0.000  0.000  0.009  0.000  0.000  0.000  0.000  0.000  0.000  0.000  0.000  0.000  0.000  0.000  0.000  0.000  0.009
    3  0.000  0.000  0.009  0.000  0.000  0.000  0.000  0.000  0.000  0.000  0.000  0.000  0.000  0.000  0.000  0.000  0.009
    4  0.000  0.000  0.009  0.000  0.000  0.000  0.000  0.000  0.000  0.000  0.000  0.000  0.000  0.000  0.000  0.000  0.009
    5  0.000  0.000  0.158  0.000  0.000  0.000  0.000  0.000  0.000  0.000  0.000  0.000  0.000  0.000  0.000  0.000  0.158
    6  0.000  0.000  0.158  0.000  0.000  0.000  0.000  0.000  0.000  0.000  0.000  0.000  0.000  0.000  0.000  0.000  0.158
    7  0.000  0.000  0.158  0.000  0.000  0.000  0.000  0.000  0.000  0.000  0.000  0.000  0.000  0.000  0.000  0.000  0.158
    8  0.000  0.000  0.158  0.000  0.000  0.000  0.000  0.000  0.000  0.000  0.000  0.000  0.000  0.000  0.000  0.000  0.158
    9  0.000  0.000  0.000  0.000  0.000  0.000  0.000  0.000  0.000  0.000  0.000  0.000  0.000  0.000  0.000  0.000  0.001
   10  0.000  0.000  0.000  0.000  0.000  0.000  0.000  0.000  0.000  0.000  0.000  0.000  0.000  0.000  0.000  0.000  0.001
   11  0.000  0.000  0.000  0.000  0.000  0.000  0.000  0.000  0.000  0.000  0.000  0.000  0.000  0.000  0.000  0.000  0.001
   12  0.000  0.000  0.000  0.000  0.000  0.000  0.000  0.000  0.000  0.000  0.000  0.000  0.000  0.000  0.000  0.000  0.001
   13  0.000  0.000  0.000  0.000  0.000  0.006  0.000  0.022  0.000  0.000  0.000  0.000  0.000  0.000  0.000  0.000  0.028
   14  0.000  0.000  0.000  0.000  0.000  0.006  0.000  0.022  0.000  0.000  0.000  0.000  0.000  0.000  0.000  0.000  0.028
tot    0.000  0.000  0.668  0.000  0.000  0.013  0.000  0.044  0.000  0.000  0.001  0.000  0.000  0.000  0.001  0.000  0.727
```

In LAK, on a 8×5×3 mesh, the highest filled level is at 3.0033 eV. The settings and the last cycles are below, and then, as a sample of VASP's projections, those of the highest filled band at the first k-point. The atoms are 8 O, 4 Sr, 2 Pb, in that order.

```
ENCUT = 500
ISMEAR = 0
SIGMA = 0.03
METAGGA = LAK
LORBIT = 1
RWIGS = 0.85 1.45 1.45

       N       E                     dE             d eps       ncg     rms          rms(c)
DAV:  12     0.995151052288E+02    0.12885E-03   -0.99218E-05  4872   0.711E-02    0.306E-01
DAV:  13     0.995151149420E+02    0.97131E-05   -0.90088E-06  3000   0.324E-02
   1 F= 0.99515115E+02 E0= 0.99515115E+02  d E =-.213742E-29

band    60 # energy    2.79654659 # occ.  2.00000000
ion      s     py     pz     px    dxy    dyz    dz2    dxz  x2-y2  fy3x2   fxyz   fyz2    fz3   fxz2   fzx2    fx3    tot
    1  0.000  0.000  0.009  0.000  0.000  0.000  0.000  0.000  0.000  0.000  0.000  0.000  0.000  0.000  0.000  0.000  0.009
    2  0.000  0.000  0.009  0.000  0.000  0.000  0.000  0.000  0.000  0.000  0.000  0.000  0.000  0.000  0.000  0.000  0.009
    3  0.000  0.000  0.009  0.000  0.000  0.000  0.000  0.000  0.000  0.000  0.000  0.000  0.000  0.000  0.000  0.000  0.009
    4  0.000  0.000  0.009  0.000  0.000  0.000  0.000  0.000  0.000  0.000  0.000  0.000  0.000  0.000  0.000  0.000  0.009
    5  0.000  0.000  0.158  0.000  0.000  0.000  0.000  0.000  0.000  0.000  0.000  0.000  0.000  0.000  0.000  0.000  0.158
    6  0.000  0.000  0.158  0.000  0.000  0.000  0.000  0.000  0.000  0.000  0.000  0.000  0.000  0.000  0.000  0.000  0.158
    7  0.000  0.000  0.158  0.000  0.000  0.000  0.000  0.000  0.000  0.000  0.000  0.000  0.000  0.000  0.000  0.000  0.158
    8  0.000  0.000  0.158  0.000  0.000  0.000  0.000  0.000  0.000  0.000  0.000  0.000  0.000  0.000  0.000  0.000  0.158
    9  0.000  0.000  0.000  0.000  0.000  0.000  0.000  0.000  0.000  0.000  0.000  0.000  0.000  0.000  0.000  0.000  0.001
   10  0.000  0.000  0.000  0.000  0.000  0.000  0.000  0.000  0.000  0.000  0.000  0.000  0.000  0.000  0.000  0.000  0.001
   11  0.000  0.000  0.000  0.000  0.000  0.000  0.000  0.000  0.000  0.000  0.000  0.000  0.000  0.000  0.000  0.000  0.001
   12  0.000  0.000  0.000  0.000  0.000  0.000  0.000  0.000  0.000  0.000  0.000  0.000  0.000  0.000  0.000  0.000  0.001
   13  0.000  0.000  0.000  0.000  0.000  0.005  0.000  0.021  0.000  0.000  0.000  0.000  0.000  0.000  0.000  0.000  0.027
   14  0.000  0.000  0.000  0.000  0.000  0.005  0.000  0.021  0.000  0.000  0.000  0.000  0.000  0.000  0.000  0.000  0.027
tot    0.000  0.000  0.667  0.000  0.000  0.013  0.000  0.043  0.000  0.000  0.001  0.000  0.000  0.000  0.001  0.000  0.725
```

The filled states of r²SCAN, per eV and atom, summed from VASP's projections with a Gaussian of standard deviation 0.15 eV, and the two spectra in barns per eV and atom, are below. Rows with next to no filled states are left out.

| Binding energy (eV) | O s | O p | Sr s | Sr p | Sr d | Sr f | Pb s | Pb p | Pb d | Pb f | At 1.5 keV | At 6 keV |
| --- | --- | --- | --- | --- | --- | --- | --- | --- | --- | --- | --- | --- |
| -0.4 | 0.000 | 0.001 | 0.000 | 0.000 | 0.000 | 0.000 | 0.000 | 0.000 | 0.000 | 0.000 | 9.37 | 0.297 |
| -0.2 | 0.000 | 0.023 | 0.000 | 0.000 | 0.000 | 0.000 | 0.000 | 0.000 | 0.002 | 0.000 | 43.9 | 1.37 |
| 0.0 | 0.000 | 0.233 | 0.000 | 0.003 | 0.004 | 0.001 | 0.001 | 0.000 | 0.017 | 0.001 | 126 | 3.81 |
| 0.2 | 0.001 | 0.784 | 0.001 | 0.013 | 0.014 | 0.003 | 0.002 | 0.002 | 0.045 | 0.005 | 228 | 6.65 |
| 0.4 | 0.001 | 1.173 | 0.001 | 0.027 | 0.025 | 0.006 | 0.001 | 0.004 | 0.043 | 0.010 | 285 | 7.81 |
| 0.6 | 0.001 | 1.149 | 0.001 | 0.034 | 0.036 | 0.007 | 0.001 | 0.005 | 0.023 | 0.012 | 279 | 7.09 |
| 0.8 | 0.001 | 1.078 | 0.002 | 0.037 | 0.048 | 0.005 | 0.001 | 0.006 | 0.015 | 0.012 | 251 | 6.04 |
| 1.0 | 0.001 | 0.935 | 0.005 | 0.030 | 0.051 | 0.004 | 0.001 | 0.008 | 0.013 | 0.011 | 217 | 5.26 |
| 1.2 | 0.002 | 0.696 | 0.008 | 0.019 | 0.039 | 0.003 | 0.001 | 0.009 | 0.011 | 0.008 | 174 | 4.52 |
| 1.4 | 0.002 | 0.416 | 0.010 | 0.011 | 0.018 | 0.002 | 0.000 | 0.008 | 0.008 | 0.004 | 133 | 3.84 |
| 1.6 | 0.002 | 0.315 | 0.012 | 0.008 | 0.011 | 0.001 | 0.000 | 0.008 | 0.008 | 0.003 | 108 | 3.51 |
| 1.8 | 0.002 | 0.286 | 0.012 | 0.006 | 0.010 | 0.001 | 0.000 | 0.014 | 0.006 | 0.003 | 101 | 3.64 |
| 2.0 | 0.002 | 0.308 | 0.009 | 0.005 | 0.011 | 0.001 | 0.000 | 0.031 | 0.005 | 0.003 | 105 | 4.17 |
| 2.2 | 0.003 | 0.354 | 0.006 | 0.006 | 0.012 | 0.001 | 0.001 | 0.053 | 0.005 | 0.003 | 110 | 4.64 |
| 2.4 | 0.003 | 0.279 | 0.003 | 0.004 | 0.009 | 0.001 | 0.001 | 0.051 | 0.004 | 0.002 | 106 | 4.69 |
| 2.6 | 0.003 | 0.221 | 0.001 | 0.005 | 0.008 | 0.001 | 0.001 | 0.047 | 0.003 | 0.001 | 108 | 4.89 |
| 2.8 | 0.006 | 0.321 | 0.002 | 0.009 | 0.013 | 0.001 | 0.001 | 0.072 | 0.003 | 0.002 | 120 | 5.47 |
| 3.0 | 0.007 | 0.358 | 0.002 | 0.010 | 0.015 | 0.001 | 0.000 | 0.083 | 0.002 | 0.002 | 113 | 5.17 |
| 3.2 | 0.003 | 0.163 | 0.001 | 0.004 | 0.007 | 0.000 | 0.000 | 0.040 | 0.001 | 0.001 | 73.1 | 3.39 |
| 3.4 | 0.000 | 0.031 | 0.000 | 0.001 | 0.001 | 0.000 | 0.000 | 0.008 | 0.000 | 0.000 | 30.6 | 1.44 |
| 3.6 | 0.000 | 0.002 | 0.000 | 0.000 | 0.000 | 0.000 | 0.000 | 0.001 | 0.000 | 0.000 | 8.11 | 0.387 |
| 5.4 | 0.000 | 0.001 | 0.000 | 0.000 | 0.000 | 0.000 | 0.001 | 0.000 | 0.000 | 0.000 | 14.9 | 0.909 |
| 5.6 | 0.005 | 0.012 | 0.000 | 0.000 | 0.000 | 0.000 | 0.023 | 0.000 | 0.000 | 0.000 | 47.6 | 2.91 |
| 5.8 | 0.020 | 0.048 | 0.000 | 0.002 | 0.001 | 0.000 | 0.093 | 0.000 | 0.001 | 0.000 | 92.1 | 5.69 |
| 6.0 | 0.023 | 0.060 | 0.000 | 0.002 | 0.001 | 0.000 | 0.117 | 0.000 | 0.001 | 0.000 | 119 | 7.48 |
| 6.2 | 0.017 | 0.053 | 0.000 | 0.001 | 0.001 | 0.000 | 0.107 | 0.000 | 0.000 | 0.000 | 121 | 7.82 |
| 6.4 | 0.014 | 0.053 | 0.000 | 0.001 | 0.001 | 0.000 | 0.110 | 0.000 | 0.000 | 0.000 | 113 | 7.44 |
| 6.6 | 0.010 | 0.051 | 0.000 | 0.001 | 0.001 | 0.000 | 0.105 | 0.000 | 0.000 | 0.000 | 91.7 | 6.16 |
| 6.8 | 0.004 | 0.024 | 0.000 | 0.000 | 0.001 | 0.000 | 0.050 | 0.000 | 0.000 | 0.000 | 56.4 | 3.82 |
| 7.0 | 0.001 | 0.005 | 0.000 | 0.000 | 0.000 | 0.000 | 0.009 | 0.000 | 0.000 | 0.000 | 23.4 | 1.59 |
| 7.2 | 0.000 | 0.000 | 0.000 | 0.000 | 0.000 | 0.000 | 0.001 | 0.000 | 0.000 | 0.000 | 6.18 | 0.422 |
| 12.8 | 0.001 | 0.000 | 0.000 | 0.001 | 0.000 | 0.000 | 0.000 | 0.000 | 0.001 | 0.000 | 63.8 | 2.17 |
| 13.0 | 0.013 | 0.000 | 0.000 | 0.017 | 0.000 | 0.000 | 0.000 | 0.000 | 0.013 | 0.000 | 246 | 8.39 |
| 13.2 | 0.063 | 0.001 | 0.000 | 0.097 | 0.000 | 0.000 | 0.001 | 0.000 | 0.071 | 0.000 | 621 | 21.2 |
| 13.4 | 0.143 | 0.002 | 0.000 | 0.234 | 0.001 | 0.000 | 0.003 | 0.001 | 0.172 | 0.000 | 1080 | 36.6 |
| 13.6 | 0.163 | 0.003 | 0.000 | 0.317 | 0.001 | 0.000 | 0.003 | 0.001 | 0.198 | 0.000 | 1420 | 47.5 |
| 13.8 | 0.138 | 0.003 | 0.000 | 0.500 | 0.001 | 0.000 | 0.002 | 0.002 | 0.127 | 0.001 | 1720 | 55.8 |
| 14.0 | 0.121 | 0.005 | 0.000 | 0.901 | 0.001 | 0.000 | 0.002 | 0.003 | 0.082 | 0.001 | 2170 | 68.9 |
| 14.2 | 0.097 | 0.008 | 0.000 | 1.402 | 0.001 | 0.000 | 0.003 | 0.002 | 0.093 | 0.001 | 2660 | 84.6 |
| 14.4 | 0.069 | 0.009 | 0.000 | 1.449 | 0.001 | 0.000 | 0.002 | 0.002 | 0.134 | 0.000 | 2890 | 93.3 |
| 14.6 | 0.050 | 0.009 | 0.000 | 1.019 | 0.001 | 0.000 | 0.001 | 0.001 | 0.214 | 0.000 | 2930 | 98.8 |
| 14.8 | 0.038 | 0.010 | 0.000 | 0.679 | 0.000 | 0.000 | 0.000 | 0.001 | 0.358 | 0.000 | 3480 | 126 |
| 15.0 | 0.025 | 0.010 | 0.000 | 0.416 | 0.000 | 0.000 | 0.000 | 0.001 | 0.944 | 0.000 | 4960 | 189 |
| 15.2 | 0.016 | 0.011 | 0.000 | 0.203 | 0.000 | 0.000 | 0.000 | 0.000 | 2.147 | 0.000 | 6040 | 236 |
| 15.4 | 0.006 | 0.007 | 0.000 | 0.083 | 0.000 | 0.000 | 0.000 | 0.000 | 1.445 | 0.000 | 4800 | 189 |
| 15.6 | 0.001 | 0.001 | 0.000 | 0.011 | 0.000 | 0.000 | 0.000 | 0.000 | 0.209 | 0.000 | 2250 | 88.7 |
| 15.8 | 0.000 | 0.000 | 0.000 | 0.000 | 0.000 | 0.000 | 0.000 | 0.000 | 0.006 | 0.000 | 596 | 23.6 |
| 16.4 | 0.002 | 0.000 | 0.000 | 0.000 | 0.000 | 0.000 | 0.000 | 0.000 | 0.000 | 0.000 | 35.7 | 0.889 |
| 16.6 | 0.037 | 0.000 | 0.000 | 0.003 | 0.000 | 0.000 | 0.000 | 0.001 | 0.002 | 0.000 | 138 | 3.49 |
| 16.8 | 0.187 | 0.000 | 0.000 | 0.017 | 0.001 | 0.000 | 0.000 | 0.005 | 0.014 | 0.001 | 353 | 9.17 |
| 17.0 | 0.397 | 0.001 | 0.001 | 0.039 | 0.002 | 0.000 | 0.002 | 0.010 | 0.039 | 0.002 | 648 | 17.3 |
| 17.2 | 0.530 | 0.002 | 0.002 | 0.066 | 0.002 | 0.000 | 0.005 | 0.013 | 0.064 | 0.003 | 934 | 25.7 |
| 17.4 | 0.627 | 0.002 | 0.002 | 0.095 | 0.002 | 0.000 | 0.009 | 0.013 | 0.103 | 0.003 | 1090 | 31 |
| 17.6 | 0.486 | 0.002 | 0.001 | 0.071 | 0.001 | 0.000 | 0.010 | 0.007 | 0.127 | 0.002 | 1010 | 29.7 |
| 17.8 | 0.213 | 0.001 | 0.000 | 0.030 | 0.001 | 0.000 | 0.006 | 0.002 | 0.070 | 0.000 | 812 | 24.8 |
| 18.0 | 0.246 | 0.003 | 0.001 | 0.036 | 0.001 | 0.000 | 0.011 | 0.000 | 0.095 | 0.000 | 737 | 23.2 |
| 18.2 | 0.326 | 0.003 | 0.001 | 0.053 | 0.001 | 0.000 | 0.015 | 0.000 | 0.125 | 0.000 | 657 | 20.8 |
| 18.4 | 0.109 | 0.001 | 0.000 | 0.019 | 0.000 | 0.000 | 0.005 | 0.000 | 0.041 | 0.000 | 403 | 12.8 |
| 18.6 | 0.009 | 0.000 | 0.000 | 0.002 | 0.000 | 0.000 | 0.000 | 0.000 | 0.003 | 0.000 | 146 | 4.62 |
| 32.6 | 0.000 | 0.000 | 0.026 | 0.000 | 0.000 | 0.000 | 0.000 | 0.000 | 0.000 | 0.000 | 388 | 24.4 |
| 32.8 | 0.000 | 0.000 | 0.422 | 0.000 | 0.000 | 0.000 | 0.000 | 0.000 | 0.000 | 0.000 | 1070 | 67.4 |
| 33.0 | 0.001 | 0.000 | 1.325 | 0.000 | 0.000 | 0.000 | 0.000 | 0.000 | 0.000 | 0.000 | 1630 | 102 |
| 33.2 | 0.001 | 0.000 | 0.806 | 0.000 | 0.000 | 0.000 | 0.000 | 0.000 | 0.000 | 0.000 | 1360 | 85.3 |
| 33.4 | 0.000 | 0.000 | 0.095 | 0.000 | 0.000 | 0.000 | 0.000 | 0.000 | 0.000 | 0.000 | 623 | 39.1 |
| 33.6 | 0.000 | 0.000 | 0.002 | 0.000 | 0.000 | 0.000 | 0.000 | 0.000 | 0.000 | 0.000 | 157 | 9.84 |

The peaks at 1.5 keV are below. A peak's place in LAK is the energy that has the same share of the electrons above it.

| Phase | Binding energy (eV) | In LAK (eV) | Height (b/eV per atom) | Made of |
| --- | --- | --- | --- | --- |
| Sr2PbO4 | 0.5 ± <0.1 | 0.5 | 288 | Pb d 42%, O p 30%, Sr p 20% |
| Sr2PbO4 | 2.9 ± 0.1 | 2.8 | 121 | Pb p 48%, O p 20%, Sr p 13% |
| Sr2PbO4 | 6.1 ± 0.1 | 6.0 | 122 | Pb s 75%, O s 17% |
| Sr2PbO4 | 15.2 ± 0.2 | 15.4 | 6040 | Pb d 93% |
| Sr2PbO4 | 17.4 ± 0.4 | 17.8 | 1090 | O s 53%, Pb d 33%, Sr p 12% |
| Sr2PbO4 | 33.0 ± 0.4 | 33.4 | 1630 | Sr s 100% |

### Hg, a competing phase

In r²SCAN, on a 13×13×13 mesh, the Fermi level is at 5.4138 eV. The settings and the last cycles are below, and then, as a sample of VASP's projections, those of the highest filled band at the first k-point. The atoms are 1 Hg, in that order.

```
ENCUT = 500
ISMEAR = 0
SIGMA = 0.1
METAGGA = R2SCAN
LORBIT = 1
RWIGS = 1.32

       N       E                     dE             d eps       ncg     rms          rms(c)
DAV:   5    -0.492681522510E+02    0.22560E-04   -0.19602E-05 56440   0.542E-02    0.123E-02
DAV:   6    -0.492681527889E+02   -0.53789E-06   -0.58965E-07 28790   0.820E-03
   1 F= -.49268153E+02 E0= -.49267483E+02  d E =-.133920E-02

band    10 # energy   -0.95319905 # occ.  2.00000000
ion      s     py     pz     px    dxy    dyz    dz2    dxz  x2-y2  fy3x2   fxyz   fyz2    fz3   fxz2   fzx2    fx3    tot
    1  0.000  0.000  0.000  0.000  0.859  0.006  0.003  0.069  0.005  0.000  0.000  0.000  0.000  0.000  0.000  0.000  0.942
```

In LAK, on a 13×13×13 mesh, the Fermi level is at 5.9035 eV. The settings and the last cycles are below, and then, as a sample of VASP's projections, those of the highest filled band at the first k-point. The atoms are 1 Hg, in that order.

```
ENCUT = 500
ISMEAR = 0
SIGMA = 0.1
METAGGA = LAK
LORBIT = 1
RWIGS = 1.32

       N       E                     dE             d eps       ncg     rms          rms(c)
DAV:   8     0.583312280652E+02   -0.19479E-05   -0.14979E-07 30786   0.548E-03    0.967E-04
DAV:   9     0.583312279974E+02   -0.67805E-07   -0.19493E-08 21113   0.215E-03
   1 F= 0.58331228E+02 E0= 0.58331998E+02  d E =-.153915E-02

band    10 # energy   -0.72311424 # occ.  2.00000000
ion      s     py     pz     px    dxy    dyz    dz2    dxz  x2-y2  fy3x2   fxyz   fyz2    fz3   fxz2   fzx2    fx3    tot
    1  0.000  0.000  0.000  0.000  0.860  0.006  0.003  0.067  0.005  0.000  0.000  0.000  0.000  0.000  0.000  0.000  0.942
```

The filled states of r²SCAN, per eV and atom, summed from VASP's projections with a Gaussian of standard deviation 0.15 eV, and the two spectra in barns per eV and atom, are below. Rows with next to no filled states are left out.

| Binding energy (eV) | Hg s | Hg p | Hg d | At 1.5 keV | At 6 keV |
| --- | --- | --- | --- | --- | --- |
| -0.4 | 0.001 | 0.000 | 0.000 | 9.25 | 0.573 |
| -0.2 | 0.006 | 0.004 | 0.002 | 30.6 | 1.89 |
| 0.0 | 0.021 | 0.018 | 0.007 | 67.8 | 4.18 |
| 0.2 | 0.040 | 0.031 | 0.014 | 109 | 6.72 |
| 0.4 | 0.056 | 0.030 | 0.016 | 144 | 8.86 |
| 0.6 | 0.071 | 0.032 | 0.020 | 173 | 10.6 |
| 0.8 | 0.088 | 0.037 | 0.025 | 192 | 11.8 |
| 1.0 | 0.083 | 0.032 | 0.024 | 196 | 11.9 |
| 1.2 | 0.075 | 0.026 | 0.024 | 200 | 12 |
| 1.4 | 0.097 | 0.026 | 0.030 | 216 | 12.9 |
| 1.6 | 0.108 | 0.022 | 0.033 | 235 | 13.9 |
| 1.8 | 0.114 | 0.020 | 0.037 | 250 | 14.6 |
| 2.0 | 0.110 | 0.018 | 0.041 | 267 | 15.3 |
| 2.2 | 0.112 | 0.017 | 0.050 | 290 | 16.2 |
| 2.4 | 0.123 | 0.018 | 0.058 | 316 | 17.4 |
| 2.6 | 0.128 | 0.020 | 0.061 | 331 | 18.1 |
| 2.8 | 0.124 | 0.021 | 0.063 | 328 | 17.8 |
| 3.0 | 0.102 | 0.019 | 0.057 | 313 | 16.8 |
| 3.2 | 0.091 | 0.018 | 0.058 | 306 | 16.2 |
| 3.4 | 0.099 | 0.020 | 0.064 | 306 | 16.1 |
| 3.6 | 0.097 | 0.019 | 0.061 | 291 | 15.3 |
| 3.8 | 0.083 | 0.016 | 0.049 | 256 | 13.5 |
| 4.0 | 0.067 | 0.013 | 0.038 | 223 | 11.8 |
| 4.2 | 0.065 | 0.013 | 0.040 | 214 | 11.2 |
| 4.4 | 0.063 | 0.013 | 0.043 | 230 | 11.9 |
| 4.6 | 0.072 | 0.014 | 0.055 | 266 | 13.4 |
| 4.8 | 0.085 | 0.016 | 0.074 | 292 | 14.5 |
| 5.0 | 0.070 | 0.013 | 0.068 | 276 | 13.6 |
| 5.2 | 0.048 | 0.008 | 0.047 | 253 | 12.1 |
| 5.4 | 0.045 | 0.007 | 0.045 | 345 | 15.3 |
| 5.6 | 0.053 | 0.008 | 0.125 | 723 | 29.6 |
| 5.8 | 0.052 | 0.008 | 0.399 | 1500 | 59.1 |
| 6.0 | 0.054 | 0.010 | 0.780 | 2770 | 107 |
| 6.2 | 0.056 | 0.011 | 1.207 | 4900 | 187 |
| 6.4 | 0.048 | 0.010 | 2.389 | 8390 | 319 |
| 6.6 | 0.041 | 0.012 | 4.375 | 12400 | 469 |
| 6.8 | 0.036 | 0.014 | 5.313 | 14800 | 559 |
| 7.0 | 0.040 | 0.016 | 4.914 | 14600 | 552 |
| 7.2 | 0.061 | 0.022 | 4.013 | 12800 | 485 |
| 7.4 | 0.074 | 0.024 | 3.249 | 11100 | 421 |
| 7.6 | 0.060 | 0.021 | 2.993 | 10600 | 402 |
| 7.8 | 0.085 | 0.022 | 3.689 | 11000 | 420 |
| 8.0 | 0.115 | 0.018 | 3.820 | 11000 | 420 |
| 8.2 | 0.146 | 0.011 | 3.242 | 9360 | 358 |
| 8.4 | 0.138 | 0.005 | 2.052 | 6340 | 244 |
| 8.6 | 0.079 | 0.002 | 0.658 | 3160 | 123 |
| 8.8 | 0.039 | 0.001 | 0.085 | 1090 | 42.9 |
| 9.0 | 0.018 | 0.000 | 0.005 | 252 | 10.4 |
| 9.2 | 0.004 | 0.000 | 0.000 | 41.4 | 1.91 |

The peaks at 1.5 keV are below. A peak's place in LAK is the energy that has the same share of the electrons above it.

| Phase | Binding energy (eV) | In LAK (eV) | Height (b/eV per atom) | Made of |
| --- | --- | --- | --- | --- |
| Hg | 6.9 ± 0.2 | 7.1 | 15000 | Hg d 100% |
| Hg | 7.9 ± 0.2 | 8.1 | 11200 | Hg d 99% |

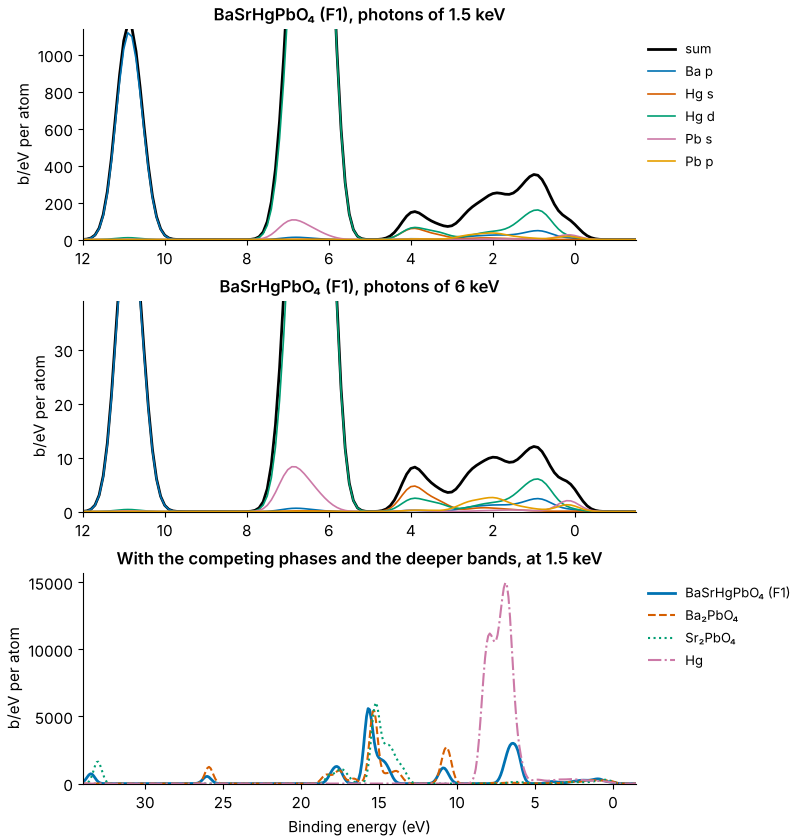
The valence photoemission of BaSrHgPbO4 (F1) in r²SCAN without spin–orbit coupling, by orbital at two photon energies, and beside its competing phases. Each crystal's energies are counted from its own valence top, or Fermi level if it has no gap, and lines are drawn 0.6 eV wide. The first two panels are scaled to the upper band, so a deeper peak may run off them.

### Wall times

Each is the whole time from the start to the converged result. Like runs can differ several times over from one machine to another.

```
VASP, r²SCAN, valence states, BaSrHgPbO4 (F1-1), 8 atoms, 500 eV, 8×5×4 k-points: 1.5 min on 16 virtual CPU cores (AMD EPYC)
VASP, LAK, valence states, BaSrHgPbO4 (F1-1), 8 atoms, 500 eV, 8×5×4 k-points: 2.7 min on 16 virtual CPU cores (Intel(R) Xeon(R) Processor @ 2.80GHz)
VASP, r²SCAN, valence states, Ba2PbO4, 7 atoms, 500 eV, 7×7×4 k-points: 1.0 min on 16 virtual CPU cores (Intel(R) Xeon(R) Processor)
VASP, LAK, valence states, Ba2PbO4, 7 atoms, 500 eV, 7×7×4 k-points: 0.72 min on 16 virtual CPU cores (Intel(R) Xeon(R) Processor)
VASP, r²SCAN, valence states, Sr2PbO4, 14 atoms, 500 eV, 8×5×3 k-points: 1.4 min on 16 virtual CPU cores (AMD EPYC)
VASP, LAK, valence states, Sr2PbO4, 14 atoms, 500 eV, 8×5×3 k-points: 2.8 min on 16 virtual CPU cores (Intel(R) Xeon(R) Processor)
VASP, r²SCAN, valence states, Hg, 1 atoms, 500 eV, 13×13×13 k-points: 1.7 min on 16 virtual CPU cores (Intel(R) Xeon(R) Processor)
VASP, LAK, valence states, Hg, 1 atoms, 500 eV, 13×13×13 k-points: 0.75 min on 16 virtual CPU cores (Intel(R) Xeon(R) Processor)
```

## X-ray absorption at the K edges of BaSrHgPbO4, polymorph F1

At a K edge an X-ray lifts a 1s electron into the empty states that have p character at the same atom. The edge's place follows the atom's charge, and its shape the neighbours' arrangement, so it is a fingerprint of the site that needs no long-range order. An electron-loss spectrum at small angles has the same shape.

The hole pulls those states down, so it is put in. For each absorbing site a supercell is converged in r²SCAN at a cutoff of 450 eV, with the atoms held and one electron taken from that atom's 1s shell. With that density held, many more bands are found on a mesh at least as fine, and VASP sums the dipole transitions into the imaginary permittivity ε₂. It prints that multiplied by the factor CH_AMPLIFICATION, and the cross-section is σ = ωε₂V/c, with V the supercell's volume.

A transition's energy is the cost of making the hole, plus the empty level's own energy, which in a metal is counted from the Fermi level. That holds a constant of the absorber's PAW file, so only differences between crystals have meaning. The absorbing atom can have a fuller PAW file than the others, with its hole or without, so one supercell's energy and count of electrons can differ from one absorbing element to the next. The holes are made on sites that are picked to differ in the ground state's core levels and in neighbours, and each stands for the sites that are most like it in both. Quadrupole transitions, spin–orbit coupling, vibrations, multiplets and the hole's lifetime are left out.

Ordering of polymorph F1: F1-1, Cm, 8 atoms, standing for orderings with 99% of the polymorph's weight at 300 K. Taken as metals: Hg.

For reference, Ba2PbO4, Sr2PbO4 and Hg are relaxed in the same way and put through the same calculation. They made up the lowest mixture of competing phases at 0 K in the learned potential of the structure search. DFT may favour another mixture, so a sample that split could hold other phases, with other spectra.

### BaSrHgPbO4, polymorph F1, ordering F1-1

Within 0.02 Å its space group is Cm, and its cell of 8 atoms has these vectors in Å, which fix x, y and z: a₁ = (0.0000, 3.8103, 0.0000); a₂ = (-2.2664, 0.0000, 5.8441); a₃ = (6.9047, -1.9052, 0.0246). Each atom's number in VASP's tables for this cell (a supercell has its own), its site and its fractional coordinates are:

```
  1 O1    0.55184 0.37834 0.10367
  2 O2    0.70643 0.04978 0.41287
  3 O3    0.95496 0.92944 0.90993
  4 O4    0.28847 0.58439 0.57695
  5 Sr1   0.12673 0.22645 0.25346
  6 Ba1   0.36203 0.05119 0.72407
  7 Hg1   0.62669 0.71340 0.25338
  8 Pb1   0.88232 0.56703 0.76463
```

(This table is printed above, under “NMR shieldings of BaSrHgPbO4, polymorph F1”.)

Its holes are made in a supercell of 40 atoms, in which a hole's images lie at least 9.0 Å away. The electron leaves the cell, whose charge a uniform background cancels.

With this electronic permittivity, from r²SCAN for independent particles, the images' energy is 0.477 eV.

```
  frequency dependent      REAL DIELECTRIC FUNCTION (independent particle, no local field effects) density-density
     E(ev)        X           Y           Z
  ------------------------------------------------
    0.000000    4.332670    4.642074    5.193370
```

Only the diagonal is shown and used.

A hole in O1's 1s shell, on a 2×2×2 mesh. The settings with the hole are below, and then the last cycles without it and with it.

(This output is printed above, under “Core-level photoemission of BaSrHgPbO4, polymorph F1”.)

The transitions use 592 bands on a 3×3×3 mesh, and are amplified 10000 times. These are VASP's rows round the strongest, with the energy in eV on its own scale and ε₂ along xx, yy and zz, cut of the off-diagonal columns, which aren't used:

```
    517.960323821276      0.000319321103      0.000052147651      0.041887734414
    517.982947532765      0.001856100420      0.000309561695      0.247928928480
    518.005571244255      0.007495595693      0.001276557349      1.022670986533
    518.028194955744      0.021570366480      0.003732666661      3.009843777022
    518.050818667233      0.045696393282      0.007927733125      6.500528946579
    518.073442378723      0.073531124760      0.012511013833     10.577342007347
    518.096066090212      0.091411415946      0.014899657774     13.221981233216
    518.118689801702      0.087840103476      0.013504640698     13.011194478626
    518.141313513191      0.065915410034      0.009464292077     10.834418602459
    518.163937224680      0.041935632548      0.005414794705      8.868563289086
    518.186560936170      0.027471714699      0.002813610455      7.783531292181
    518.209184647659      0.020359073386      0.001413903266      6.518414917333
    518.231808359149      0.014263352830      0.000632563577      4.475309114651
```

In the strongest row the mean of xx, yy and zz is 4.44, so before any further broadening σ = 518.1 eV × (4.44/10000) × 770 Å³/(ħc = 1973.3 eV Å) = 8.98 Mb, as 1 Å² is 100 Mb. The table's scale differs from the bands' by a constant, and on theirs that row is at 3.39 eV.

With the PAW file's arbitrary constant, the hole changes the energy by (-1062.338) − (-932.285) = -130.053 eV, and the lowest empty level is at 3.360 eV. So on the scale with that constant, which isn't the photon's energy, the transitions begin at -126.693 eV. This site stands for O1.

A hole in O2's 1s shell, on a 2×2×2 mesh. The settings with the hole are below, and then the last cycles without it and with it.

(This output is printed above, under “Core-level photoemission of BaSrHgPbO4, polymorph F1”.)

The transitions use 592 bands on a 3×3×3 mesh, and are amplified 10000 times. These are VASP's rows round the strongest, with the energy in eV on its own scale and ε₂ along xx, yy and zz, cut of the off-diagonal columns, which aren't used:

```
    517.944728551219      0.001312457695      0.000000969005      0.022852177615
    517.967317800940      0.009615859499      0.000008290701      0.168731513526
    517.989907050660      0.049056648415      0.000050379351      0.869745013749
    518.012496300380      0.176407438926      0.000217161088      3.168745986536
    518.035085550101      0.452078465744      0.000660635254      8.248108941597
    518.057674799821      0.832051585247      0.001409182330     15.449507121118
    518.080264049542      1.104060950131      0.002096306844     20.891048988627
    518.102853299262      1.057555306426      0.002169450195     20.409861853719
    518.125442548982      0.732196982322      0.001564351203     14.419204001564
    518.148031798703      0.367558995817      0.000790862002      7.385849683865
    518.170621048423      0.134427038077      0.000283285990      2.753645653521
    518.193210298144      0.035956103220      0.000072822023      0.749182140002
    518.215799547864      0.007027526512      0.000013576680      0.148446368770
```

In the strongest row the mean of xx, yy and zz is 7.33, so before any further broadening σ = 518.1 eV × (7.33/10000) × 770 Å³/(ħc = 1973.3 eV Å) = 14.8 Mb, as 1 Å² is 100 Mb. The table's scale differs from the bands' by a constant, and on theirs that row is at 3.38 eV.

With the PAW file's arbitrary constant, the hole changes the energy by (-1062.083) − (-932.285) = -129.798 eV, and the lowest empty level is at 3.355 eV. So on the scale with that constant, which isn't the photon's energy, the transitions begin at -126.444 eV. This site stands for O2.

A hole in O3's 1s shell, on a 2×2×2 mesh. The settings with the hole are below, and then the last cycles without it and with it.

(This output is printed above, under “Core-level photoemission of BaSrHgPbO4, polymorph F1”.)

The transitions use 592 bands on a 3×3×3 mesh, and are amplified 10000 times. These are VASP's rows round the strongest, with the energy in eV on its own scale and ε₂ along xx, yy and zz, cut of the off-diagonal columns, which aren't used:

```
    520.585252257387      0.062287780203      0.066533027076      0.176867519181
    520.607885124999      0.066205798437      0.051424569241      0.249427258397
    520.630517992611      0.075654949502      0.038250826802      0.432854530842
    520.653150860223      0.100858992507      0.028560047570      0.803908344591
    520.675783727835      0.153578072825      0.025328259144      1.308573884812
    520.698416595447      0.235832692271      0.030214155540      1.719558348839
    520.721049463059      0.331043014281      0.043146639871      1.846215289127
    520.743682330671      0.405489651948      0.061549182810      1.718910419617
    520.766315198284      0.434241708400      0.083857397265      1.503545743927
    520.788948065896      0.421926075118      0.113121575822      1.340515223189
    520.811580933508      0.375445279175      0.144508769847      1.239598048281
    520.834213801120      0.293910675989      0.154351436846      1.063106716954
    520.856846668732      0.208435337365      0.128000908668      0.749013994614
```

In the strongest row the mean of xx, yy and zz is 0.74, so before any further broadening σ = 520.7 eV × (0.74/10000) × 770 Å³/(ħc = 1973.3 eV Å) = 1.5 Mb, as 1 Å² is 100 Mb. The table's scale differs from the bands' by a constant, and on theirs that row is at 6.02 eV.

With the PAW file's arbitrary constant, the hole changes the energy by (-1063.099) − (-932.285) = -130.815 eV, and the lowest empty level is at 4.164 eV. So on the scale with that constant, which isn't the photon's energy, the transitions begin at -126.651 eV. This site stands for O3.

A hole in O4's 1s shell, on a 2×2×2 mesh. The settings with the hole are below, and then the last cycles without it and with it.

(This output is printed above, under “Core-level photoemission of BaSrHgPbO4, polymorph F1”.)

The transitions use 592 bands on a 3×3×3 mesh, and are amplified 10000 times. These are VASP's rows round the strongest, with the energy in eV on its own scale and ε₂ along xx, yy and zz, cut of the off-diagonal columns, which aren't used:

```
    519.711388639789      1.084546772636      0.327913668653      0.128321356497
    519.734015972686      1.554596538214      0.268849571202      0.124542553554
    519.756643305583      2.140338197179      0.247578806863      0.121065633471
    519.779270638480      2.725464807777      0.264326949178      0.129967644728
    519.801897971378      3.196349787156      0.313198245264      0.150904982588
    519.824525304275      3.519482094180      0.393196835658      0.176773818036
    519.847152637172      3.594991268417      0.492821100021      0.205149114975
    519.869779970069      3.191439859613      0.562055172725      0.225208167106
    519.892407302966      2.297404770861      0.548963225933      0.211241073108
    519.915034635864      1.313585152983      0.465368211430      0.161764516228
    519.937661968761      0.646753619723      0.378947391343      0.117999707525
    519.960289301658      0.353181488232      0.379352008210      0.112939318133
    519.982916634555      0.271670521179      0.560012111463      0.135519395963
```

In the strongest row the mean of xx, yy and zz is 1.43, so before any further broadening σ = 519.8 eV × (1.43/10000) × 770 Å³/(ħc = 1973.3 eV Å) = 2.9 Mb, as 1 Å² is 100 Mb. The table's scale differs from the bands' by a constant, and on theirs that row is at 5.14 eV.

With the PAW file's arbitrary constant, the hole changes the energy by (-1063.053) − (-932.282) = -130.771 eV, and the lowest empty level is at 4.136 eV. So on the scale with that constant, which isn't the photon's energy, the transitions begin at -126.634 eV. This site stands for O4.

A hole in Sr1's 1s shell, on a 2×2×2 mesh. The settings with the hole are below, and then the last cycles without it and with it.

```
ENCUT = 450
LREAL = Auto
NBANDS = 158
ISMEAR = 0
SIGMA = 0.03
METAGGA = R2SCAN
ICORELEVEL = 2
CLNT = 2
CLN = 1
CLL = 0
CLZ = 1
NELECT = 300.0

       N       E                     dE             d eps       ncg     rms          rms(c)
DAV:   7    -0.937040507029E+03    0.38707E-04   -0.44281E-04  2792   0.568E-02    0.786E-02
DAV:   8    -0.937040522955E+03   -0.15925E-04   -0.10996E-04  1864   0.335E-02
   1 F= -.93704052E+03 E0= -.93704052E+03  d E =-.291007E-23
the core state eigenenergies are
  21-  1s -16010.2438  2s  -2177.1353  2p  -1938.3311  3s   -336.6260  3p   -258.2778
       3d   -128.5343

       N       E                     dE             d eps       ncg     rms          rms(c)
DAV:  49    -0.682211588786E+03    0.21748E-03   -0.40088E-05  1520   0.180E-02    0.910E-01
DAV:  50    -0.682211583795E+03    0.49906E-05   -0.38277E-05  1544   0.174E-02
   1 F= -.68221158E+03 E0= -.68221158E+03  d E =-.683655E-33
```

The transitions use 592 bands on a 3×3×3 mesh, and are amplified 1e+07 times. These are VASP's rows round the strongest, with the energy in eV on its own scale and ε₂ along xx, yy and zz, cut of the off-diagonal columns, which aren't used:

```
  15949.484498900090      0.439698606992      0.419848940626      0.339216215339
  15949.509355528424      0.318068542443      0.331153850969      0.315903294401
  15949.534212156756      0.239359197566      0.270560606248      0.319335486102
  15949.559068785087      0.245187889851      0.281715095904      0.358394056415
  15949.583925413421      0.341731256558      0.390559889242      0.435673130731
  15949.608782041752      0.495001048047      0.585061891800      0.540499107110
  15949.633638670084      0.595657088038      0.769535288719      0.593926940296
  15949.658495298418      0.588493401577      0.819090673402      0.541668521515
  15949.683351926749      0.538431754765      0.698421318350      0.438913677135
  15949.708208555081      0.491358264657      0.518877038255      0.363991658543
  15949.733065183413      0.431064560069      0.430426064069      0.337638492472
  15949.757921811746      0.367043883357      0.457731664276      0.329220227632
  15949.782778440078      0.326699738005      0.491757846528      0.297586872884
```

In the strongest row the mean of xx, yy and zz is 0.653, so before any further broadening σ = 15949.6 eV × (0.653/1e+07) × 770 Å³/(ħc = 1973.3 eV Å) = 0.0406 Mb, as 1 Å² is 100 Mb. The table's scale differs from the bands' by a constant, and on theirs that row is at 15.56 eV.

With the PAW file's arbitrary constant, the hole changes the energy by (-682.212) − (-937.041) = 254.829 eV, and the lowest empty level is at 4.255 eV. So on the scale with that constant, which isn't the photon's energy, the transitions begin at 259.084 eV. This site stands for Sr1.

A hole in Ba1's 1s shell, on a 2×2×2 mesh. The settings with the hole are below, and then the last cycles without it and with it.

```
ENCUT = 450
LREAL = Auto
NBANDS = 158
ISMEAR = 0
SIGMA = 0.03
METAGGA = R2SCAN
ICORELEVEL = 2
CLNT = 3
CLN = 1
CLL = 0
CLZ = 1
NELECT = 300.0

       N       E                     dE             d eps       ncg     rms          rms(c)
DAV:   7    -0.933810594501E+03   -0.36039E-04   -0.94072E-04  3336   0.108E-01    0.145E-01
DAV:   8    -0.933810618698E+03   -0.24197E-04   -0.21142E-04  2472   0.504E-02
   1 F= -.93381062E+03 E0= -.93381062E+03  d E =-.683164E-21
the core state eigenenergies are
  26-  1s -37376.3132  2s  -5928.7247  2p  -5322.1764  3s  -1255.9887  3p  -1060.3713
       3d   -776.6374  4s   -244.1381  4p   -180.4336  4d    -87.4132

       N       E                     dE             d eps       ncg     rms          rms(c)
DAV:  28    -0.361413702409E+03   -0.13186E-04   -0.69547E-04  2960   0.110E-01    0.809E-01
DAV:  29    -0.361413663612E+03    0.38796E-04   -0.23552E-04  2554   0.646E-02
   1 F= -.36141366E+03 E0= -.36141366E+03  d E =-.325156E-12
```

The transitions use 592 bands on a 3×3×3 mesh, and are amplified 5e+07 times. These are VASP's rows round the strongest, with the energy in eV on its own scale and ε₂ along xx, yy and zz, cut of the off-diagonal columns, which aren't used:

```
  37269.606835274426      0.438154787978      0.272774419322      0.348577174422
  37269.631652064832      0.370127950776      0.235168018121      0.305606551123
  37269.656468855239      0.297205309991      0.189576997686      0.263936915149
  37269.681285645645      0.279357783244      0.166257213319      0.254722718600
  37269.706102436052      0.323019183254      0.193338055643      0.323899198318
  37269.730919226458      0.365053623745      0.259032577386      0.434654294233
  37269.755736016865      0.361448255530      0.329052317969      0.486322616533
  37269.780552807271      0.335832872618      0.375402775926      0.434680441011
  37269.805369597678      0.312000105617      0.371927143187      0.321108768002
  37269.830186388084      0.289264874197      0.328365190305      0.222371333795
  37269.855003178491      0.269262660719      0.284024498980      0.177812234466
  37269.879819968904      0.256114695483      0.259449241187      0.166629777489
  37269.904636759311      0.249998497354      0.258507923392      0.162346711524
```

In the strongest row the mean of xx, yy and zz is 0.392, so before any further broadening σ = 37269.8 eV × (0.392/5e+07) × 770 Å³/(ħc = 1973.3 eV Å) = 0.0114 Mb, as 1 Å² is 100 Mb. The table's scale differs from the bands' by a constant, and on theirs that row is at 21.16 eV.

With the PAW file's arbitrary constant, the hole changes the energy by (-361.414) − (-933.811) = 572.397 eV, and the lowest empty level is at 2.746 eV. So on the scale with that constant, which isn't the photon's energy, the transitions begin at 575.143 eV. This site stands for Ba1.

### Ba2PbO4, a competing phase

Within 0.02 Å its space group is I4/mmm, and its cell of 7 atoms has these vectors in Å, which fix x, y and z: a₁ = (-4.3089, 0.0000, 0.0000); a₂ = (0.0000, 4.3089, 0.0000); a₃ = (2.1545, -2.1545, -6.6224). Each atom's number in VASP's tables for this cell (a supercell has its own), its site and its fractional coordinates are:

```
  1 O1    0.50000 0.00000 0.00000
  2 O1    0.00000 0.50000 0.00000
  3 O2    0.16277 0.16277 0.32553
  4 O2    0.83723 0.83723 0.67447
  5 Ba1   0.64459 0.64459 0.28918
  6 Ba1   0.35541 0.35541 0.71082
  7 Pb1   0.00000 0.00000 0.00000
```

(This table is printed above, under “NMR shieldings of BaSrHgPbO4, polymorph F1”.)

Its holes are made in a supercell of 35 atoms, in which a hole's images lie at least 9.5 Å away. The electron leaves the cell, whose charge a uniform background cancels.

With this electronic permittivity, from r²SCAN for independent particles, the images' energy is 0.522 eV.

(This output is printed above, under “Core-level photoemission of BaSrHgPbO4, polymorph F1”.)

A hole in O1's 1s shell, on a 3×3×3 mesh. The settings with the hole are below, and then the last cycles without it and with it.

(This output is printed above, under “Core-level photoemission of BaSrHgPbO4, polymorph F1”.)

The transitions use 480 bands on a 4×3×3 mesh, and are amplified 10000 times. These are VASP's rows round the strongest, with the energy in eV on its own scale and ε₂ along xx, yy and zz, cut of the off-diagonal columns, which aren't used:

```
    523.683816662459      0.256412473849      1.658019516675      1.090093636012
    523.704923593651      0.257106209843      1.568095756322      1.103426317380
    523.726030524843      0.228190506009      1.420920919452      1.218250831759
    523.747137456035      0.205559129230      1.394599741849      1.452632198056
    523.768244387227      0.217108184405      1.520764805991      1.728940059992
    523.789351318419      0.255705623383      1.707299878189      1.886460139411
    523.810458249611      0.290856413220      1.807912403581      1.843667535850
    523.831565180803      0.300888794664      1.717613183355      1.650618033836
    523.852672111996      0.289828259017      1.474880930209      1.386108815219
    523.873779043188      0.287026325461      1.228219576785      1.127053403935
    523.894885974380      0.327639777057      1.106465723877      0.967085712278
    523.915992905572      0.413848990681      1.148994264370      0.973706109978
    523.937099836764      0.505999244767      1.307768543898      1.141487078158
```

In the strongest row the mean of xx, yy and zz is 1.31, so before any further broadening σ = 523.8 eV × (1.31/10000) × 615 Å³/(ħc = 1973.3 eV Å) = 2.14 Mb, as 1 Å² is 100 Mb. The table's scale differs from the bands' by a constant, and on theirs that row is at 9.11 eV.

With the PAW file's arbitrary constant, the hole changes the energy by (-874.056) − (-742.969) = -131.086 eV, and the lowest empty level is at 3.571 eV. So on the scale with that constant, which isn't the photon's energy, the transitions begin at -127.515 eV. This site stands for O1.

A hole in O2's 1s shell, on a 3×3×3 mesh. The settings with the hole are below, and then the last cycles without it and with it.

(This output is printed above, under “Core-level photoemission of BaSrHgPbO4, polymorph F1”.)

The transitions use 480 bands on a 4×3×3 mesh, and are amplified 10000 times. These are VASP's rows round the strongest, with the energy in eV on its own scale and ε₂ along xx, yy and zz, cut of the off-diagonal columns, which aren't used:

```
    521.924906747698      1.155823554594      1.155823554594      0.159831477272
    521.946033940289      1.281319228627      1.281319228627      0.169762695825
    521.967161132881      1.438830753569      1.438830753569      0.178551005201
    521.988288325472      1.680372186948      1.680372186948      0.174044898339
    522.009415518064      2.012129241427      2.012129241427      0.162262569988
    522.030542710655      2.354181435063      2.354181435063      0.157052413990
    522.051669903247      2.537133530618      2.537133530618      0.161434292199
    522.072797095838      2.446434227126      2.446434227126      0.175317157868
    522.093924288430      2.171814979468      2.171814979468      0.208841016132
    522.115051481022      1.872900562315      1.872900562315      0.265727203958
    522.136178673613      1.592984129664      1.592984129664      0.318367846743
    522.157305866205      1.297714645066      1.297714645066      0.324422864023
    522.178433058796      0.968668744384      0.968668744384      0.273703190926
```

In the strongest row the mean of xx, yy and zz is 1.75, so before any further broadening σ = 522.1 eV × (1.75/10000) × 615 Å³/(ħc = 1973.3 eV Å) = 2.84 Mb, as 1 Å² is 100 Mb. The table's scale differs from the bands' by a constant, and on theirs that row is at 7.35 eV.

With the PAW file's arbitrary constant, the hole changes the energy by (-874.529) − (-742.975) = -131.554 eV, and the lowest empty level is at 3.511 eV. So on the scale with that constant, which isn't the photon's energy, the transitions begin at -128.042 eV. This site stands for O2.

A hole in Ba1's 1s shell, on a 3×3×3 mesh. The settings with the hole are below, and then the last cycles without it and with it.

```
ENCUT = 450
LREAL = Auto
NBANDS = 128
ISMEAR = 0
SIGMA = 0.03
METAGGA = R2SCAN
ICORELEVEL = 2
CLNT = 2
CLN = 1
CLL = 0
CLZ = 1
NELECT = 240.0

       N       E                     dE             d eps       ncg     rms          rms(c)
DAV:   8    -0.744448484302E+03   -0.24758E-04   -0.52750E-04  1648   0.813E-02    0.331E-02
DAV:   9    -0.744448505717E+03   -0.21415E-04   -0.32513E-05   888   0.411E-02
   1 F= -.74444851E+03 E0= -.74444851E+03  d E =-.659566E-11
the core state eigenenergies are
  21-  1s -37375.9011  2s  -5928.3104  2p  -5321.7628  3s  -1255.5623  3p  -1059.9450
       3d   -776.2128  4s   -243.6845  4p   -179.9770  4d    -86.9504

       N       E                     dE             d eps       ncg     rms          rms(c)
DAV:  44    -0.172366020685E+03    0.39013E-04   -0.48991E-04  1648   0.120E-01    0.212E-01
DAV:  45    -0.172366021812E+03   -0.11264E-05   -0.38490E-05  1056   0.361E-02
   1 F= -.17236602E+03 E0= -.17236602E+03  d E =-.117708E-20
```

The transitions use 480 bands on a 4×3×3 mesh, and are amplified 5e+07 times. These are VASP's rows round the strongest, with the energy in eV on its own scale and ε₂ along xx, yy and zz, cut of the off-diagonal columns, which aren't used:

```
  37264.525001693808      0.727393208437      0.727393208437      0.083262077666
  37264.549811114935      0.682867187570      0.682867187570      0.122539555946
  37264.574620536063      0.680406299010      0.680406299010      0.176005258953
  37264.599429957198      0.682170731976      0.682170731976      0.247216913214
  37264.624239378325      0.766726519782      0.766726519782      0.349725833851
  37264.649048799452      0.975020115346      0.975020115346      0.433073336323
  37264.673858220580      1.105163526366      1.105163526366      0.410479038372
  37264.698667641707      1.001601277395      1.001601277395      0.296336418578
  37264.723477062835      0.785761025393      0.785761025393      0.203984282902
  37264.748286483969      0.599883099277      0.599883099277      0.216763242594
  37264.773095905097      0.464123034015      0.464123034015      0.330297291724
  37264.797905326224      0.388278227092      0.388278227092      0.458363569010
  37264.822714747352      0.381697770222      0.381697770222      0.499831675275
```

In the strongest row the mean of xx, yy and zz is 0.874, so before any further broadening σ = 37264.7 eV × (0.874/5e+07) × 615 Å³/(ħc = 1973.3 eV Å) = 0.0203 Mb, as 1 Å² is 100 Mb. The table's scale differs from the bands' by a constant, and on theirs that row is at 16.08 eV.

With the PAW file's arbitrary constant, the hole changes the energy by (-172.366) − (-744.449) = 572.082 eV, and the lowest empty level is at 3.205 eV. So on the scale with that constant, which isn't the photon's energy, the transitions begin at 575.288 eV. This site stands for Ba1.

### Sr2PbO4, a competing phase

Within 0.02 Å its space group is Pbam, and its cell of 14 atoms has these vectors in Å, which fix x, y and z: a₁ = (0.0000, 0.0000, 3.5047); a₂ = (6.1555, 0.0000, 0.0000); a₃ = (0.0000, 10.0764, 0.0000). Each atom's number in VASP's tables for this cell (a supercell has its own), its site and its fractional coordinates are:

(This output is printed above, under “NMR shieldings of BaSrHgPbO4, polymorph F1”.)

(This table is printed above, under “NMR shieldings of BaSrHgPbO4, polymorph F1”.)

Its holes are made in a supercell of 56 atoms, in which a hole's images lie at least 9.3 Å away. The electron leaves the cell, whose charge a uniform background cancels.

With this electronic permittivity, from r²SCAN for independent particles, the images' energy is 0.482 eV.

(This output is printed above, under “Core-level photoemission of BaSrHgPbO4, polymorph F1”.)

A hole in O1's 1s shell, on a 3×3×2 mesh. The settings with the hole are below, and then the last cycles without it and with it.

(This output is printed above, under “Core-level photoemission of BaSrHgPbO4, polymorph F1”.)

The transitions use 688 bands on a 3×3×3 mesh, and are amplified 10000 times. These are VASP's rows round the strongest, with the energy in eV on its own scale and ε₂ along xx, yy and zz, cut of the off-diagonal columns, which aren't used:

```
    518.523333232898      0.279697067597      1.466453386608      0.001147704344
    518.545708695263      0.304017841713      1.620336051443      0.000952907376
    518.568084157629      0.346196357047      1.860793688688      0.000725556040
    518.590459619994      0.419776646207      2.246809827091      0.000584322129
    518.612835082359      0.516410745467      2.732570919636      0.000709119854
    518.635210544724      0.616802533950      3.232784755307      0.001138069062
    518.657586007090      0.678967703339      3.551216252894      0.001567534210
    518.679961469455      0.624422802851      3.278826163214      0.001561654965
    518.702336931820      0.438890474582      2.319042719745      0.001084422284
    518.724712394185      0.224944153180      1.196193297562      0.000523455546
    518.747087856550      0.082481162032      0.441079976141      0.000176742187
    518.769463318916      0.021441748956      0.115174402093      0.000042052266
    518.791838781281      0.003921215244      0.021130738335      0.000007081584
```

In the strongest row the mean of xx, yy and zz is 1.41, so before any further broadening σ = 518.7 eV × (1.41/10000) × 870 Å³/(ħc = 1973.3 eV Å) = 3.22 Mb, as 1 Å² is 100 Mb. The table's scale differs from the bands' by a constant, and on theirs that row is at 3.95 eV.

With the PAW file's arbitrary constant, the hole changes the energy by (-1143.654) − (-1012.477) = -131.177 eV, and the lowest empty level is at 3.448 eV. So on the scale with that constant, which isn't the photon's energy, the transitions begin at -127.729 eV. This site stands for O1.

A hole in O2's 1s shell, on a 3×3×2 mesh. The settings with the hole are below, and then the last cycles without it and with it.

(This output is printed above, under “Core-level photoemission of BaSrHgPbO4, polymorph F1”.)

The transitions use 688 bands on a 3×3×3 mesh, and are amplified 10000 times. These are VASP's rows round the strongest, with the energy in eV on its own scale and ε₂ along xx, yy and zz, cut of the off-diagonal columns, which aren't used:

```
    519.049665753659      0.006926825839      0.000810643064      0.064591729678
    519.072019017586      0.027836162998      0.003350102941      0.271530262483
    519.094372281513      0.082669123486      0.010519125698      0.834873427442
    519.116725545440      0.184704149974      0.025588674635      1.919367431009
    519.139078809367      0.317003055336      0.048836036869      3.338463433910
    519.161432073293      0.416081665343      0.071534407767      4.415256685529
    519.183785337220      0.406998752565      0.077342514586      4.553551667430
    519.206138601147      0.287738015190      0.059635995662      4.027669051191
    519.228491865074      0.143555606244      0.032080097210      3.574520376429
    519.250845129001      0.049869264366      0.012050975940      3.268229541465
    519.273198392927      0.012583672177      0.004171805709      2.641295492525
    519.295551656854      0.005373879963      0.005530672499      1.662218585284
    519.317904920781      0.012482379243      0.014911752847      0.786769814973
```

In the strongest row the mean of xx, yy and zz is 1.68, so before any further broadening σ = 519.2 eV × (1.68/10000) × 870 Å³/(ħc = 1973.3 eV Å) = 3.84 Mb, as 1 Å² is 100 Mb. The table's scale differs from the bands' by a constant, and on theirs that row is at 4.48 eV.

With the PAW file's arbitrary constant, the hole changes the energy by (-1143.762) − (-1012.474) = -131.287 eV, and the lowest empty level is at 3.509 eV. So on the scale with that constant, which isn't the photon's energy, the transitions begin at -127.778 eV. This site stands for O2.

A hole in Sr1's 1s shell, on a 3×3×2 mesh. The settings with the hole are below, and then the last cycles without it and with it.

```
ENCUT = 450
LREAL = Auto
NBANDS = 201
ISMEAR = 0
SIGMA = 0.03
METAGGA = R2SCAN
ICORELEVEL = 2
CLNT = 2
CLN = 1
CLL = 0
CLZ = 1
NELECT = 384.0

       N       E                     dE             d eps       ncg     rms          rms(c)
DAV:   7    -0.101723522961E+04    0.63585E-04   -0.44285E-04  4120   0.599E-02    0.613E-02
DAV:   8    -0.101723524778E+04   -0.18167E-04   -0.11524E-04  2120   0.322E-02
   1 F= -.10172352E+04 E0= -.10172352E+04  d E =-.771636E-22
the core state eigenenergies are
  33-  1s -16009.4575  2s  -2176.3523  2p  -1937.5474  3s   -335.8566  3p   -257.5087
       3d   -127.7649

       N       E                     dE             d eps       ncg     rms          rms(c)
DAV:  69    -0.763232664219E+03   -0.78072E-04   -0.35578E-06  2020   0.354E-03    0.901E-02
DAV:  70    -0.763232677881E+03   -0.13662E-04   -0.13602E-06  2020   0.194E-03
   1 F= -.76323268E+03 E0= -.76323268E+03  d E =-.283280E-14
```

The transitions use 688 bands on a 3×3×3 mesh, and are amplified 1e+07 times. These are VASP's rows round the strongest, with the energy in eV on its own scale and ε₂ along xx, yy and zz, cut of the off-diagonal columns, which aren't used:

```
  15953.345585307361      0.268969757272      0.155479911354      0.353111749959
  15953.370414509352      0.476967060244      0.146766117706      0.394412752758
  15953.395243711344      0.851266678043      0.151703926077      0.511054229104
  15953.420072913337      1.244950554444      0.170211788292      0.602926109680
  15953.444902115329      1.445854200656      0.193431396197      0.627676754452
  15953.469731317320      1.461937923685      0.216933260803      0.640550713144
  15953.494560519313      1.416915983609      0.228964921381      0.687121610271
  15953.519389721305      1.281304216393      0.220798576926      0.736938150915
  15953.544218923296      1.014708415868      0.211037446011      0.727942822352
  15953.569048125290      0.707738899434      0.215143712449      0.649024692821
  15953.593877327281      0.449887233655      0.208152812023      0.513239630874
  15953.618706529272      0.284955087234      0.178136815309      0.356389136473
  15953.643535731266      0.225678069272      0.167436039889      0.253571445137
```

In the strongest row the mean of xx, yy and zz is 0.778, so before any further broadening σ = 15953.5 eV × (0.778/1e+07) × 870 Å³/(ħc = 1973.3 eV Å) = 0.0547 Mb, as 1 Å² is 100 Mb. The table's scale differs from the bands' by a constant, and on theirs that row is at 19.42 eV.

With the PAW file's arbitrary constant, the hole changes the energy by (-763.233) − (-1017.235) = 254.003 eV, and the lowest empty level is at 3.647 eV. So on the scale with that constant, which isn't the photon's energy, the transitions begin at 257.650 eV. This site stands for Sr1.

### Hg, a competing phase

Within 0.02 Å its space group is P-1, and its cell of 1 atom has these vectors in Å, which fix x, y and z: a₁ = (2.9574, -0.0723, -0.0045); a₂ = (0.0825, 3.0473, -0.1910); a₃ = (0.4931, 1.2401, 2.7097). Each atom's number in VASP's tables for this cell (a supercell has its own), its site and its fractional coordinates are:

```
  1 Hg1   0.50000 0.00000 0.50000
```

| Site | Atoms in the cell | Neighbours (within 1.2 times either atom's nearest, as they are or scaled by covalent radii, with no atom but hydrogen between; a cation among anions lists only those) |
| --- | --- | --- |
| Hg1 | 1 | 6 Hg at 2.96–3.05 Å; 2 Hg at 3.44 Å |

Its holes are made in a supercell of 28 atoms, in which a hole's images lie at least 9.5 Å away. It has no gap, so the electron stays in the cell, at the Fermi level.

### The spectra

Each is the mean over directions and sites, broadened by a Gaussian of 0.7 eV and a Lorentzian of 0.4 eV. Energies are counted from where the reference's curve first reaches half its greatest height. Two crystals' maxima need not be the same features. So the reference's whole curve is moved, in steps of 0.01 eV up to 4 either way, and scaled, until it fits the other best by least squares, leaving out the last 4 eV. The misfit is the root mean square of what is left, as a share of the curve's own, and the shift is given only where that is under 15%. Transitions are kept up to 20 eV above the lowest empty level, or until bands run out, so an edge with weak low states ends soon after its main peak. A charged cell's images would raise a tightly bound final state by their energy and lower a free one by as much, so they aren't corrected for. The error bar is the largest of the difference between two crystals' image energies, the fit's own uncertainty, taken as half the range of shifts whose misfit is within a tenth of the best, and the spectra's step of 0.05 eV. Hg's edge in BaSrHgPbO4 wasn't calculated. Pb's edge in BaSrHgPbO4 wasn't calculated.

#### O

The curves' zero, the half height of Ba2PbO4's, lies at -124.43 eV on the scale with the file's constant. The cross-sections are in Mb per atom.

| Energy (eV) | BaSrHgPbO4 (F1) | Ba2PbO4 | Sr2PbO4 |
| --- | --- | --- | --- |
| -6.60 | 0.00418 | 0.00279 | 0.00366 |
| -6.35 | 0.00494 | 0.0033 | 0.00417 |
| -6.10 | 0.00586 | 0.00389 | 0.00482 |
| -5.85 | 0.00691 | 0.00471 | 0.00568 |
| -5.60 | 0.0081 | 0.00591 | 0.00699 |
| -5.35 | 0.00946 | 0.0072 | 0.00852 |
| -5.10 | 0.0111 | 0.00891 | 0.0105 |
| -4.85 | 0.0131 | 0.0112 | 0.0131 |
| -4.60 | 0.0158 | 0.0144 | 0.0168 |
| -4.35 | 0.0193 | 0.0198 | 0.0226 |
| -4.10 | 0.024 | 0.0302 | 0.0329 |
| -3.85 | 0.0308 | 0.0524 | 0.0541 |
| -3.60 | 0.0412 | 0.0947 | 0.102 |
| -3.35 | 0.0593 | 0.154 | 0.199 |
| -3.10 | 0.097 | 0.204 | 0.346 |
| -2.85 | 0.184 | 0.221 | 0.489 |
| -2.60 | 0.364 | 0.218 | 0.56 |
| -2.35 | 0.621 | 0.233 | 0.537 |
| -2.10 | 0.813 | 0.28 | 0.438 |
| -1.85 | 0.818 | 0.338 | 0.316 |
| -1.60 | 0.719 | 0.382 | 0.223 |
| -1.35 | 0.662 | 0.403 | 0.163 |
| -1.10 | 0.656 | 0.401 | 0.123 |
| -0.85 | 0.645 | 0.382 | 0.102 |
| -0.60 | 0.622 | 0.372 | 0.109 |
| -0.35 | 0.605 | 0.407 | 0.157 |
| -0.10 | 0.581 | 0.492 | 0.244 |
| +0.15 | 0.538 | 0.579 | 0.334 |
| +0.40 | 0.489 | 0.613 | 0.368 |
| +0.65 | 0.463 | 0.607 | 0.341 |
| +0.90 | 0.471 | 0.59 | 0.3 |
| +1.15 | 0.495 | 0.574 | 0.294 |
| +1.40 | 0.513 | 0.591 | 0.352 |
| +1.65 | 0.523 | 0.68 | 0.495 |
| +1.90 | 0.535 | 0.828 | 0.711 |
| +2.15 | 0.551 | 0.974 | 0.938 |
| +2.40 | 0.572 | 1.05 | 1.09 |
| +2.65 | 0.595 | 1.02 | 1.13 |
| +2.90 | 0.605 | 0.921 | 1.09 |
| +3.15 | 0.588 | 0.812 | 1.06 |
| +3.40 | 0.561 | 0.724 | 1.04 |
| +3.65 | 0.548 | 0.671 | 1.03 |
| +3.90 | 0.551 | 0.646 | 0.999 |
| +4.15 | 0.563 | 0.632 | 0.964 |
| +4.40 | 0.58 | 0.607 | 0.937 |
| +4.65 | 0.607 | 0.567 | 0.914 |
| +4.90 | 0.647 | 0.529 | 0.888 |
| +5.15 | 0.689 | 0.51 | 0.853 |
| +5.40 | 0.716 | 0.513 | 0.798 |
| +5.65 | 0.716 | 0.533 | 0.726 |
| +5.90 | 0.681 | 0.561 | 0.659 |
| +6.15 | 0.61 | 0.586 | 0.612 |
| +6.40 | 0.518 | 0.601 | 0.571 |
| +6.65 | 0.431 | 0.597 | 0.519 |
| +6.90 | 0.371 | 0.577 | 0.457 |
| +7.15 | 0.34 | 0.555 | 0.402 |
| +7.40 | 0.33 | 0.535 | 0.371 |
| +7.65 | 0.334 | 0.512 | 0.369 |
| +7.90 | 0.344 | 0.485 | 0.383 |
| +8.15 | 0.353 | 0.459 | 0.4 |
| +8.40 | 0.363 | 0.431 | 0.425 |
| +8.65 | 0.377 | 0.411 | 0.449 |
| +8.90 | 0.395 | 0.413 | 0.448 |
| +9.15 | 0.412 | 0.436 | 0.414 |
| +9.40 | 0.423 | 0.463 | 0.367 |
| +9.65 | 0.427 | 0.473 | 0.325 |
| +9.90 | 0.426 | 0.455 | 0.294 |
| +10.15 | 0.423 | 0.412 | 0.276 |
| +10.40 | 0.424 | 0.359 | 0.272 |
| +10.65 | 0.428 | 0.317 | 0.279 |
| +10.90 | 0.434 | 0.296 | 0.285 |
| +11.15 | 0.436 | 0.293 | 0.285 |
| +11.40 | 0.432 | 0.295 | 0.281 |
| +11.65 | 0.427 | 0.296 | 0.28 |
| +11.90 | 0.421 | 0.299 | 0.283 |
| +12.15 | 0.414 | 0.311 | 0.292 |
| +12.40 | 0.409 | 0.335 | 0.309 |
| +12.65 | 0.408 | 0.369 | 0.335 |
| +12.90 | 0.408 | 0.403 | 0.358 |
| +13.15 | 0.406 | 0.432 | 0.366 |
| +13.40 | 0.404 | 0.466 | 0.359 |
| +13.65 | 0.404 | 0.507 | 0.348 |
| +13.90 | 0.405 | 0.532 | 0.345 |
| +14.15 | 0.406 | 0.521 | 0.356 |
| +14.40 | 0.406 | 0.486 | 0.381 |
| +14.65 | 0.411 | 0.451 | 0.408 |
| +14.90 | 0.421 | 0.426 | 0.421 |
| +15.15 | 0.437 | 0.41 | 0.409 |
| +15.40 | 0.456 |  | 0.382 |
| +15.65 | 0.469 |  |  |
| +15.90 | 0.475 |  |  |
| +16.15 | 0.478 |  |  |
| +16.40 | 0.479 |  |  |
| +16.65 | 0.475 |  |  |

#### Sr

The curves' zero, the half height of Sr2PbO4's, lies at 268.13 eV on the scale with the file's constant. The cross-sections are in Mb per atom.

| Energy (eV) | BaSrHgPbO4 (F1) | Sr2PbO4 |
| --- | --- | --- |
| -13.50 | 0 | 0 |
| -13.25 | 0 | 0 |
| -13.00 | 0 | 0 |
| -12.75 | 0 | 0 |
| -12.50 | 0 | 0.0000304 |
| -12.25 | 0.0000232 | 0.0000362 |
| -12.00 | 0.0000272 | 0.0000423 |
| -11.75 | 0.0000323 | 0.0000497 |
| -11.50 | 0.0000394 | 0.0000598 |
| -11.25 | 0.0000479 | 0.0000732 |
| -11.00 | 0.0000589 | 0.0000934 |
| -10.75 | 0.0000721 | 0.000128 |
| -10.50 | 0.0000905 | 0.000187 |
| -10.25 | 0.000117 | 0.000284 |
| -10.00 | 0.000156 | 0.000433 |
| -9.75 | 0.000221 | 0.000655 |
| -9.50 | 0.000351 | 0.000974 |
| -9.25 | 0.000624 | 0.00135 |
| -9.00 | 0.00111 | 0.00166 |
| -8.75 | 0.00174 | 0.00196 |
| -8.50 | 0.00222 | 0.00257 |
| -8.25 | 0.00244 | 0.00373 |
| -8.00 | 0.00258 | 0.00483 |
| -7.75 | 0.00272 | 0.00482 |
| -7.50 | 0.00276 | 0.00369 |
| -7.25 | 0.00277 | 0.00262 |
| -7.00 | 0.00287 | 0.00234 |
| -6.75 | 0.00301 | 0.00255 |
| -6.50 | 0.0031 | 0.00267 |
| -6.25 | 0.00322 | 0.00253 |
| -6.00 | 0.00359 | 0.00237 |
| -5.75 | 0.00423 | 0.00247 |
| -5.50 | 0.0049 | 0.00295 |
| -5.25 | 0.00545 | 0.00394 |
| -5.00 | 0.00604 | 0.00559 |
| -4.75 | 0.00682 | 0.0077 |
| -4.50 | 0.00759 | 0.00964 |
| -4.25 | 0.008 | 0.0108 |
| -4.00 | 0.00812 | 0.0108 |
| -3.75 | 0.00836 | 0.0101 |
| -3.50 | 0.00885 | 0.00947 |
| -3.25 | 0.00937 | 0.00941 |
| -3.00 | 0.00975 | 0.00985 |
| -2.75 | 0.00992 | 0.0104 |
| -2.50 | 0.00998 | 0.0107 |
| -2.25 | 0.0102 | 0.0107 |
| -2.00 | 0.0108 | 0.0104 |
| -1.75 | 0.012 | 0.0101 |
| -1.50 | 0.0137 | 0.00983 |
| -1.25 | 0.0156 | 0.00987 |
| -1.00 | 0.0174 | 0.0103 |
| -0.75 | 0.0186 | 0.0111 |
| -0.50 | 0.0189 | 0.012 |
| -0.25 | 0.0187 | 0.013 |
| +0.00 | 0.0184 | 0.014 |
| +0.25 | 0.0178 | 0.0149 |
| +0.50 | 0.0173 | 0.0162 |
| +0.75 | 0.017 | 0.0178 |
| +1.00 | 0.017 | 0.0198 |
| +1.25 | 0.0174 | 0.022 |
| +1.50 | 0.0183 | 0.0233 |
| +1.75 | 0.0198 | 0.0231 |
| +2.00 | 0.0213 | 0.022 |
| +2.25 | 0.0224 | 0.0211 |
| +2.50 | 0.0228 | 0.0208 |
| +2.75 | 0.0229 | 0.0216 |
| +3.00 | 0.023 | 0.0235 |
| +3.25 | 0.0229 | 0.026 |
| +3.50 | 0.0223 | 0.0276 |
| +3.75 | 0.0211 | 0.0275 |
| +4.00 | 0.0195 | 0.0265 |
| +4.25 | 0.0182 | 0.0258 |
| +4.50 | 0.0175 | 0.026 |
| +4.75 | 0.0172 | 0.0267 |
| +5.00 | 0.0169 | 0.0272 |
| +5.25 | 0.0166 | 0.0265 |
| +5.50 | 0.0162 | 0.0245 |
| +5.75 | 0.0158 | 0.022 |
| +6.00 | 0.0153 | 0.0202 |
| +6.25 | 0.0149 | 0.0191 |
| +6.50 | 0.0146 | 0.0183 |
| +6.75 | 0.0146 | 0.0176 |
| +7.00 | 0.0148 | 0.0169 |
| +7.25 | 0.0151 | 0.0159 |
| +7.50 | 0.0154 | 0.0143 |
| +7.75 | 0.0158 | 0.0124 |
| +8.00 | 0.0163 | 0.0107 |
| +8.25 | 0.017 | 0.00959 |
| +8.50 | 0.0177 |  |
| +8.75 | 0.018 |  |
| +9.00 | 0.0178 |  |
| +9.25 | 0.0175 |  |
| +9.50 | 0.0175 |  |
| +9.75 | 0.0175 |  |

#### Ba

The curves' zero, the half height of Ba2PbO4's, lies at 586.42 eV on the scale with the file's constant. The cross-sections are in Mb per atom.

| Energy (eV) | BaSrHgPbO4 (F1) | Ba2PbO4 |
| --- | --- | --- |
| -14.30 | 0 | 0 |
| -14.05 | 0.0000101 | 0 |
| -13.80 | 0.0000127 | 0 |
| -13.55 | 0.0000158 | 0 |
| -13.30 | 0.00002 | 0 |
| -13.05 | 0.0000251 | 0 |
| -12.80 | 0.0000319 | 0 |
| -12.55 | 0.0000415 | 0 |
| -12.30 | 0.0000552 | 0.0000138 |
| -12.05 | 0.0000792 | 0.0000187 |
| -11.80 | 0.000133 | 0.0000277 |
| -11.55 | 0.000238 | 0.0000454 |
| -11.30 | 0.000362 | 0.0000693 |
| -11.05 | 0.000403 | 0.0000861 |
| -10.80 | 0.000332 | 0.0000894 |
| -10.55 | 0.000251 | 0.0000957 |
| -10.30 | 0.000245 | 0.000118 |
| -10.05 | 0.000345 | 0.000148 |
| -9.80 | 0.000576 | 0.00017 |
| -9.55 | 0.000928 | 0.000183 |
| -9.30 | 0.00129 | 0.000193 |
| -9.05 | 0.00156 | 0.000208 |
| -8.80 | 0.00179 | 0.000235 |
| -8.55 | 0.00207 | 0.000288 |
| -8.30 | 0.00231 | 0.000403 |
| -8.05 | 0.00241 | 0.000643 |
| -7.80 | 0.00246 | 0.00107 |
| -7.55 | 0.00246 | 0.00166 |
| -7.30 | 0.00233 | 0.00218 |
| -7.05 | 0.00212 | 0.00235 |
| -6.80 | 0.00201 | 0.00213 |
| -6.55 | 0.00209 | 0.00179 |
| -6.30 | 0.00229 | 0.0016 |
| -6.05 | 0.00249 | 0.00159 |
| -5.80 | 0.00258 | 0.00168 |
| -5.55 | 0.00254 | 0.00178 |
| -5.30 | 0.00241 | 0.00185 |
| -5.05 | 0.00229 | 0.00194 |
| -4.80 | 0.00223 | 0.00206 |
| -4.55 | 0.00223 | 0.00219 |
| -4.30 | 0.00229 | 0.00231 |
| -4.05 | 0.0024 | 0.00243 |
| -3.80 | 0.00254 | 0.00258 |
| -3.55 | 0.00271 | 0.00274 |
| -3.30 | 0.00291 | 0.00293 |
| -3.05 | 0.00308 | 0.00316 |
| -2.80 | 0.00315 | 0.00343 |
| -2.55 | 0.0031 | 0.00375 |
| -2.30 | 0.00302 | 0.00402 |
| -2.05 | 0.00301 | 0.00418 |
| -1.80 | 0.00315 | 0.00429 |
| -1.55 | 0.00341 | 0.00446 |
| -1.30 | 0.00371 | 0.00466 |
| -1.05 | 0.00397 | 0.00481 |
| -0.80 | 0.00423 | 0.00488 |
| -0.55 | 0.00461 | 0.00496 |
| -0.30 | 0.00508 | 0.00525 |
| -0.05 | 0.00552 | 0.00584 |
| +0.20 | 0.0058 | 0.00666 |
| +0.45 | 0.00591 | 0.00756 |
| +0.70 | 0.00594 | 0.00817 |
| +0.95 | 0.00604 | 0.00837 |
| +1.20 | 0.0062 | 0.00869 |
| +1.45 | 0.00633 | 0.00962 |
| +1.70 | 0.00646 | 0.0109 |
| +1.95 | 0.0066 | 0.0117 |
| +2.20 | 0.00676 | 0.0119 |
| +2.45 | 0.00698 | 0.0113 |
| +2.70 | 0.00732 | 0.0103 |
| +2.95 | 0.00769 | 0.00954 |
| +3.20 | 0.00792 | 0.00921 |
| +3.45 | 0.00795 | 0.00912 |
| +3.70 | 0.00782 | 0.00884 |
| +3.95 | 0.00766 | 0.00809 |
| +4.20 | 0.0076 | 0.00708 |
| +4.45 | 0.00762 | 0.00633 |
| +4.70 | 0.00762 | 0.00602 |
| +4.95 | 0.00761 | 0.00587 |
| +5.20 | 0.00759 | 0.00559 |
| +5.45 | 0.00756 | 0.00523 |
| +5.70 | 0.00748 | 0.00498 |
| +5.95 | 0.00733 | 0.00484 |
| +6.20 | 0.00715 | 0.0047 |
| +6.45 | 0.00705 | 0.00447 |
| +6.70 | 0.00708 | 0.00426 |
| +6.95 | 0.00711 | 0.00414 |
| +7.20 | 0.00688 | 0.00403 |
| +7.45 | 0.00641 | 0.00387 |
| +7.70 |  | 0.00375 |

| Element | Phase | Fitted shift (eV) | The fit's uncertainty (eV) | Difference of image energies (eV) |
| --- | --- | --- | --- | --- |
| Sr | BaSrHgPbO4 (F1) | -1.57 | 0.36 | 0.00 |

| Element | Phase | Reference | Up to five most prominent maxima, in eV (height in Mb) | Misfit to the reference (%) | Shift that aligns them (eV) |
| --- | --- | --- | --- | --- | --- |
| O | BaSrHgPbO4 (F1) | Ba2PbO4 | -2.0 (0.838), +2.8 (0.605), +5.5 (0.72), +11.1 (0.436) | 35.1 | shapes differ |
| O | Ba2PbO4 | Ba2PbO4 | +0.4 (0.614), +2.4 (1.05), +6.5 (0.602), +9.6 (0.473), +13.9 (0.533) | the reference |  |
| O | Sr2PbO4 | Ba2PbO4 | -2.5 (0.563), +0.4 (0.368), +2.6 (1.13), +8.7 (0.453), +14.9 (0.421) | 33.4 | shapes differ |
| Sr | BaSrHgPbO4 (F1) | Sr2PbO4 | -0.5 (0.0189), +3.1 (0.023) | 14.3 | -1.57 ± 0.36 |
| Sr | Sr2PbO4 | Sr2PbO4 | -7.9 (0.005), -4.1 (0.0109), +1.6 (0.0234), +3.6 (0.0278), +5.0 (0.0272) | the reference |  |
| Ba | BaSrHgPbO4 (F1) | Ba2PbO4 | -7.6 (0.00247), -5.8 (0.00258), +3.4 (0.00796) | 23.3 | shapes differ |
| Ba | Ba2PbO4 | Ba2PbO4 | -7.1 (0.00235), +2.1 (0.0119) | the reference |  |

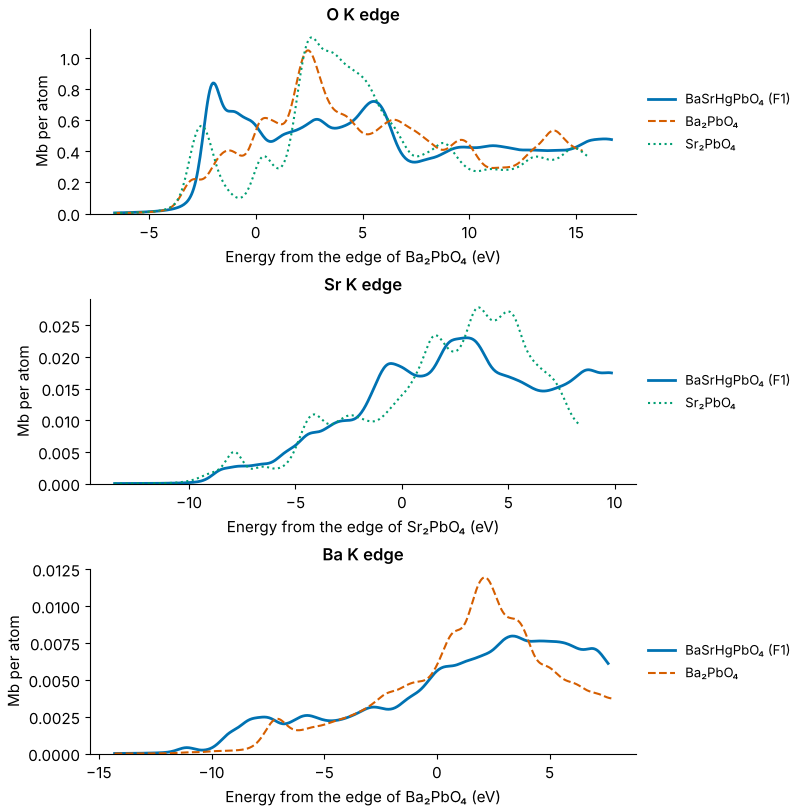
The K edges of a powder of BaSrHgPbO4 (F1) and of its competing phases, with a whole core hole, in r²SCAN. Lines are broadened by a Gaussian of 0.7 eV and a Lorentzian of 0.4 eV. The hole's lifetime isn't included, and would blur a heavy element's edge much more.

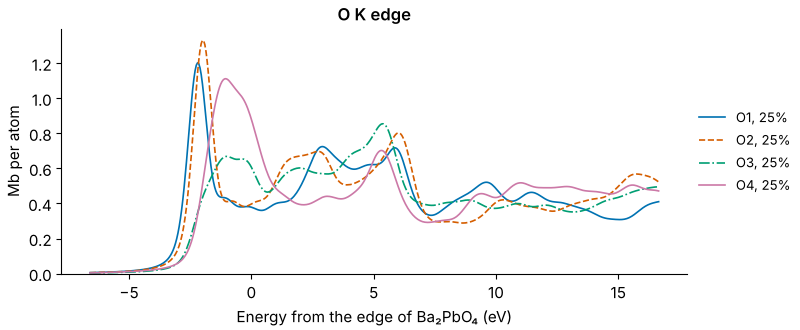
The K edges of single sites of BaSrHgPbO4 (F1-1), each with the share of the element's atoms that it stands for.

### Wall times

Each is the whole time from the start to the converged result. Like runs can differ several times over from one machine to another.

```
VASP, r²SCAN, ground state, a hole in O1's 1s and its K edge, BaSrHgPbO4 (F1-1), 40 atoms, 450 eV, 2×2×2 k-points, then 592 bands on 3×3×3: 13.3 min on 16 virtual CPU cores (Intel(R) Xeon(R) Processor)
VASP, r²SCAN, ground state, a hole in O2's 1s and its K edge, BaSrHgPbO4 (F1-1), 40 atoms, 450 eV, 2×2×2 k-points, then 592 bands on 3×3×3: 11.7 min on 16 virtual CPU cores (Intel(R) Xeon(R) Processor)
VASP, r²SCAN, ground state, a hole in O3's 1s and its K edge, BaSrHgPbO4 (F1-1), 40 atoms, 450 eV, 2×2×2 k-points, then 592 bands on 3×3×3: 13.5 min on 16 virtual CPU cores (AMD EPYC)
VASP, r²SCAN, ground state, a hole in O4's 1s and its K edge, BaSrHgPbO4 (F1-1), 40 atoms, 450 eV, 2×2×2 k-points, then 592 bands on 3×3×3: 11.8 min on 16 virtual CPU cores (Intel(R) Xeon(R) Processor)
VASP, r²SCAN, ground state, a hole in Sr1's 1s and its K edge, BaSrHgPbO4 (F1-1), 40 atoms, 450 eV, 2×2×2 k-points, then 592 bands on 3×3×3: 21.0 min on 16 virtual CPU cores (AMD EPYC)
VASP, r²SCAN, ground state, a hole in Ba1's 1s and its K edge, BaSrHgPbO4 (F1-1), 40 atoms, 450 eV, 2×2×2 k-points, then 592 bands on 3×3×3: 17.9 min on 16 virtual CPU cores (Intel(R) Xeon(R) Processor @ 2.80GHz)
VASP, r²SCAN, ground state, a hole in O1's 1s and its K edge, Ba2PbO4, 35 atoms, 450 eV, 3×3×3 k-points, then 480 bands on 4×3×3: 9.8 min on 16 virtual CPU cores (AMD EPYC)
VASP, r²SCAN, ground state, a hole in O2's 1s and its K edge, Ba2PbO4, 35 atoms, 450 eV, 3×3×3 k-points, then 480 bands on 4×3×3: 8.8 min on 16 virtual CPU cores (AMD EPYC)
VASP, r²SCAN, ground state, a hole in Ba1's 1s and its K edge, Ba2PbO4, 35 atoms, 450 eV, 3×3×3 k-points, then 480 bands on 4×3×3: 15.2 min on 16 virtual CPU cores (Intel(R) Xeon(R) Processor)
VASP, r²SCAN, ground state, a hole in O1's 1s and its K edge, Sr2PbO4, 56 atoms, 450 eV, 3×3×2 k-points, then 688 bands on 3×3×3: 14.0 min on 16 virtual CPU cores (Intel(R) Xeon(R) Processor)
VASP, r²SCAN, ground state, a hole in O2's 1s and its K edge, Sr2PbO4, 56 atoms, 450 eV, 3×3×2 k-points, then 688 bands on 3×3×3: 19.5 min on 16 virtual CPU cores (Intel(R) Xeon(R) Processor)
VASP, r²SCAN, ground state, a hole in Sr1's 1s and its K edge, Sr2PbO4, 56 atoms, 450 eV, 3×3×2 k-points, then 688 bands on 3×3×3: 30.6 min on 16 virtual CPU cores (Intel(R) Xeon(R) Processor @ 2.80GHz)
```

## Surface energies, cleavage and equilibrium shape of BaSrHgPbO₄, polymorph F1

### Set-up

The slabs are cut from F1-1, the ordering of polymorph F1 that stands for the most weight at 300 K, 99%. Miller indices refer to the conventional Cm cell with a = 13.810, b = 3.810 and c = 6.268 Å, α = 90.0°, β = 111.0° and γ = 90.0°.

A face's energy γ is what it costs to make a unit of its area, found from a slab with two faces: γ = (E_slab − N e_crystal)/2A, where the slab has N atoms and A is the area of one side. It sets which faces a crystal shows, where it cleaves, and how much small particles or thin films pay for their surface.

The many faces and cuts are ranked first in PET-MAD, an open machine-learned potential trained on r²SCAN, with the D3 dispersion correction added. The faces tried are the lattice's densest planes and those whose planes of atoms lie furthest apart. Each is cut between every two planes of atoms, through a plane whose atoms can be shared between the two sides, and along the path that breaks the weakest bonds, which needn't be flat. Every slab has the crystal's own composition. The lowest cuts are relaxed with their middle held, first in their own symmetry and then after a random shake of 0.1 Å.

### The ranking in PET-MAD

| Face | Spacing of lattice planes (Å) | Widest empty space between planes of atoms (Å) | Faces of its kind, with their opposites |
| --- | --- | --- | --- |
| (100) | 6.45 | 1.25 | 2 |
| (001) | 5.85 | 1.26 | 2 |
| (2 0 −1) | 5.40 | 1.38 | 2 |
| (201) | 3.72 | 1.09 | 2 |
| (110) | 3.65 | 0.69 | 4 |
| (4 0 −1) | 3.38 | 1.08 | 2 |
| (1 1 −1) | 3.25 | 1.11 | 4 |
| (1 0 −1) | 3.12 | 0.82 | 2 |
| (111) | 2.97 | 1.22 | 4 |
| (310) | 2.85 | 0.76 | 4 |
| (010) | 1.91 | 1.91 | 2 |
| (3 1 −1) | 2.84 | 1.86 | 4 |
| (101) | 2.37 | 1.45 | 2 |

For the cuts that were relaxed the program returned the following, with energies in J/m². Each relaxation has at most 90 steps, and a shake is kept only if it gains over 0.02 J/m² and 4%. A result is rejected if an atom moves over 3 Å, atoms come too close, the slab swells by 2.4 Å or its surface energy falls below −0.03 J/m², which may also drop a real reconstruction. Broken bonds are counted for one surface cell, whose area is given. A bond's cutoff is put in the widest gap among that pair's distances in the crystal, between 1.15 and 1.4 times the shortest, which gives 2.53 Å for Hg–O, 3.27 Å for Ba–O, 2.71 Å for Pb–O and 3.10 Å for Sr–O.

| Face | Atoms | Area (Å²) | Like sides | Broken bonds | Largest move (Å) | As cut | Relaxed | Shaken |
| --- | --- | --- | --- | --- | --- | --- | --- | --- |
| (3 1 −1) | 40 | 54.2 | no | 1 Pb–O, 2 Sr–O, 2 Ba–O | 0.55 | 0.700 | 0.549 | 0.549 |
| (100) | 32 | 23.9 | no | 1 Ba–O, 1 Sr–O | 0.21 | 0.726 | 0.632 | 0.632 |
| (100) | 32 | 23.9 | no | 1 Sr–O, 2 Ba–O | 0.31 | 0.922 | 0.761 | 0.762 |
| (010) | 64 | 80.8 | yes | 4 Ba–O, 4 Sr–O, 2 Pb–O | 0.44 | 1.009 | 0.776 | 0.776 |
| (111) | 40 | 51.9 | no | 1 Pb–O, 3 Sr–O, 3 Ba–O | 0.86 | 1.208 | 0.804 | 0.804 |
| (4 0 −1) | 40 | 45.5 | no | 1 Ba–O, 3 Sr–O | 0.37 | 1.009 | 0.805 | 0.805 |
| (2 0 −1) | 32 | 28.5 | no | 2 Sr–O | 0.44 | 1.021 | 0.814 | 0.814 |
| (110) | 80 | 84.3 | no | 6 Ba–O, 4 Sr–O, 2 Pb–O | 1.71 | 1.319 | 0.823 | 0.823 |
| (310) | 80 | 108.0 | no | 6 Sr–O, 2 Pb–O, 6 Ba–O | 1.29 | 1.202 | 0.833 | 0.833 |
| (110) | 80 | 84.3 | no | 2 Pb–O, 5 Sr–O, 5 Ba–O | 1.72 | 1.306 | 0.838 | 0.838 |
| (2 0 −1) | 64 | 57.0 | no | 2 Ba–O, 2 Sr–O, 1 Hg–O | 0.92 | 1.132 | 0.846 | 0.846 |
| (310) | 80 | 108.0 | no | 6 Sr–O, 2 Pb–O, 6 Ba–O | 1.54 | 1.302 | 0.849 | 0.849 |
| (1 1 −1) | 80 | 94.7 | no | 3 Pb–O, 6 Ba–O, 4 Sr–O | 1.45 | 1.306 | 0.855 | 0.854 |
| (1 1 −1) | 40 | 47.4 | no | 1 Pb–O, 3 Sr–O, 2 Ba–O | 0.85 | 1.206 | 0.860 | 0.860 |
| (4 0 −1) | 80 | 91.1 | no | 6 Sr–O, 4 Ba–O | 0.32 | 1.114 | 0.879 | 0.879 |
| (110) | 80 | 84.3 | no | 2 Pb–O, 5 Sr–O, 5 Ba–O | 1.26 | 1.325 | 0.882 | 0.882 |
| (3 1 −1) | 80 | 108.3 | no | 4 Ba–O, 3 Pb–O, 5 Sr–O | 2.56 | 1.320 | 0.910 | 0.910 |
| (4 0 −1) | 40 | 45.5 | no | 3 Sr–O, 2 Ba–O | 1.12 | 1.226 | 0.910 | 0.910 |
| (1 1 −1) | 80 | 94.7 | no | 3 Pb–O, 6 Ba–O, 4 Sr–O | 1.40 | 1.415 | 0.920 | 0.920 |
| (2 0 −1) | 64 | 57.0 | no | 2 Ba–O, 2 Sr–O, 1 Hg–O | 0.96 | 1.279 | 0.921 | 0.921 |
| (1 1 −1) | 80 | 94.7 | no | 3 Pb–O, 6 Ba–O, 4 Sr–O | 1.27 | 1.412 | 0.931 | 0.931 |
| (3 1 −1) | 80 | 108.3 | no | 2 Pb–O, 5 Sr–O, 6 Ba–O, 1 Hg–O | 2.29 | 1.419 | 0.932 | 0.898 |
| (100) | 64 | 47.8 | no | 2 Ba–O, 4 Sr–O, 1 Hg–O | 1.59 | 1.759 | 0.941 | 0.941 |
| (111) | 80 | 103.8 | no | 3 Pb–O, 6 Sr–O, 7 Ba–O | 2.55 | 1.652 | 0.946 | 0.946 |
| (310) | 40 | 54.0 | no | 1 Pb–O, 3 Ba–O, 3 Sr–O | 1.50 | 1.367 | 0.953 | 0.954 |
| (100) | 64 | 47.8 | no | 2 Ba–O, 4 Sr–O, 1 Hg–O | 1.72 | 1.760 | 0.954 | 0.954 |
| (111) | 80 | 103.8 | no | 3 Pb–O, 6 Sr–O, 7 Ba–O | 2.30 | 1.669 | 0.973 | 0.973 |
| (310) | 40 | 54.0 | no | 1 Pb–O, 2 Ba–O, 3 Sr–O, 1 Hg–O | 1.70 | 1.329 | 0.987 | 0.987 |
| (110) | 40 | 42.1 | no | 1 Pb–O, 2 Ba–O, 2 Sr–O | 0.96 | 1.331 | 0.991 | 0.991 |
| (201) | 80 | 82.8 | no | 2 Hg–O, 4 Sr–O, 2 Ba–O | 1.24 | 1.368 | 0.995 | 0.995 |
| (111) | 80 | 103.8 | no | 2 Pb–O, 8 Sr–O, 6 Ba–O | 2.07 | 1.560 | 1.029 | 1.029 |
| (111) | 40 | 51.9 | no | 1 Pb–O, 4 Sr–O, 3 Ba–O | 2.07 | 1.560 | 1.029 | 1.029 |
| (101) | 96 | 130.2 | no | 6 Ba–O, 6 Sr–O, 3 Hg–O, 2 Pb–O | 2.13 | 1.663 | 1.238 (cut to 40 steps, as more were rejected) | 1.040 |
| (4 0 −1) | 80 | 91.1 | no | 6 Sr–O, 4 Ba–O | 1.51 | 1.449 | 1.054 | 1.054 |
| (201) | 40 | 41.4 | no | 1 Hg–O, 2 Sr–O, 1 Ba–O | 0.72 | 1.340 | 1.088 | 1.084 |
| (1 0 −1) | 40 | 49.4 | no | 3 Sr–O, 1 Hg–O | 0.44 | 1.333 | 1.093 | 1.092 |
| (101) | 48 | 65.1 | no | 2 Ba–O, 2 Sr–O, 2 Hg–O, 1 Pb–O | 1.46 | 1.586 | 1.166 | 1.105 |
| (1 0 −1) | 80 | 98.8 | no | 4 Ba–O, 2 Sr–O, 3 Hg–O, 2 Pb–O | 1.67 | 1.821 | 1.111 | 1.111 |
| (201) | 80 | 82.8 | no | 2 Hg–O, 4 Sr–O, 2 Ba–O | 0.86 | 1.389 | 1.114 | 1.088 |
| (3 1 −1) | 40 | 54.2 | no | 3 Ba–O, 3 Sr–O, 1 Pb–O | 1.06 | 1.429 | 1.115 | 1.115 |
| (201) | 40 | 41.4 | no | 2 Sr–O, 1 Ba–O, 1 Hg–O | 0.94 | 1.440 | 1.151 | 1.151 |
| (001) | 64 | 52.6 | no | 6 Sr–O, 2 Ba–O | 1.07 | 1.601 | 1.170 | 1.169 |
| (1 0 −1) | 40 | 49.4 | no | 5 Sr–O, 1 Ba–O | 1.24 | 1.460 | 1.183 | 1.183 |
| (001) | 64 | 52.6 | no | 1 Ba–O, 4 Sr–O, 1 Hg–O | 1.44 | 1.759 | 1.204 | 1.204 |
| (1 0 −1) | 80 | 98.8 | no | 6 Sr–O, 6 Ba–O, 2 Hg–O | 1.47 | 1.823 | 1.214 | 1.214 |
| (101) | 48 | 65.1 | no | 2 Hg–O, 3 Sr–O, 1 Ba–O | 1.05 | 1.464 | 1.217 | 1.206 |
| (1 0 −1) | 40 | 49.4 | no | 1 Ba–O, 1 Pb–O, 2 Sr–O, 1 Hg–O | 1.07 | 1.619 | 1.232 | 1.232 |
| (1 1 −1) | 40 | 47.4 | no | 1 Pb–O, 3 Ba–O, 2 Sr–O | 0.99 | 1.629 | 1.246 | 1.246 |
| (2 0 −1) | 32 | 28.5 | no | 1 Hg–O, 2 Ba–O | 1.26 | 1.561 | 1.294 | 1.294 |
| (001) | 32 | 26.3 | no | 1 Sr–O, 1 Hg–O | 0.49 | 1.508 | 1.305 | 1.289 |
| (001) | 32 | 26.3 | no | 3 Sr–O, 1 Ba–O | 1.05 | 1.661 | 1.366 | 1.366 |
| (101) | 48 | 65.1 | no | 3 Sr–O, 2 Ba–O, 2 Hg–O | 0.91 | 1.566 | 1.369 | 1.347 |
| (101) | 48 | 65.1 | no | 7 Sr–O, 4 Ba–O | 2.84 | 1.856 | 1.375 | 1.375 |
| (201) | 40 | 41.4 | no | 4 Sr–O, 3 Ba–O | 2.53 | 1.876 | 1.404 | 1.404 |
| (1 0 −1) | 40 | 49.4 | no | 5 Sr–O, 2 Ba–O | 0.48 | 1.768 | 1.526 | 1.525 |
| (201) | 40 | 41.4 | no | 4 Sr–O, 4 Ba–O | 2.20 | 1.996 | 1.731 | rejected |
| (001) | 32 | 26.3 | no | 3 Sr–O, 2 Ba–O | 0.92 | 2.275 | 1.986 | rejected |

A face's best cut is its lowest, though a tie within 5% goes to one with like sides, and then to the one with fewest atoms. The whole ranking took 9 minutes on a machine with 16 CPU cores.

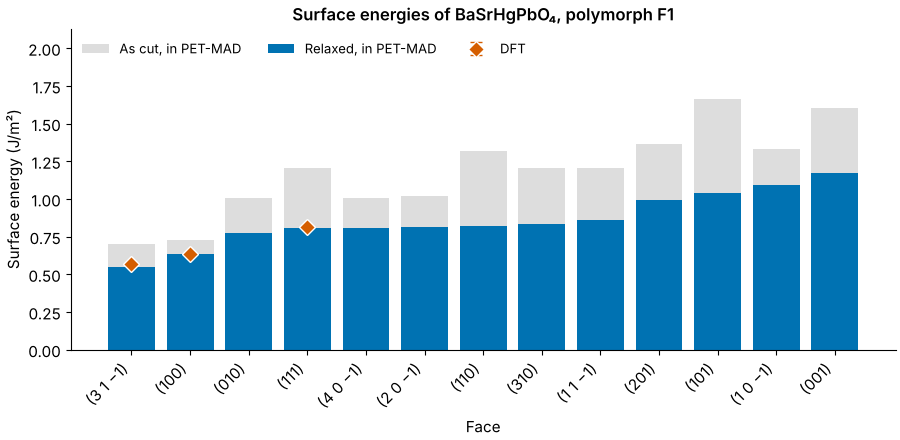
The energy of each face's best cut, before and after relaxing in PET-MAD, and in DFT for the faces that were run there, with their numerical errors where those are larger than the markers.

### The equilibrium shape

By Wulff's construction, the shape of least surface energy for its volume has each face at a distance from the centre in proportion to its γ. A face whose plane lies outside the others' doesn't appear. Where a slab's sides differ, both get their mean energy.

| Face | γ (J/m²) | Share of the area |
| --- | --- | --- |
| (3 1 −1) | 0.549 | 54% |
| (100) | 0.632 | 19% |
| (010) | 0.776 | none |
| (111) | 0.804 | 16% |
| (4 0 −1) | 0.805 | under 1% |
| (2 0 −1) | 0.814 | 6% |
| (110) | 0.823 | none |
| (310) | 0.833 | none |
| (1 1 −1) | 0.860 | none |
| (201) | 0.995 | under 1% |
| (101) | 1.040 | 4% |
| (1 0 −1) | 1.093 | none |
| (001) | 1.170 | none |

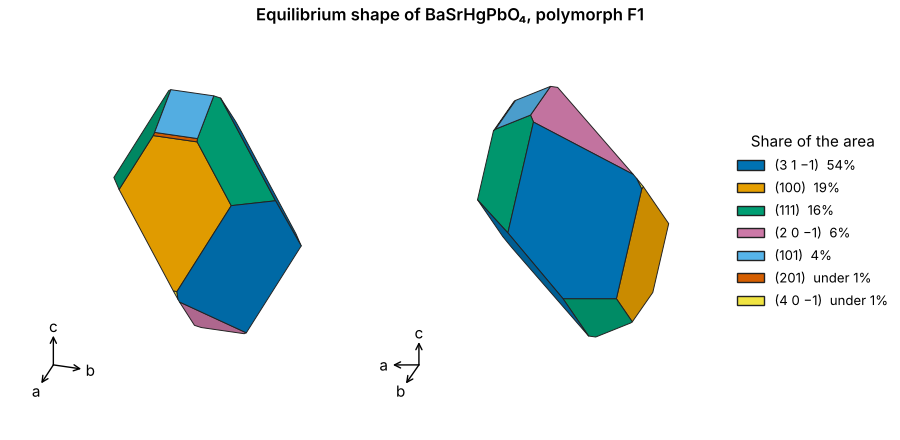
The equilibrium shape by Wulff's construction from PET-MAD's surface energies, seen from two directions. Faces that symmetry makes equal share a colour with their opposites, and the arrows are the cell's edges.

The mean over the area is Σ share × γ = 0.643 J/m², and the faces' spread about it is 20% of that. With the distances in units of γ, the shape has an area of 8.318 and a volume of 1.784, so its shape factor A/V^(2/3) is 5.65, against (36π)^(1/3) = 4.84 for a sphere. The crystal has 19.25 Å³ an atom, so a particle whose volume is that of a cube of side L has a surface energy per atom of 40.16 meV/Å² × 5.65 × 19.25 Å³/L, which is 87 meV for 5 nm, 22 meV for 20 nm and 4 meV for 100 nm.

### Slabs in DFT

The faces (3 1 −1), (100) and (111) are calculated in r²SCAN+rVV10, in VASP with a 600 eV cutoff. Each run starts from PET-MAD's slab. After each DFT point, the next geometry is the least of PET-MAD's energy with its slope corrected to DFT's forces, within 0.2 Å.

#### The (3 1 −1) face

The slab has 40 atoms in 5 repeats of the crystal, and as cut is 12.4 Å thick between its outermost atoms, with 15.8 Å of vacuum. Its surface cell is 7.335 by 7.719 Å at 73.0°, with an area of 54.16 Å², and its k-mesh is 3×3×1. The cut breaks 1 Pb–O bond, 2 Sr–O bonds and 2 Ba–O bonds in each surface cell. Its two sides differ, so a dipole correction is applied, and the energy is the mean of the two. The 8 atoms nearest the middle are held.

The crystal itself is calculated first, in a cell with the same surface vectors and a 3×3×6 mesh, so that errors of the mesh cancel. VASP printed:

```
  FREE ENERGIE OF THE ION-ELECTRON SYSTEM (eV)
  ---------------------------------------------------
  free  energy   TOTEN  =      -190.06425357 eV

  energy  without entropy=     -190.06425357  energy(sigma->0) =     -190.06425357

 POSITION                                       TOTAL-FORCE (eV/Angst)
 -----------------------------------------------------------------------------------
      0.81770      1.91269      0.94121         0.003182      0.001134      0.001582
      3.76058      4.52508      1.53156        -0.002315     -0.003228      0.000191
      7.42156      8.40771      1.91268        -0.004951     -0.001053     -0.002859
      7.26686      5.40079      0.93023         0.000935      0.001414     -0.000138
      6.03340      3.21450      1.29210         0.001625     -0.001588      0.002018
      2.12070      6.87762      1.62995         0.001164      0.002247     -0.000444
      2.29594      3.19340      1.25534         0.001840     -0.000750      0.001700
      5.78755      7.10569      1.50199        -0.001480      0.001825     -0.002050
 -----------------------------------------------------------------------------------
    total drift:                               -0.002689     -0.002319      0.000824
```

Its 8 atoms have −190.0643 eV, or −23.75803 eV each, and its largest force is 0.006 eV/Å. Those leftover forces are taken off the slab's, and the work that they do is added back to its energy, so that only the face moves the atoms.

The slab's point 1:

```
       N       E                     dE             d eps       ncg     rms          rms(c)
DAV:   1    -0.946554347246E+03   -0.94655E+03   -0.90873E+00  3600   0.175E+01    0.194E+01
DAV:   2    -0.946596835889E+03   -0.42489E-01   -0.13719E+00  4376   0.539E+00    0.163E+01
DAV:   3    -0.946514812524E+03    0.82023E-01   -0.12447E+00  4392   0.574E+00    0.323E+00
DAV:   4    -0.946462204441E+03    0.52608E-01   -0.22638E-01  3880   0.246E+00    0.154E+00
DAV:   5    -0.946437072589E+03    0.25132E-01   -0.13210E-01  4648   0.149E+00    0.562E-01
DAV:   6    -0.946436945812E+03    0.12678E-03   -0.13562E-02  4144   0.572E-01    0.523E-01
DAV:   7    -0.946436635225E+03    0.31059E-03   -0.24409E-03  4456   0.299E-01    0.433E-01
DAV:   8    -0.946435488000E+03    0.11472E-02   -0.19443E-03  4256   0.361E-01    0.205E-01
DAV:   9    -0.946436415821E+03   -0.92782E-03   -0.31701E-03  4336   0.259E-01    0.186E-01
DAV:  10    -0.946436979466E+03   -0.56365E-03   -0.68552E-04  4160   0.127E-01    0.986E-02
DAV:  11    -0.946438571291E+03   -0.15918E-02   -0.53877E-04  3512   0.100E-01    0.810E-02
DAV:  12    -0.946440734800E+03   -0.21635E-02   -0.12668E-03  3832   0.169E-01    0.570E-02
DAV:  13    -0.946441472432E+03   -0.73763E-03   -0.59146E-04  3936   0.797E-02    0.466E-02
DAV:  14    -0.946441905668E+03   -0.43324E-03   -0.87319E-05  2872   0.358E-02    0.291E-02
DAV:  15    -0.946442138127E+03   -0.23246E-03   -0.29160E-05  2320   0.227E-02    0.283E-02
DAV:  16    -0.946443112879E+03   -0.97475E-03   -0.43290E-04  2928   0.415E-02    0.197E-02
DAV:  17    -0.946443206003E+03   -0.93124E-04   -0.95501E-05  2872   0.300E-02    0.165E-02
DAV:  18    -0.946443346090E+03   -0.14009E-03   -0.44945E-05  2544   0.206E-02    0.135E-02
DAV:  19    -0.946443425052E+03   -0.78961E-04   -0.51182E-05  2624   0.193E-02    0.757E-03
DAV:  20    -0.946443455497E+03   -0.30446E-04   -0.20225E-05  2248   0.166E-02    0.769E-03
DAV:  21    -0.946443462257E+03   -0.67603E-05   -0.23374E-05  2248   0.167E-02
   1 F= -.94644346E+03 E0= -.94644346E+03  d E =-.519621E-26

  FREE ENERGIE OF THE ION-ELECTRON SYSTEM (eV)
  ---------------------------------------------------
  free  energy   TOTEN  =      -946.44346226 eV

  energy  without entropy=     -946.44346226  energy(sigma->0) =     -946.44346226

 dipolmoment           0.000000      0.000000     -0.664681 electrons x Angstroem

 POSITION                                       TOTAL-FORCE (eV/Angst)
 -----------------------------------------------------------------------------------
      7.33558      5.39881      8.44392         0.018311     -0.076441      0.117731
      0.79816      1.86009      8.13891        -0.018591      0.015135      0.059055
      3.75735      4.45713      8.62232         0.057687      0.023710      0.071405
      5.24837      1.01828      8.81721         0.040525      0.022358      0.109353
      5.31236      6.99757     10.75162        -0.072292      0.037826      0.124856
      6.21298      3.48180     10.87699         0.003768      0.012565      0.090865
      9.17576      6.16522     11.34451         0.032429      0.020627      0.113072
      3.20936      2.60169     11.76934         0.032042      0.009727      0.214804
      1.05549      1.19210     13.58582        -0.280683      0.123948      0.731671
      4.19471      5.08708     13.59679        -0.002920      0.057486      0.482612
      4.88470      0.31639     14.18714         0.109515     -0.028212      0.489597
      8.54568      4.19902     14.56827        -0.027045      0.119984      0.381198
      6.38991      2.79772     16.52421        -0.086634      0.039456      0.248809
      2.23385      6.67700     16.65175         0.019144     -0.003203      0.160348
      2.92485      1.93554     17.09164         0.003950     -0.021617      0.128867
      6.56144      5.81191     17.55047         0.011139      0.047589      0.155834
      4.27804      4.43173     19.23869        -0.049598      0.099174      0.151610
      5.21156      0.90686     19.39345         0.041381     -0.021892      0.052279
      8.21836      3.49653     19.69057        -0.048137     -0.055406      0.121934
      2.28304      0.01962     20.18027        -0.020365     -0.029202      0.104380
      6.09523      3.26949      8.39051        -0.001192      0.002216     -0.047521
      4.07507      4.80320     11.10726        -0.008926     -0.012108     -0.200194
      2.07491      6.38889     13.94769         0.056266      0.116754     -0.513189
      5.15629      0.60882     16.80981         0.023899      0.003553     -0.173115
      3.07860      2.20496     19.58176         0.015718      0.020359     -0.164944
      2.17367      6.77500      8.43663         0.025592      0.015841     -0.029043
      5.25198      1.05995     11.36367        -0.009295     -0.020513     -0.218800
      3.24482      2.66893     14.28554        -0.011553     -0.135703     -0.729581
      8.58306      4.25264     17.10717        -0.029551     -0.014337     -0.245347
      6.56854      5.87227     20.03099         0.034667     -0.040053     -0.223409
      2.29829      3.12340      8.34996        -0.005466     -0.003567      0.022294
      7.69063      4.82695     11.04217        -0.012371     -0.016784     -0.014188
      5.67294      6.36779     13.91093        -0.044577      0.044032     -0.214237
      1.45412      0.60937     16.80946        -0.019077      0.038570     -0.081201
      6.74438      2.16626     19.54748        -0.009736      0.088352     -0.036342
      5.87980      7.01664      8.44471        -0.030165     -0.005165     -0.044098
      1.58227      1.29545     11.25719         0.038457     -0.037210     -0.222272
      6.91168      2.89700     14.15758         0.169998     -0.289912     -0.657498
      4.95746      4.52180     16.94876         0.073214     -0.103828     -0.193978
      2.96821      6.12635     19.73631        -0.019528     -0.044108     -0.123614
 -----------------------------------------------------------------------------------
    total drift:                               -0.001087     -0.000353      0.004691
```

The slab's point 2, which is its lowest:

```
       N       E                     dE             d eps       ncg     rms          rms(c)
DAV:   1    -0.928594226751E+03   -0.92859E+03   -0.16156E+03  3368   0.189E+02    0.361E+01
DAV:   2    -0.945497993092E+03   -0.16904E+02   -0.16736E+02  3760   0.562E+01    0.685E+00
DAV:   3    -0.946587209184E+03   -0.10892E+01   -0.12166E+01  4424   0.148E+01    0.756E+00
DAV:   4    -0.946588657333E+03   -0.14481E-02   -0.70531E-01  4440   0.359E+00    0.620E+00
DAV:   5    -0.946542861339E+03    0.45796E-01   -0.98058E-02  4536   0.145E+00    0.487E+00
DAV:   6    -0.946494760725E+03    0.48101E-01   -0.10222E-01  3976   0.190E+00    0.227E+00
DAV:   7    -0.946494518074E+03    0.24265E-03   -0.89374E-02  4128   0.146E+00    0.686E-01
DAV:   8    -0.946496452059E+03   -0.19340E-02   -0.25423E-02  4144   0.669E-01    0.579E-01
DAV:   9    -0.946497189942E+03   -0.73788E-03   -0.27761E-03  4440   0.278E-01    0.522E-01
DAV:  10    -0.946496408119E+03    0.78182E-03   -0.12844E-03  3888   0.229E-01    0.346E-01
DAV:  11    -0.946496229254E+03    0.17886E-03   -0.24400E-03  4312   0.319E-01    0.134E-01
DAV:  12    -0.946496304621E+03   -0.75367E-04   -0.10153E-03  4216   0.134E-01    0.830E-02
DAV:  13    -0.946496356961E+03   -0.52341E-04   -0.16832E-04  3464   0.841E-02    0.583E-02
DAV:  14    -0.946496445752E+03   -0.88791E-04   -0.91540E-05  3192   0.652E-02    0.357E-02
DAV:  15    -0.946496548646E+03   -0.10289E-03   -0.72021E-05  3112   0.704E-02    0.172E-02
DAV:  16    -0.946496616811E+03   -0.68165E-04   -0.92530E-05  3112   0.426E-02    0.229E-02
DAV:  17    -0.946496635202E+03   -0.18391E-04   -0.14996E-05  2056   0.253E-02    0.210E-02
DAV:  18    -0.946496695334E+03   -0.60132E-04   -0.83691E-06  1736   0.271E-02    0.118E-02
DAV:  19    -0.946496769299E+03   -0.73965E-04   -0.43093E-05  2512   0.266E-02    0.712E-03
DAV:  20    -0.946496780765E+03   -0.11466E-04   -0.79658E-06  1944   0.180E-02
   1 F= -.94649678E+03 E0= -.94649678E+03  d E =-.380535E-97

  FREE ENERGIE OF THE ION-ELECTRON SYSTEM (eV)
  ---------------------------------------------------
  free  energy   TOTEN  =      -946.49678076 eV

  energy  without entropy=     -946.49678076  energy(sigma->0) =     -946.49678076

 dipolmoment           0.000000      0.000000     -0.427777 electrons x Angstroem

 POSITION                                       TOTAL-FORCE (eV/Angst)
 -----------------------------------------------------------------------------------
      7.39077      5.37720      8.53326         0.004938      0.006688     -0.018362
      0.85637      1.85984      8.23134         0.013494      0.015203     -0.025943
      3.82648      4.46249      8.63973        -0.015540     -0.010590     -0.030071
      5.29302      1.00843      8.83021        -0.008317     -0.008565     -0.048210
      5.30796      7.00093     10.74157         0.011243     -0.014453     -0.077365
      6.23852      3.47182     10.93923         0.008241      0.008845     -0.030913
      9.20244      6.16228     11.39825        -0.008088     -0.012430     -0.039386
      3.22607      2.59558     11.78726        -0.019877     -0.012017     -0.069930
      1.05549      1.19210     13.58582        -0.342318      0.138105      0.623228
      4.19471      5.08708     13.59679         0.002985      0.092849      0.407809
      4.88470      0.31639     14.18714         0.158163     -0.050908      0.411262
      8.54568      4.19902     14.56827        -0.063460      0.150616      0.248437
      6.38232      2.79183     16.57807         0.009309     -0.016865     -0.084058
      2.26122      6.66571     16.80196        -0.011238      0.015594     -0.000323
      2.93979      1.95421     17.06789         0.002119      0.007694     -0.032535
      6.53892      5.82541     17.51235        -0.010779     -0.004970     -0.056864
      4.23110      4.45983     19.17761        -0.001342     -0.021294     -0.045143
      5.18593      0.91521     19.38870        -0.010222      0.010924     -0.025630
      8.18558      3.51040     19.70693        -0.015766     -0.005132     -0.032528
      2.21000      0.04177     20.10163        -0.006531      0.008628     -0.023907
      6.14817      3.26291      8.42932         0.001835     -0.006578      0.054559
      4.09780      4.79716     11.10994         0.014912     -0.006643      0.072078
      2.07491      6.38889     13.94769         0.134632      0.122230     -0.396581
      5.16150      0.61254     16.79637         0.013106     -0.010295      0.063447
      3.05745      2.22450     19.54539         0.014779      0.004173      0.045473
      2.22298      6.77231      8.46935         0.007385     -0.000311      0.029813
      5.25757      1.04484     11.35439        -0.003723      0.007448      0.073973
      3.24482      2.66893     14.28554        -0.012877     -0.165774     -0.602486
      8.55293      4.23987     17.09443        -0.000657      0.005494      0.050840
      6.50159      5.88125     19.97258        -0.016196      0.010395      0.037905
      2.36055      3.12783      8.39771         0.011802     -0.004084      0.021024
      7.71822      4.81802     11.09751         0.006297     -0.008957      0.018185
      5.67294      6.36779     13.91093        -0.040459      0.052621     -0.178767
      1.47061      0.62416     16.82212         0.013400     -0.005141      0.026970
      6.70637      2.19164     19.54960         0.003509     -0.006643      0.005231
      5.92615      6.99202      8.44831         0.005907      0.007724      0.049160
      1.59288      1.30072     11.23250        -0.002504      0.020737      0.083250
      6.91168      2.89700     14.15758         0.171188     -0.358805     -0.546905
      4.94185      4.51235     16.90380        -0.011551      0.027530      0.061369
      2.88737      6.15567     19.62026        -0.007797      0.016958     -0.018108
 -----------------------------------------------------------------------------------
    total drift:                               -0.002863      0.003255      0.043708
```

The whole job in r²SCAN+rVV10, with the crystal's run, took 89 minutes on a machine with 16 CPU cores. For each point the relaxation's driver returned the following. Its force is the largest on a free atom, after the crystal's are taken off.

| Point | Energy (eV) | Work added back (eV) | Largest force (eV/Å) | Surface energy (J/m²) | Expected further fall (J/m²) | Electronic cycles |
| --- | --- | --- | --- | --- | --- | --- |
| 1 | −946.4435 | 0.0004 | 0.267 | 0.5737 | 0.0083 | 21 |
| 2 | −946.4968 | 0.0016 | 0.087 | 0.5659 | 0.0015 | 20 |

At the lowest point, γ = (E_slab + W − N e_crystal)/2A = (−946.4968 + (0.0016) − 40 × (−23.75803))/(2 × 54.16) = 0.03532 eV/Å², or 0.566 J/m². PET-MAD gave 0.549. The largest force on a held atom is 0.72 eV/Å. The relaxation ends here, since a further step is expected to gain under 0.004 J/m².

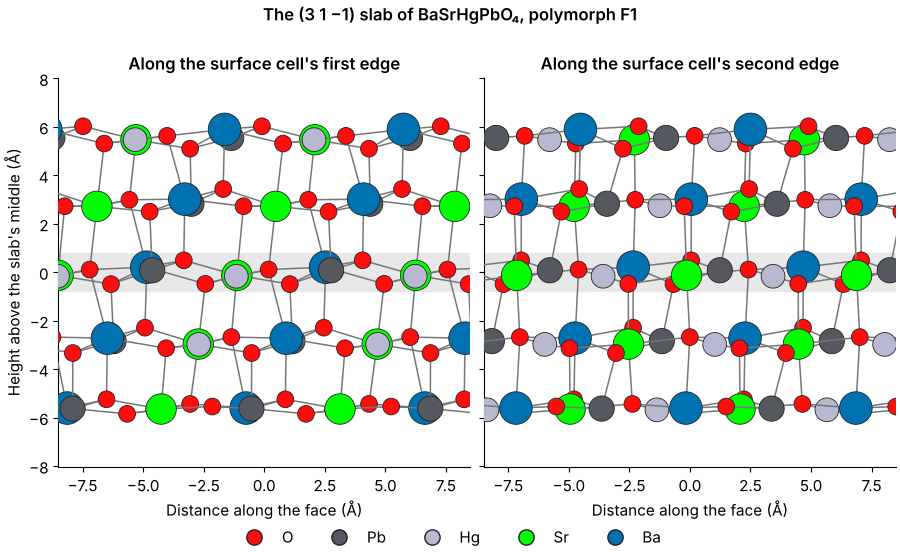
The (3 1 −1) slab at its lowest point in DFT, seen edge on from two directions, with vacuum above and below. The grey band spans the atoms that were held where the crystal has them.

To test the thickness, the same cut is relaxed in PET-MAD with more repeats and a deeper skin of free atoms, in the cut's own symmetry. It returned:

| Atoms | Thickness (Å) | Energy (eV) | Crystal's energy per atom (eV) | γ (J/m²) |
| --- | --- | --- | --- | --- |
| 40 | 12.35 | −231.3626 | −5.876922 | 0.5494 |
| 48 | 15.20 | −278.3000 | −5.876922 | 0.5609 |
| 56 | 18.04 | −325.3210 | −5.876922 | 0.5601 |

Once relaxed it has O, Ba, Pb, Hg and Sr outermost on top and O, Hg, Sr, Pb and Ba below. The atom that moved most is O 1, by 0.65 Å. The atoms are numbered in the order of VASP's output. In the table x and y lie in the face and z is the height above the slab's middle, all in Å. The move is from the atom's place in the crystal, and a positive outward move is away from the middle. Neighbours are counted out to the bonds' cutoffs.

| Atom | x | y | z | Move | Outward | Neighbours in the crystal, as cut and relaxed |
| --- | --- | --- | --- | --- | --- | --- |
| O 1 | 7.391 | 5.377 | −5.544 | 0.646 | −0.633 | 4, 3, 3 |
| O 2 | 0.856 | 1.860 | −5.846 | 0.327 | −0.320 | 4, 3, 3 |
| O 3 | 3.826 | 4.462 | −5.437 | 0.166 | −0.138 | 5, 4, 4 |
| O 4 | 5.293 | 1.008 | −5.247 | 0.136 | +0.052 | 4, 4, 4 |
| O 5 | 5.308 | 7.001 | −3.335 | 0.024 | +0.001 | 4, 4, 4 |
| O 6 | 6.239 | 3.472 | −3.138 | 0.198 | −0.185 | 4, 4, 4 |
| O 7 | 9.202 | 6.162 | −2.679 | 0.113 | −0.054 | 5, 5, 5 |
| O 8 | 3.226 | 2.596 | −2.290 | 0.074 | −0.062 | 4, 4, 4 |
| O 9 | 1.055 | 1.192 | −0.491 | held |  | 4, 4, 4 |
| O 10 | 4.195 | 5.087 | −0.480 | held |  | 4, 4, 4 |
| O 11 | 4.885 | 0.316 | 0.110 | held |  | 5, 5, 5 |
| O 12 | 8.546 | 4.199 | 0.491 | held |  | 4, 4, 4 |
| O 13 | 6.382 | 2.792 | 2.501 | 0.153 | +0.149 | 4, 4, 4 |
| O 14 | 2.261 | 6.666 | 2.725 | 0.365 | +0.362 | 4, 4, 4 |
| O 15 | 2.940 | 1.954 | 2.991 | 0.072 | +0.038 | 5, 5, 5 |
| O 16 | 6.539 | 5.825 | 3.435 | 0.112 | +0.101 | 4, 4, 4 |
| O 17 | 4.231 | 4.460 | 5.101 | 0.241 | −0.094 | 4, 4, 4 |
| O 18 | 5.186 | 0.915 | 5.312 | 0.174 | +0.106 | 4, 4, 4 |
| O 19 | 8.186 | 3.510 | 5.630 | 0.184 | −0.166 | 5, 4, 4 |
| O 20 | 4.463 | 7.425 | 6.025 | 0.203 | −0.152 | 4, 3, 3 |
| Sr 21 | 6.148 | 3.263 | −5.648 | 0.209 | −0.167 | 6, 5, 5 |
| Sr 22 | 4.098 | 4.797 | −2.967 | 0.044 | −0.005 | 6, 6, 6 |
| Sr 23 | 2.075 | 6.389 | −0.129 | held |  | 6, 6, 6 |
| Sr 24 | 5.162 | 0.613 | 2.719 | 0.026 | +0.006 | 6, 6, 6 |
| Sr 25 | 3.057 | 2.224 | 5.468 | 0.173 | −0.088 | 6, 5, 5 |
| Ba 26 | 2.223 | 6.772 | −5.608 | 0.196 | +0.130 | 6, 5, 5 |
| Ba 27 | 5.258 | 1.045 | −2.723 | 0.101 | +0.088 | 6, 6, 6 |
| Ba 28 | 3.245 | 2.669 | 0.208 | held |  | 6, 6, 6 |
| Ba 29 | 8.553 | 4.240 | 3.017 | 0.061 | −0.034 | 6, 6, 6 |
| Ba 30 | 6.502 | 5.881 | 5.896 | 0.126 | +0.001 | 6, 5, 5 |
| Hg 31 | 2.361 | 3.128 | −5.679 | 0.196 | −0.173 | 2, 2, 2 |
| Hg 32 | 7.718 | 4.818 | −2.980 | 0.081 | −0.029 | 2, 2, 2 |
| Hg 33 | 5.673 | 6.368 | −0.166 | held |  | 2, 2, 2 |
| Hg 34 | 1.471 | 0.624 | 2.745 | 0.091 | +0.068 | 2, 2, 2 |
| Hg 35 | 6.706 | 2.192 | 5.473 | 0.107 | −0.047 | 2, 2, 2 |
| Pb 36 | 5.926 | 6.992 | −5.629 | 0.181 | +0.023 | 3, 3, 3 |
| Pb 37 | 1.593 | 1.301 | −2.845 | 0.091 | +0.082 | 3, 3, 3 |
| Pb 38 | 6.912 | 2.897 | 0.081 | held |  | 3, 3, 3 |
| Pb 39 | 4.942 | 4.512 | 2.827 | 0.101 | −0.097 | 3, 3, 3 |
| Pb 40 | 2.887 | 6.156 | 5.543 | 0.247 | −0.223 | 3, 2, 2 |

These are the cut slab's bonds that have an atom within 2 Å of the outermost ones, with the same pairs of atoms after relaxing.

| Bond | Count | Mean and range as cut (Å) | Relaxed (Å) |
| --- | --- | --- | --- |
| Hg–O | 4 | 1.990 (1.98 to 2.00) | 1.988 (1.97 to 2.00) |
| Ba–O | 12 | 2.714 (2.56 to 2.87) | 2.692 (2.46 to 3.01) |
| Pb–O | 6 | 2.262 (2.13 to 2.33) | 2.234 (2.08 to 2.38) |
| Sr–O | 12 | 2.544 (2.43 to 2.63) | 2.513 (2.41 to 2.62) |

No surface stress is taken from this slab, since a held atom is under more than 0.5 eV/Å or has lost a neighbour.

#### The (100) face

The slab has 32 atoms in 4 repeats of the crystal, and as cut is 24.5 Å thick between its outermost atoms, with 15.8 Å of vacuum. Its surface cell is 3.810 by 6.268 Å at 90.0°, with an area of 23.88 Å², and its k-mesh is 5×3×1. The cut breaks 1 Ba–O bond and 1 Sr–O bond in each surface cell. Its two sides differ, so a dipole correction is applied, and the energy is the mean of the two. The 16 atoms nearest the middle are held.

The crystal itself is calculated first, in a cell with the same surface vectors and a 5×3×3 mesh, so that errors of the mesh cancel. VASP printed:

```
  FREE ENERGIE OF THE ION-ELECTRON SYSTEM (eV)
  ---------------------------------------------------
  free  energy   TOTEN  =      -190.06435838 eV

  energy  without entropy=     -190.06435838  energy(sigma->0) =     -190.06435838

 POSITION                                       TOTAL-FORCE (eV/Angst)
 -----------------------------------------------------------------------------------
      3.81034      5.90964      0.62448         0.000000      0.003278     -0.000039
      3.81035      3.08535      2.61768         0.000000     -0.002164     -0.002442
      3.81035      1.10144      5.82197         0.000000     -0.005220     -0.000076
      1.90517     -0.23772      3.67542        -0.000000      0.000693      0.001849
      1.90517      4.58704      1.59009         0.000000      0.001809     -0.002506
      1.90517      2.32438      4.62381        -0.000000      0.000394      0.001767
      3.81035      1.37133      1.58958         0.000000      0.001662     -0.002069
      3.81034     -0.81078      4.88533        -0.000000     -0.000453      0.003517
 -----------------------------------------------------------------------------------
    total drift:                                0.008044     -0.002232     -0.002434
```

Its 8 atoms have −190.0644 eV, or −23.75804 eV each, and its largest force is 0.005 eV/Å. Those leftover forces are taken off the slab's, and the work that they do is added back to its energy, so that only the face moves the atoms.

The slab's point 1:

```
       N       E                     dE             d eps       ncg     rms          rms(c)
DAV:   1    -0.758479886353E+03   -0.75848E+03   -0.70681E+00  3488   0.160E+01    0.185E+01
DAV:   2    -0.758457011587E+03    0.22875E-01   -0.89180E-01  4224   0.534E+00    0.150E+01
DAV:   3    -0.758489502738E+03   -0.32491E-01   -0.15547E+00  4264   0.618E+00    0.400E+00
DAV:   4    -0.758380146681E+03    0.10936E+00   -0.28005E-01  3912   0.295E+00    0.194E+00
DAV:   5    -0.758346302706E+03    0.33844E-01   -0.21968E-01  4440   0.206E+00    0.994E-01
DAV:   6    -0.758346503756E+03   -0.20105E-03   -0.20535E-02  4080   0.759E-01    0.491E-01
DAV:   7    -0.758346286252E+03    0.21750E-03   -0.20163E-03  4296   0.234E-01    0.417E-01
DAV:   8    -0.758345821409E+03    0.46484E-03   -0.99535E-04  4088   0.294E-01    0.211E-01
DAV:   9    -0.758346010947E+03   -0.18954E-03   -0.95002E-04  3992   0.217E-01    0.106E-01
DAV:  10    -0.758346292168E+03   -0.28122E-03   -0.43058E-04  4000   0.118E-01    0.715E-02
DAV:  11    -0.758346671321E+03   -0.37915E-03   -0.10943E-04  2976   0.636E-02    0.502E-02
DAV:  12    -0.758347320976E+03   -0.64965E-03   -0.28013E-04  3072   0.812E-02    0.315E-02
DAV:  13    -0.758347750376E+03   -0.42940E-03   -0.22951E-04  3232   0.541E-02    0.184E-02
DAV:  14    -0.758348011958E+03   -0.26158E-03   -0.83124E-05  2672   0.381E-02    0.124E-02
DAV:  15    -0.758348173800E+03   -0.16184E-03   -0.49475E-05  2736   0.274E-02    0.115E-02
DAV:  16    -0.758348412011E+03   -0.23821E-03   -0.88225E-05  2560   0.267E-02    0.110E-02
DAV:  17    -0.758348472395E+03   -0.60384E-04   -0.40320E-05  2512   0.189E-02    0.761E-03
DAV:  18    -0.758348522455E+03   -0.50060E-04   -0.33119E-05  2216   0.180E-02    0.493E-03
DAV:  19    -0.758348549612E+03   -0.27156E-04   -0.98695E-06  2136   0.145E-02    0.377E-03
DAV:  20    -0.758348574948E+03   -0.25336E-04   -0.12039E-05  1960   0.130E-02    0.270E-03
DAV:  21    -0.758348586646E+03   -0.11698E-04   -0.37905E-06  1936   0.130E-02    0.251E-03
DAV:  22    -0.758348590307E+03   -0.36603E-05   -0.29811E-06  1776   0.976E-03
   1 F= -.75834859E+03 E0= -.75834859E+03  d E =-.450338E-42

  FREE ENERGIE OF THE ION-ELECTRON SYSTEM (eV)
  ---------------------------------------------------
  free  energy   TOTEN  =      -758.34859031 eV

  energy  without entropy=     -758.34859031  energy(sigma->0) =     -758.34859031

 dipolmoment           0.000000      0.000000      0.215747 electrons x Angstroem

 POSITION                                       TOTAL-FORCE (eV/Angst)
 -----------------------------------------------------------------------------------
      3.81035      5.87904      8.04395         0.000000      0.011097      0.019534
      3.81035      3.13408      9.83904        -0.000000      0.011775     -0.094736
      1.90517      6.00943     10.97669         0.000000     -0.028488     -0.084672
      3.81035      1.12951     13.08062        -0.000000     -0.046389     -0.113789
      1.90517      3.43599     14.34645         0.000000     -0.034071     -0.129753
      1.90517      0.61171     16.33965         0.000000     -0.033701     -0.147095
      3.81035      3.55687     17.39739         0.000000      0.016267     -0.162160
      1.90517      4.89603     19.54394        -0.000000     -0.053460     -0.165481
      3.81035      0.96235     20.79290        -0.000000     -0.043895     -0.166954
      3.81035      4.40630     22.78609         0.000000     -0.030584     -0.151197
      1.90517      1.08323     23.84384        -0.000000     -0.000105     -0.160538
      3.81035      2.42238     25.99038        -0.000000     -0.074879     -0.127287
      1.90517      4.74998     27.22686         0.000000     -0.052605     -0.111747
      1.90517      1.92538     29.17958         0.000000      0.016992     -0.059711
      3.81035      4.71524     30.39286         0.000000      0.055500     -0.128210
      1.90517      0.07605     32.26371         0.000000     -0.057357     -0.073430
      1.90517      4.69545      8.89561         0.000000      0.048073      0.069035
      3.81035      2.11339     15.31206         0.000000      0.032490      0.154487
      1.90517      5.90798     21.75850        -0.000000      0.021093      0.198132
      3.81035      3.43478     28.22631        -0.000000      0.017673      0.123693
      1.90517      2.34487     11.88895         0.000000     -0.024644      0.088043
      3.81035      6.11897     18.34577        -0.000000     -0.003380      0.200825
      1.90517      3.64533     24.79222        -0.000000     -0.025991      0.197812
      3.81035      1.15958     31.19727         0.000000      0.047219      0.106769
      3.81035      1.37868      8.87764        -0.000000     -0.011932      0.049799
      1.90517      5.16592     15.31155        -0.000000      0.046181      0.109089
      3.81035      2.69228     21.75800        -0.000000      0.073048      0.106376
      1.90517      0.21392     28.17301        -0.000000      0.043546      0.051783
      3.81035      5.46230     12.19331        -0.000000      0.030312      0.071749
      1.90517      2.98381     18.60729         0.000000      0.027362      0.139005
      3.81035      0.51016     25.05374         0.000000      0.061640      0.106877
      1.90517      4.35194     31.67523         0.000000     -0.038789      0.083752
 -----------------------------------------------------------------------------------
    total drift:                                0.084875      0.000903     -0.009575
```

The slab's point 2, which is its lowest:

```
       N       E                     dE             d eps       ncg     rms          rms(c)
DAV:   1    -0.757418317520E+03   -0.75742E+03   -0.13468E+02  3024   0.424E+01    0.446E+00
DAV:   2    -0.758325323798E+03   -0.90701E+00   -0.88051E+00  3584   0.132E+01    0.967E-01
DAV:   3    -0.758361506584E+03   -0.36183E-01   -0.41823E-01  4096   0.323E+00    0.105E+00
DAV:   4    -0.758361392248E+03    0.11434E-03   -0.36718E-02  4224   0.815E-01    0.103E+00
DAV:   5    -0.758357649705E+03    0.37425E-02   -0.61397E-03  3848   0.432E-01    0.620E-01
DAV:   6    -0.758356450023E+03    0.11997E-02   -0.99384E-03  3760   0.567E-01    0.135E-01
DAV:   7    -0.758356747251E+03   -0.29723E-03   -0.38783E-03  4288   0.270E-01    0.147E-01
DAV:   8    -0.758356731434E+03    0.15817E-04   -0.31407E-04  4056   0.820E-02    0.137E-01
DAV:   9    -0.758356709770E+03    0.21665E-04   -0.27621E-05  2440   0.335E-02    0.119E-01
DAV:  10    -0.758356613178E+03    0.96591E-04   -0.33352E-04  3528   0.117E-01    0.391E-02
DAV:  11    -0.758356613878E+03   -0.69984E-06   -0.12344E-04  3408   0.407E-02    0.304E-02
DAV:  12    -0.758356623833E+03   -0.99552E-05   -0.86961E-06  1904   0.196E-02    0.209E-02
DAV:  13    -0.758356649306E+03   -0.25472E-04   -0.18512E-05  2056   0.683E-02    0.786E-03
DAV:  14    -0.758356657766E+03   -0.84603E-05   -0.28209E-05  2576   0.224E-02
   1 F= -.75835666E+03 E0= -.75835666E+03  d E =-.702994E-56

  FREE ENERGIE OF THE ION-ELECTRON SYSTEM (eV)
  ---------------------------------------------------
  free  energy   TOTEN  =      -758.35665777 eV

  energy  without entropy=     -758.35665777  energy(sigma->0) =     -758.35665777

 dipolmoment           0.000000      0.000000      0.170316 electrons x Angstroem

 POSITION                                       TOTAL-FORCE (eV/Angst)
 -----------------------------------------------------------------------------------
      3.81035      5.89231      8.05963        -0.000000      0.003544      0.008123
      3.81035      3.15383      9.83154        -0.000000     -0.001348      0.001697
      1.90517      6.00338     10.98345        -0.000000      0.000108      0.008311
      3.81035      1.13599     13.06781         0.000000     -0.002776      0.011930
      1.90517      3.43599     14.34645         0.000000     -0.035713     -0.090413
      1.90517      0.61171     16.33965        -0.000000     -0.029040     -0.148630
      3.81035      3.55687     17.39739        -0.000000      0.014869     -0.163639
      1.90517      4.89603     19.54394         0.000000     -0.052648     -0.164317
      3.81035      0.96235     20.79290         0.000000     -0.043092     -0.166122
      3.81035      4.40630     22.78609         0.000000     -0.030336     -0.148214
      1.90517      1.08323     23.84384        -0.000000      0.005255     -0.161464
      3.81035      2.42238     25.99038         0.000000     -0.047798     -0.080985
      1.90517      4.76672     27.20994         0.000000      0.012727      0.017463
      1.90517      1.94365     29.18191         0.000000     -0.003996      0.001709
      3.81035      4.77495     30.34843         0.000000      0.002564      0.020376
      1.90517      0.08475     32.24680         0.000000     -0.008219      0.007284
      1.90517      4.71058      8.90956        -0.000000      0.000243     -0.005806
      3.81035      2.11339     15.31206        -0.000000      0.029452      0.120910
      1.90517      5.90798     21.75850        -0.000000      0.022879      0.200928
      3.81035      3.44889     28.22365        -0.000000      0.004777     -0.024145
      1.90517      2.34799     11.89454        -0.000000      0.003591     -0.010745
      3.81035      6.11897     18.34577        -0.000000     -0.003031      0.202604
      1.90517      3.64533     24.79222        -0.000000     -0.024614      0.162506
      3.81035      1.19696     31.21736        -0.000000      0.011676     -0.022454
      3.81035      1.38923      8.89331         0.000000      0.003502     -0.017954
      1.90517      5.16592     15.31155        -0.000000      0.034556      0.107925
      3.81035      2.69228     21.75800         0.000000      0.072640      0.107361
      1.90517      0.22644     28.17732         0.000000     -0.005108     -0.005773
      3.81035      5.46235     12.20402         0.000000     -0.003624     -0.000193
      1.90517      2.98381     18.60729         0.000000      0.027588      0.140470
      3.81035      0.51016     25.05374        -0.000000      0.041230      0.097767
      1.90517      4.37434     31.63070         0.000000      0.000143     -0.006509
 -----------------------------------------------------------------------------------
    total drift:                                0.084882     -0.022348     -0.040687
```

The whole job in r²SCAN+rVV10, with the crystal's run, took 50 minutes on a machine with 16 CPU cores. For each point the relaxation's driver returned the following. Its force is the largest on a free atom, after the crystal's are taken off.

| Point | Energy (eV) | Work added back (eV) | Largest force (eV/Å) | Surface energy (J/m²) | Expected further fall (J/m²) | Electronic cycles |
| --- | --- | --- | --- | --- | --- | --- |
| 1 | −758.3486 | 0.0001 | 0.141 | 0.6403 | 0.0028 | 22 |
| 2 | −758.3567 | 0.0000 | 0.027 | 0.6375 | 0.0001 | 14 |

At the lowest point, γ = (E_slab + W − N e_crystal)/2A = (−758.3567 + (0.0000) − 32 × (−23.75804))/(2 × 23.88) = 0.03979 eV/Å², or 0.638 J/m². PET-MAD gave 0.632. The largest force on a held atom is 0.20 eV/Å. The relaxation ends here, since the forces on free atoms are under 0.04 eV/Å.

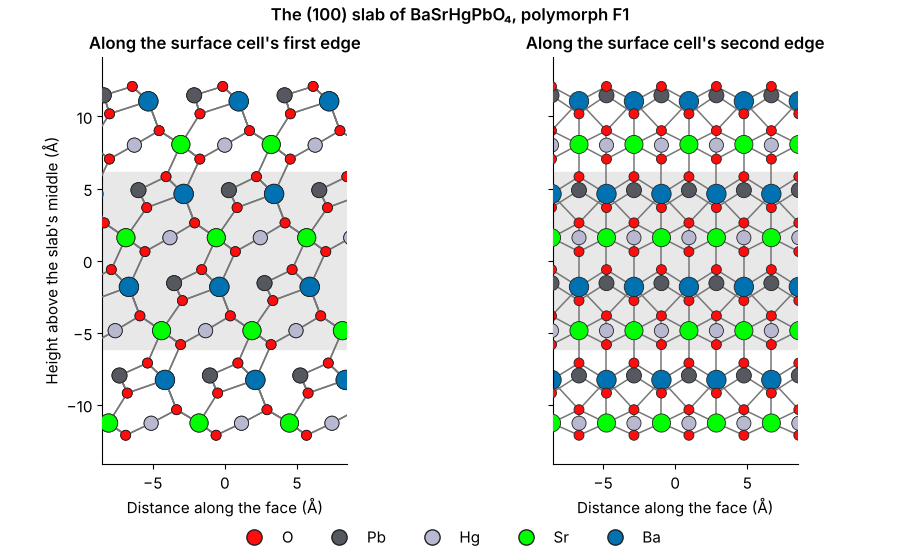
The (100) slab at its lowest point in DFT, seen edge on from two directions, with vacuum above and below. The grey band spans the atoms that were held where the crystal has them.

To test the thickness, the same cut is relaxed in PET-MAD with more repeats and a deeper skin of free atoms, in the cut's own symmetry. It returned:

| Atoms | Thickness (Å) | Energy (eV) | Crystal's energy per atom (eV) | γ (J/m²) |
| --- | --- | --- | --- | --- |
| 32 | 24.54 | −186.1754 | −5.876901 | 0.6324 |
| 40 | 30.98 | −233.1910 | −5.876901 | 0.6323 |
| 48 | 37.43 | −280.2061 | −5.876901 | 0.6323 |

To test the mesh, the first point is run again on 6×4×1, with the crystal on 6×4×4. The crystal's energy and then the slab's:

```
  FREE ENERGIE OF THE ION-ELECTRON SYSTEM (eV)
  ---------------------------------------------------
  free  energy   TOTEN  =      -190.06428759 eV

  energy  without entropy=     -190.06428759  energy(sigma->0) =     -190.06428759

  FREE ENERGIE OF THE ION-ELECTRON SYSTEM (eV)
  ---------------------------------------------------
  free  energy   TOTEN  =      -758.34793502 eV

  energy  without entropy=     -758.34793502  energy(sigma->0) =     -758.34793502
```

With 0.0001 eV of work added back, they give 0.6404 J/m² against 0.6403, a change of +0.0001.

Once relaxed it has O outermost. The atom that moved most is O 16, by 0.23 Å. The atoms are numbered in the order of VASP's output. In the table x and y lie in the face and z is the height above the slab's middle, all in Å. The move is from the atom's place in the crystal, and a positive outward move is away from the middle. Neighbours are counted out to the bonds' cutoffs.

| Atom | x | y | z | Move | Outward | Neighbours in the crystal, as cut and relaxed |
| --- | --- | --- | --- | --- | --- | --- |
| O 1 | 0.000 | 5.892 | −12.109 | 0.161 | −0.160 | 4, 3, 3 |
| O 2 | 0.000 | 3.154 | −10.337 | 0.092 | +0.062 | 5, 5, 5 |
| O 3 | 1.905 | 6.003 | −9.185 | 0.042 | −0.033 | 4, 4, 4 |
| O 4 | 0.000 | 1.136 | −7.101 | 0.046 | +0.030 | 4, 4, 4 |
| O 5 | 1.905 | 3.436 | −5.822 | held |  | 4, 4, 4 |
| O 6 | 1.905 | 0.612 | −3.829 | held |  | 5, 5, 5 |
| O 7 | 0.000 | 3.557 | −2.771 | held |  | 4, 4, 4 |
| O 8 | 1.905 | 4.896 | −0.624 | held |  | 4, 4, 4 |
| O 9 | 0.000 | 0.962 | 0.624 | held |  | 4, 4, 4 |
| O 10 | 0.000 | 4.406 | 2.618 | held |  | 5, 5, 5 |
| O 11 | 1.905 | 1.083 | 3.675 | held |  | 4, 4, 4 |
| O 12 | 0.000 | 2.422 | 5.822 | held |  | 4, 4, 4 |
| O 13 | 1.905 | 4.767 | 7.042 | 0.031 | −0.029 | 4, 4, 4 |
| O 14 | 1.905 | 1.944 | 9.013 | 0.052 | −0.051 | 5, 5, 5 |
| O 15 | 0.000 | 4.775 | 10.180 | 0.118 | +0.058 | 4, 4, 4 |
| O 16 | 1.905 | 6.353 | 12.078 | 0.234 | −0.190 | 4, 3, 3 |
| Sr 17 | 1.905 | 4.711 | −11.259 | 0.131 | −0.044 | 6, 5, 5 |
| Sr 18 | 0.000 | 2.113 | −4.856 | held |  | 6, 6, 6 |
| Sr 19 | 1.905 | 5.908 | 1.590 | held |  | 6, 6, 6 |
| Sr 20 | 0.000 | 3.449 | 8.055 | 0.024 | +0.019 | 6, 6, 6 |
| Ba 21 | 1.905 | 2.348 | −8.274 | 0.024 | +0.005 | 6, 6, 6 |
| Ba 22 | 0.000 | 6.119 | −1.823 | held |  | 6, 6, 6 |
| Ba 23 | 1.905 | 3.645 | 4.624 | held |  | 6, 6, 6 |
| Ba 24 | 0.000 | 1.197 | 11.049 | 0.033 | −0.021 | 6, 5, 5 |
| Hg 25 | 0.000 | 1.389 | −11.275 | 0.033 | −0.028 | 2, 2, 2 |
| Hg 26 | 1.905 | 5.166 | −4.857 | held |  | 2, 2, 2 |
| Hg 27 | 0.000 | 2.692 | 1.590 | held |  | 2, 2, 2 |
| Hg 28 | 1.905 | 0.226 | 8.009 | 0.028 | −0.027 | 2, 2, 2 |
| Pb 29 | 0.000 | 5.462 | −7.964 | 0.043 | −0.043 | 3, 3, 3 |
| Pb 30 | 1.905 | 2.984 | −1.561 | held |  | 3, 3, 3 |
| Pb 31 | 0.000 | 0.510 | 4.885 | held |  | 3, 3, 3 |
| Pb 32 | 1.905 | 4.374 | 11.462 | 0.148 | +0.131 | 3, 3, 3 |

These are the cut slab's bonds that have an atom within 2 Å of the outermost ones, with the same pairs of atoms after relaxing.

| Bond | Count | Mean and range as cut (Å) | Relaxed (Å) |
| --- | --- | --- | --- |
| Hg–O | 2 | 1.990 (1.98 to 2.00) | 1.975 (1.95 to 2.00) |
| Ba–O | 7 | 2.762 (2.56 to 2.87) | 2.759 (2.43 to 2.92) |
| Pb–O | 3 | 2.262 (2.13 to 2.33) | 2.245 (2.07 to 2.33) |
| Sr–O | 6 | 2.561 (2.51 to 2.63) | 2.500 (2.40 to 2.63) |

The surface stress f is the face's pull on the crystal along it. VASP printed these stresses for the slab's lowest point and then for the crystal, where a negative one is tension. x and y are those of the coordinates above, in which the surface cell's edges are (3.810, 0.000) and (0.000, 6.268) Å.

```
  Direction    XX          YY          ZZ          XY          YZ          ZX
  in kB       1.08667     0.20842    -0.66037     0.00000    -0.11347     0.00000

  Direction    XX          YY          ZZ          XY          YZ          ZX
  in kB      -0.78947    -1.01586    -0.88759    -0.00000     0.07779     0.00000
```

With the slab's cell of 963.4 Å³, and the 615.9 Å³ that its atoms fill in the crystal, f = −0.01 (σ_slab V_slab − σ_crystal V_crystal)/2A in N/m. So f_xx = −0.01 × (1.087 × 963.4 − (−0.789) × 615.9)/(2 × 23.88) = −0.32 N/m, and likewise f_yy = −0.17 and f_xy = 0.00. Its principal values are −0.32 and −0.17 N/m. A positive value means that the face would shrink, and each is the mean of the slab's two sides.

At point 1, one step from the lowest, the slab's stress was:

```
  Direction    XX          YY          ZZ          XY          YZ          ZX
  in kB       1.14394    -0.39530    -1.07940     0.00000    -0.32416     0.00000
```

That step changes a principal value by at most 0.12 N/m.

At the starting geometry the slab's stress and the crystal's on the finer mesh were:

```
  Direction    XX          YY          ZZ          XY          YZ          ZX
  in kB       1.14944    -0.38174    -1.08004     0.00000    -0.32436     0.00000

  Direction    XX          YY          ZZ          XY          YZ          ZX
  in kB      -0.77215    -1.00333    -0.88456    -0.00000     0.07322     0.00000
```

There f_xx, f_yy and f_xy are −0.33, −0.05 and 0.00 N/m on the usual mesh, and −0.33, −0.05 and 0.00 on the finer. The largest change of a principal value is 0.00 N/m.

The error bar of this face's principal stresses, in N/m, is 0.122 for the last step and 0.001 for the mesh, which combine as √(0.122² + 0.001²) = 0.122. It leaves out the thickness and the held atoms.

By Tersoff and Hamann's rule, an STM's current follows the density of the states between the Fermi level and the bias, at the tip. The tip is set to follow the density that those states have on average 2.5 Å above the outermost atom, or 8 times their largest near 5 Å if that is more. From VASP's partial densities the program returned:

| States | Window on the slab's zero (eV) | Levels in it | Density followed (e/Å³) | Lowest and highest tip (Å) | Corrugation (Å) |
| --- | --- | --- | --- | --- | --- |
| filled | 0.06 to 0.57 | 12 | 8.42e−05 | 1.06 and 2.73 | 1.67 |

The tip is kept between −2.0 and 5 Å. An image that rests on few levels depends on the k-mesh. A crystal with a gap would have to be doped, or be a thin film on a conductor, to be imaged.

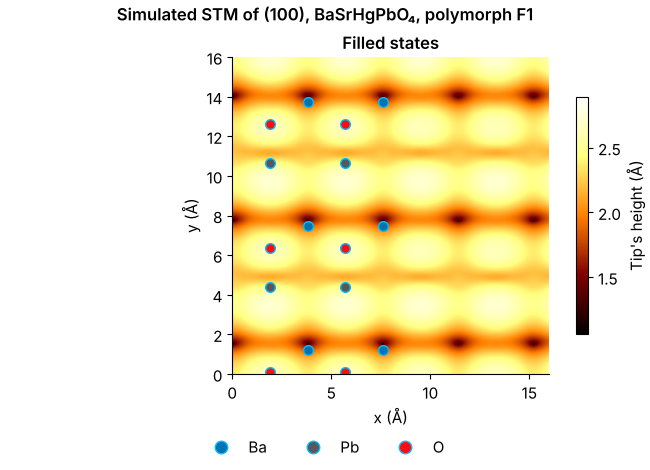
The (100) slab's upper side in a simulated constant-current STM, from its filled states within 0.5 eV of the gap. Heights are from the outermost atom, and the atoms within 1.2 Å of that are marked in the left half.

#### The (111) face

The slab has 40 atoms in 5 repeats of the crystal, and as cut is 15.7 Å thick between its outermost atoms, with 15.8 Å of vacuum. Its surface cell is 7.163 by 7.335 Å at 81.0°, with an area of 51.89 Å², and its k-mesh is 3×3×1. The cut breaks 1 Pb–O bond, 3 Sr–O bonds and 3 Ba–O bonds in each surface cell. Its two sides differ, so a dipole correction is applied, and the energy is the mean of the two. The 16 atoms nearest the middle are held.

The crystal itself is calculated first, in a cell with the same surface vectors and a 3×3×6 mesh, so that errors of the mesh cancel. VASP printed:

```
  FREE ENERGIE OF THE ION-ELECTRON SYSTEM (eV)
  ---------------------------------------------------
  free  energy   TOTEN  =      -190.06422531 eV

  energy  without entropy=     -190.06422531  energy(sigma->0) =     -190.06422531

 POSITION                                       TOTAL-FORCE (eV/Angst)
 -----------------------------------------------------------------------------------
      6.66483      8.68278      2.35898        -0.001241     -0.002773      0.001599
      1.12005      3.44179      1.84283        -0.001735      0.002709     -0.002570
      4.68903      4.59118      2.22317         0.002294      0.003969     -0.002113
      2.71289      7.06593      2.18894         0.000636     -0.000750      0.000764
      0.18337      1.28929      0.64697        -0.003050     -0.001091     -0.000246
      3.69510      2.68896      0.82513         0.001788     -0.000445      0.000935
      0.78671      4.97778      0.60814        -0.001583     -0.001040      0.000219
      4.50644      6.27471      0.93232         0.002891     -0.000580      0.001411
 -----------------------------------------------------------------------------------
    total drift:                               -0.001520      0.001256     -0.000707
```

Its 8 atoms have −190.0642 eV, or −23.75803 eV each, and its largest force is 0.005 eV/Å. Those leftover forces are taken off the slab's, and the work that they do is added back to its energy, so that only the face moves the atoms.

The slab's point 1:

```
       N       E                     dE             d eps       ncg     rms          rms(c)
DAV:   1    -0.946170126681E+03   -0.94617E+03   -0.26232E-01  4512   0.610E+00    0.838E+00
DAV:   2    -0.945216988716E+03    0.95314E+00   -0.12906E+00  4680   0.131E+01    0.286E+00
DAV:   3    -0.945176172798E+03    0.40816E-01   -0.42814E-01  4160   0.292E+00    0.238E+00
DAV:   4    -0.945067741049E+03    0.10843E+00   -0.14779E-01  4712   0.270E+00    0.134E+00
DAV:   5    -0.945043731873E+03    0.24009E-01   -0.84542E-02  4560   0.136E+00    0.952E-01
DAV:   6    -0.945020013601E+03    0.23718E-01   -0.99065E-03  4568   0.125E+00    0.725E-01
DAV:   7    -0.944994980703E+03    0.25033E-01   -0.13401E-02  4512   0.166E+00    0.510E-01
DAV:   8    -0.944990673975E+03    0.43067E-02   -0.18431E-02  4392   0.571E-01    0.405E-01
DAV:   9    -0.944988970553E+03    0.17034E-02   -0.25951E-03  4040   0.200E-01    0.385E-01
DAV:  10    -0.944986452435E+03    0.25181E-02   -0.43066E-04  3672   0.193E-01    0.364E-01
DAV:  11    -0.944977299607E+03    0.91528E-02   -0.20277E-03  4192   0.805E-01    0.279E-01
DAV:  12    -0.944972494448E+03    0.48052E-02   -0.51369E-03  4480   0.621E-01    0.155E-01
DAV:  13    -0.944972699461E+03   -0.20501E-03   -0.35777E-03  4080   0.182E-01    0.840E-02
DAV:  14    -0.944972736307E+03   -0.36846E-04   -0.20960E-04  3480   0.903E-02    0.101E-01
DAV:  15    -0.944972755859E+03   -0.19552E-04   -0.42171E-05  2432   0.768E-02    0.802E-02
DAV:  16    -0.944972866115E+03   -0.11026E-03   -0.40759E-05  2272   0.392E-02    0.100E-01
DAV:  17    -0.944975071905E+03   -0.22058E-02   -0.64271E-04  3576   0.462E-01    0.218E-01
DAV:  18    -0.944975566914E+03   -0.49501E-03   -0.95799E-04  3880   0.104E-01    0.238E-01
DAV:  19    -0.944975081285E+03    0.48563E-03   -0.59043E-05  2512   0.727E-02    0.231E-01
DAV:  20    -0.944973144781E+03    0.19365E-02   -0.23678E-04  3120   0.263E-01    0.179E-01
DAV:  21    -0.944973147851E+03   -0.30692E-05   -0.45740E-04  3816   0.673E-02    0.190E-01
DAV:  22    -0.944973117426E+03    0.30425E-04   -0.35128E-05  2376   0.289E-02    0.181E-01
DAV:  23    -0.944973101577E+03    0.15848E-04   -0.62569E-06  1880   0.166E-02    0.177E-01
DAV:  24    -0.944973014368E+03    0.87209E-04   -0.42836E-06  1744   0.252E-02    0.164E-01
DAV:  25    -0.944972876767E+03    0.13760E-03   -0.10745E-04  2328   0.771E-02    0.105E-01
DAV:  26    -0.944972953080E+03   -0.76313E-04   -0.19388E-04  3352   0.622E-02    0.958E-02
DAV:  27    -0.944972896402E+03    0.56678E-04   -0.37137E-05  2176   0.431E-02    0.722E-02
DAV:  28    -0.944972889308E+03    0.70942E-05   -0.81061E-06  1624   0.258E-02
   1 F= -.94497289E+03 E0= -.94497169E+03  d E =-.240018E-02

  FREE ENERGIE OF THE ION-ELECTRON SYSTEM (eV)
  ---------------------------------------------------
  free  energy   TOTEN  =      -944.97288931 eV

  energy  without entropy=     -944.97048913  energy(sigma->0) =     -944.97168922

 dipolmoment           0.000000      0.000000     -1.023897 electrons x Angstroem

 POSITION                                       TOTAL-FORCE (eV/Angst)
 -----------------------------------------------------------------------------------
      1.79812      0.06067      9.29393        -0.044672      0.117349      0.092036
      5.16407      5.19082      9.40915         0.061481      0.027739      0.109338
      4.78629      1.19664      9.72524        -0.035016     -0.057452      0.137374
      7.44080      5.40033     11.86234         0.027847     -0.093921      0.233081
      7.46746      2.01891     12.29254         0.002877      0.103632      0.297694
      3.77966      6.94932     12.17556        -0.061360      0.037811      0.236699
      4.45563      3.63292     12.30036        -0.022698     -0.050561      0.194265
      5.10462      0.52745     14.74475         0.032672     -0.183957      0.527004
      6.69746      4.15160     15.09086        -0.125590      0.314342      0.827795
      1.51083      1.67685     15.12509         0.011629     -0.426060      0.951633
      3.48663      5.76845     15.26090         0.130753     -0.136010      0.499246
      4.09113      2.69258     17.71187         0.036757     -0.143245      0.516851
      5.68397      6.31673     18.05798        -0.160466     -0.024235      0.666103
      7.66011      3.84198     18.09221        -0.057238     -0.123255      0.702498
      1.32191      0.68898     18.22802         0.011315      0.016411      0.197165
      3.20770      4.93048     20.76142        -0.049838      0.063519      0.095177
      3.48846      1.09228     20.77404        -0.059852      0.000657      0.133439
      6.58258      5.99439     21.17901         0.029282     -0.045990      0.187642
      7.49096      2.97929     21.29206         0.017001     -0.119000      0.127382
      2.13765      6.90990     23.32210        -0.031135      0.103664      0.075479
      6.11637      3.26667     10.59380         0.019154      0.015499     -0.231958
      5.31917      5.61955     13.54889         0.066027     -0.058729     -0.253293
      3.15445      0.54009     16.51601        -0.059823      0.084339     -0.811020
      2.17652      2.69927     19.41283        -0.034162      0.025335     -0.175342
      1.25030      5.00591     22.19268        -0.044526     -0.020815     -0.209379
      2.89008      5.13292     10.59289         0.006976      0.011649     -0.133419
      1.66812      7.01923     13.72705         0.074055      0.054983     -0.584662
      6.66618      1.93976     16.69417         0.096899      0.021799     -0.818677
      5.62469      4.06604     19.68896         0.039305      0.010217     -0.242041
      4.61459      6.76433     22.55291         0.075394      0.000997     -0.244816
      6.73056      6.92854     10.78628        -0.050993      0.041226     -0.112829
      4.77128      2.06344     13.51006        -0.048095      0.329013     -0.292757
      3.75779      4.22857     16.47718        -0.043166      0.299236     -0.429744
      2.83412      6.42538     19.44261         0.050264      0.049092     -0.038647
      0.55665      1.31610     22.31979         0.027207     -0.007622     -0.074555
      4.83096      6.97163      8.18282         0.014245     -0.054933     -0.041288
      2.33976      1.45344     10.90812         0.111522     -0.168394     -0.162741
      1.32824      3.36037     13.83424        -0.103346      0.185888     -0.916154
      7.47752      5.52551     16.80136         0.111552     -0.161670     -0.794039
      5.32379      0.40273     19.70683        -0.022243     -0.038547     -0.240536
 -----------------------------------------------------------------------------------
    total drift:                                0.003035     -0.002120      0.121373
```

The slab's point 2:

```
       N       E                     dE             d eps       ncg     rms          rms(c)
DAV:   1    -0.939049082451E+03   -0.93905E+03   -0.51229E+02  3224   0.975E+01    0.160E+01
DAV:   2    -0.944781433595E+03   -0.57324E+01   -0.55105E+01  3672   0.310E+01    0.322E+00
DAV:   3    -0.945075763028E+03   -0.29433E+00   -0.33518E+00  4552   0.796E+00    0.354E+00
DAV:   4    -0.945071604624E+03    0.41584E-02   -0.16482E-01  4512   0.183E+00    0.301E+00
DAV:   5    -0.945051937728E+03    0.19667E-01   -0.32703E-02  4224   0.935E-01    0.217E+00
DAV:   6    -0.945037874054E+03    0.14064E-01   -0.56434E-02  4016   0.143E+00    0.666E-01
DAV:   7    -0.945040134142E+03   -0.22601E-02   -0.29753E-02  4416   0.770E-01    0.396E-01
DAV:   8    -0.945040336720E+03   -0.20258E-03   -0.48279E-03  4456   0.302E-01    0.353E-01
DAV:   9    -0.945040453699E+03   -0.11698E-03   -0.48555E-04  3832   0.123E-01    0.344E-01
DAV:  10    -0.945040132774E+03    0.32093E-03   -0.12082E-03  3864   0.215E-01    0.164E-01
DAV:  11    -0.945040022493E+03    0.11028E-03   -0.47818E-04  4344   0.133E-01    0.993E-02
DAV:  12    -0.945040030090E+03   -0.75971E-05   -0.48238E-04  3664   0.920E-02    0.535E-02
DAV:  13    -0.945040082277E+03   -0.52186E-04   -0.82314E-05  2888   0.551E-02    0.528E-02
DAV:  14    -0.945040163833E+03   -0.81557E-04   -0.48848E-05  2616   0.634E-02    0.336E-02
DAV:  15    -0.945040237487E+03   -0.73654E-04   -0.98192E-05  3088   0.672E-02    0.200E-02
DAV:  16    -0.945040249588E+03   -0.12101E-04   -0.33152E-05  2480   0.291E-02    0.198E-02
DAV:  17    -0.945040286990E+03   -0.37402E-04   -0.54048E-06  1776   0.174E-02    0.164E-02
DAV:  18    -0.945040371380E+03   -0.84389E-04   -0.29307E-05  2184   0.275E-02    0.826E-03
DAV:  19    -0.945040379370E+03   -0.79902E-05   -0.67331E-06  1928   0.173E-02
   1 F= -.94504038E+03 E0= -.94504038E+03  d E =-.314427E-20

  FREE ENERGIE OF THE ION-ELECTRON SYSTEM (eV)
  ---------------------------------------------------
  free  energy   TOTEN  =      -945.04037937 eV

  energy  without entropy=     -945.04037937  energy(sigma->0) =     -945.04037937

 dipolmoment           0.000000      0.000000     -0.933280 electrons x Angstroem
```

The slab's point 3, which is its lowest:

```
       N       E                     dE             d eps       ncg     rms          rms(c)
DAV:   1    -0.944781828849E+03   -0.94478E+03   -0.20951E+01  3160   0.204E+01    0.327E+00
DAV:   2    -0.945031358768E+03   -0.24953E+00   -0.24176E+00  3712   0.602E+00    0.474E-01
DAV:   3    -0.945042202028E+03   -0.10843E-01   -0.13200E-01  4288   0.158E+00    0.658E-01
DAV:   4    -0.945042455280E+03   -0.25325E-03   -0.65637E-03  4408   0.356E-01    0.586E-01
DAV:   5    -0.945041591072E+03    0.86421E-03   -0.24069E-03  3904   0.273E-01    0.267E-01
DAV:   6    -0.945041646730E+03   -0.55659E-04   -0.21004E-03  4080   0.222E-01    0.751E-02
DAV:   7    -0.945041692018E+03   -0.45288E-04   -0.61047E-04  4096   0.106E-01    0.687E-02
DAV:   8    -0.945041697413E+03   -0.53946E-05   -0.50139E-05  2592   0.368E-02
   1 F= -.94504170E+03 E0= -.94504170E+03  d E =-.982712E-30

  FREE ENERGIE OF THE ION-ELECTRON SYSTEM (eV)
  ---------------------------------------------------
  free  energy   TOTEN  =      -945.04169741 eV

  energy  without entropy=     -945.04169741  energy(sigma->0) =     -945.04169741

 dipolmoment           0.000000      0.000000     -0.913101 electrons x Angstroem

 POSITION                                       TOTAL-FORCE (eV/Angst)
 -----------------------------------------------------------------------------------
      1.82011      0.02564      9.27414         0.009902     -0.011183     -0.009669
      5.20556      5.17727      9.45865         0.009286     -0.002089      0.000831
      4.72088      1.15568      9.80740        -0.004360     -0.005890      0.001921
      7.45687      5.36529     11.90439         0.004230     -0.005098      0.002618
      7.39811      2.05149     12.39261        -0.014915      0.002533      0.015496
      3.76743      6.95081     12.19260         0.001094      0.013519     -0.007237
      4.43930      3.63381     12.30654         0.001470     -0.003807      0.008038
      5.10462      0.52745     14.74475         0.012389     -0.228663      0.548669
      6.69746      4.15160     15.09086        -0.153773      0.376420      0.904210
      1.51083      1.67685     15.12509         0.048821     -0.485574      1.093876
      3.48663      5.76845     15.26090         0.164906     -0.135125      0.524452
      4.09113      2.69258     17.71187         0.050625     -0.159673      0.468662
      5.68397      6.31673     18.05798        -0.229513     -0.091826      0.533921
      7.66011      3.84198     18.09221        -0.031506     -0.104882      0.625187
      1.32191      0.68898     18.22802         0.002813      0.082713      0.081600
      3.23379      4.94913     20.76356         0.002516      0.000882     -0.005744
      3.48385      1.09556     20.75793         0.002648     -0.000353     -0.006315
      6.59427      5.99454     21.15382        -0.000657      0.001714     -0.008379
      7.49659      2.95040     21.28344        -0.002027     -0.007961      0.003083
      2.12886      6.89161     23.32311         0.000068     -0.005227     -0.008539
      6.13264      3.23326     10.61947        -0.001846      0.000411      0.000001
      5.31917      5.61955     13.54889         0.052371     -0.134479     -0.075697
      3.15445      0.54009     16.51601        -0.085897      0.090137     -0.898523
      2.17770      2.69887     19.38346        -0.002684      0.000873      0.008212
      1.25197      4.99592     22.13902        -0.000607      0.004800     -0.001717
      2.89240      5.11021     10.60560         0.000621     -0.003067      0.003215
      1.66812      7.01923     13.72705         0.040499      0.126374     -0.434904
      6.66618      1.93976     16.69417         0.144014     -0.010622     -0.947686
      5.63257      4.06120     19.64504         0.000084      0.002233      0.008536
      4.61709      6.73415     22.49632        -0.002265     -0.002302      0.000472
      6.71973      6.88010     10.82215        -0.005033     -0.002040      0.006426
      4.77128      2.06344     13.51006        -0.012678      0.303080     -0.204115
      3.75779      4.22857     16.47718        -0.061943      0.327615     -0.499833
      2.86358      6.43529     19.43744        -0.008555     -0.004160     -0.001382
      0.56462      1.28132     22.29385        -0.004436      0.003053      0.001867
      4.85673      6.91364      8.18796         0.000281     -0.005194     -0.003979
      2.39170      1.41667     10.87069         0.016713     -0.005513     -0.006452
      1.32824      3.36037     13.83424        -0.092677      0.223681     -0.819862
      7.47752      5.52551     16.80136         0.146231     -0.144023     -0.907652
      5.32217      0.40834     19.67340         0.003792     -0.001279      0.006390
 -----------------------------------------------------------------------------------
    total drift:                                0.019395     -0.033383      0.061579
```

The whole job in r²SCAN+rVV10, with the crystal's run, took 132 minutes on a machine with 16 CPU cores. For each point the relaxation's driver returned the following. Its force is the largest on a free atom, after the crystal's are taken off.

| Point | Energy (eV) | Work added back (eV) | Largest force (eV/Å) | Surface energy (J/m²) | Expected further fall (J/m²) | Electronic cycles |
| --- | --- | --- | --- | --- | --- | --- |
| 1 | −944.9717 | 0.0012 | 0.315 | 0.8260 | 0.0087 | 28 |
| 2 | −945.0404 | 0.0010 | 0.043 | 0.8154 | 0.0002 | 19 |
| 3 | −945.0417 | 0.0010 | 0.022 | 0.8152 | 0.0002 | 8 |

At the lowest point, γ = (E_slab + W − N e_crystal)/2A = (−945.0417 + (0.0010) − 40 × (−23.75803))/(2 × 51.89) = 0.05088 eV/Å², or 0.815 J/m². PET-MAD gave 0.804. The largest force on a held atom is 1.20 eV/Å. The relaxation ends here, since the forces on free atoms are under 0.04 eV/Å.

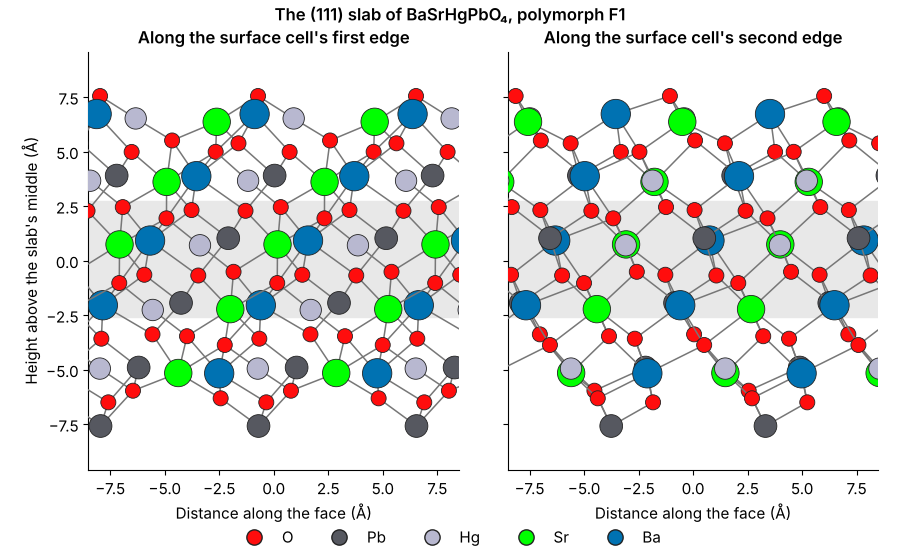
The (111) slab at its lowest point in DFT, seen edge on from two directions, with vacuum above and below. The grey band spans the atoms that were held where the crystal has them.

To test the thickness, the same cut is relaxed in PET-MAD with more repeats and a deeper skin of free atoms, in the cut's own symmetry. It returned:

| Atoms | Thickness (Å) | Energy (eV) | Crystal's energy per atom (eV) | γ (J/m²) |
| --- | --- | --- | --- | --- |
| 40 | 15.75 | −229.9111 | −5.878040 | 0.8044 |
| 48 | 18.71 | −276.9262 | −5.878040 | 0.8058 |
| 56 | 21.68 | −324.0086 | −5.878040 | 0.7968 |

Once relaxed it has O outermost on top and Pb below. The atom that moved most is O 3, by 0.97 Å. The atoms are numbered in the order of VASP's output. In the table x and y lie in the face and z is the height above the slab's middle, all in Å. The move is from the atom's place in the crystal, and a positive outward move is away from the middle. Neighbours are counted out to the bonds' cutoffs.

| Atom | x | y | z | Move | Outward | Neighbours in the crystal, as cut and relaxed |
| --- | --- | --- | --- | --- | --- | --- |
| O 1 | 2.971 | 7.270 | −6.499 | 0.350 | −0.118 | 4, 3, 3 |
| O 2 | 5.206 | 5.177 | −6.314 | 0.826 | −0.268 | 4, 3, 3 |
| O 3 | 4.721 | 1.156 | −5.966 | 0.969 | −0.481 | 4, 2, 4 |
| O 4 | 7.457 | 5.365 | −3.869 | 0.331 | −0.127 | 5, 5, 5 |
| O 5 | 0.235 | 2.051 | −3.380 | 0.418 | −0.269 | 4, 4, 3 |
| O 6 | 3.767 | 6.951 | −3.580 | 0.218 | −0.035 | 4, 4, 4 |
| O 7 | 4.439 | 3.634 | −3.467 | 0.069 | −0.013 | 4, 4, 4 |
| O 8 | 5.105 | 0.527 | −1.028 | held |  | 5, 5, 5 |
| O 9 | 6.697 | 4.152 | −0.682 | held |  | 4, 4, 4 |
| O 10 | 1.511 | 1.677 | −0.648 | held |  | 4, 4, 4 |
| O 11 | 3.487 | 5.768 | −0.512 | held |  | 4, 4, 4 |
| O 12 | 4.091 | 2.693 | 1.939 | held |  | 5, 5, 5 |
| O 13 | 5.684 | 6.317 | 2.285 | held |  | 4, 4, 4 |
| O 14 | 7.660 | 3.842 | 2.319 | held |  | 4, 4, 4 |
| O 15 | 1.322 | 0.689 | 2.455 | held |  | 4, 4, 4 |
| O 16 | 3.234 | 4.949 | 4.991 | 0.200 | +0.085 | 5, 5, 5 |
| O 17 | 3.484 | 1.096 | 4.985 | 0.304 | −0.267 | 4, 3, 3 |
| O 18 | 6.594 | 5.995 | 5.381 | 0.109 | +0.094 | 4, 4, 4 |
| O 19 | 7.497 | 2.950 | 5.510 | 0.133 | +0.088 | 4, 4, 4 |
| O 20 | 2.129 | 6.892 | 7.550 | 0.355 | −0.323 | 5, 3, 3 |
| Sr 21 | 6.133 | 3.233 | −5.154 | 0.301 | −0.038 | 6, 5, 5 |
| Sr 22 | 5.319 | 5.620 | −2.224 | held |  | 6, 6, 6 |
| Sr 23 | 3.154 | 0.540 | 0.743 | held |  | 6, 6, 6 |
| Sr 24 | 2.178 | 2.699 | 3.610 | 0.106 | −0.100 | 6, 6, 6 |
| Sr 25 | 1.252 | 4.996 | 6.366 | 0.358 | −0.311 | 6, 4, 4 |
| Ba 26 | 2.892 | 5.110 | −5.167 | 0.366 | +0.154 | 6, 5, 5 |
| Ba 27 | 1.668 | 7.019 | −2.046 | held |  | 6, 6, 6 |
| Ba 28 | 6.666 | 1.940 | 0.921 | held |  | 6, 6, 6 |
| Ba 29 | 5.633 | 4.061 | 3.872 | 0.051 | −0.016 | 6, 6, 6 |
| Ba 30 | 4.617 | 6.734 | 6.723 | 0.483 | −0.132 | 6, 4, 4 |
| Hg 31 | 6.720 | 6.880 | −4.951 | 0.440 | −0.279 | 2, 2, 2 |
| Hg 32 | 4.771 | 2.063 | −2.263 | held |  | 2, 2, 2 |
| Hg 33 | 3.758 | 4.229 | 0.704 | held |  | 2, 2, 2 |
| Hg 34 | 2.864 | 6.435 | 3.664 | 0.127 | −0.007 | 2, 2, 2 |
| Hg 35 | 0.565 | 1.281 | 6.521 | 0.123 | −0.118 | 2, 2, 2 |
| Pb 36 | 4.857 | 6.914 | −7.585 | 0.783 | −0.288 | 3, 2, 3 |
| Pb 37 | 2.392 | 1.417 | −4.902 | 0.227 | −0.004 | 3, 3, 3 |
| Pb 38 | 1.328 | 3.360 | −1.939 | held |  | 3, 3, 3 |
| Pb 39 | 7.478 | 5.526 | 1.028 | held |  | 3, 3, 3 |
| Pb 40 | 5.322 | 0.408 | 3.900 | 0.103 | −0.095 | 3, 3, 3 |

These are the cut slab's bonds that have an atom within 2 Å of the outermost ones, with the same pairs of atoms after relaxing.

| Bond | Count | Mean and range as cut (Å) | Relaxed (Å) |
| --- | --- | --- | --- |
| Hg–O | 3 | 1.987 (1.98 to 2.00) | 1.985 (1.96 to 2.01) |
| Ba–O | 6 | 2.721 (2.56 to 2.87) | 2.577 (2.37 to 2.85) |
| Pb–O | 3 | 2.262 (2.13 to 2.33) | 2.193 (2.18 to 2.20) |
| Sr–O | 6 | 2.527 (2.43 to 2.63) | 2.433 (2.30 to 2.64) |

No surface stress is taken from this slab, since a held atom is under more than 0.5 eV/Å or has lost a neighbour.

By Tersoff and Hamann's rule, an STM's current follows the density of the states between the Fermi level and the bias, at the tip. The tip is set to follow the density that those states have on average 2.5 Å above the outermost atom, or 8 times their largest near 5 Å if that is more. From VASP's partial densities the program returned:

| States | Window on the slab's zero (eV) | Levels in it | Density followed (e/Å³) | Lowest and highest tip (Å) | Corrugation (Å) |
| --- | --- | --- | --- | --- | --- |
| empty | 0.59 to 1.10 | 4 | 1.84e−03 | 0.78 and 2.76 | at least 1.98 |

The tip is kept between −2.0 and 5 Å. An image that rests on few levels depends on the k-mesh. A crystal with a gap would have to be doped, or be a thin film on a conductor, to be imaged.

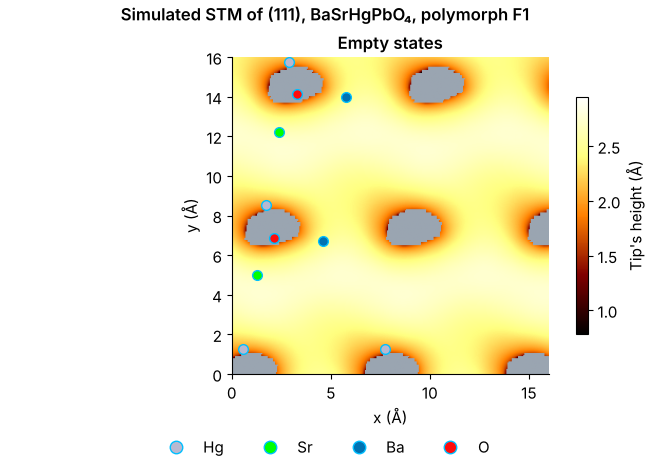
The (111) slab's upper side in a simulated constant-current STM, from its empty states within 0.5 eV of the gap. Heights are from the outermost atom, and the atoms within 1.2 Å of that are marked in the left half. In the grey areas the tip came within 1.5 Å of an atom, or within 0.15 Å of its lowest allowed height, before it reached that current, and gaps of under about 1 Å between such areas are grey too.

### What the slabs give

| Face | DFT (J/m²) | PET-MAD (J/m²) | Ratio | 2γ in DFT (meV/Å²) |
| --- | --- | --- | --- | --- |
| (3 1 −1) | 0.566 | 0.549 | 1.03 | 70.6 |
| (100) | 0.638 | 0.632 | 1.01 | 79.6 |
| (111) | 0.815 | 0.804 | 1.01 | 101.8 |

The errors of (3 1 −1) in J/m² are 0.002 for further relaxation, 0.011 for the thickness and 0.000 for the mesh, which combine as √(0.002² + 0.011² + 0.000²) = 0.011. The errors of (100) in J/m² are 0.000 for further relaxation, 0.000 for the thickness and 0.000 for the mesh, which combine as √(0.000² + 0.000² + 0.000²) = 0.000 (rounded up to 0.01). The errors of (111) in J/m² are 0.000 for further relaxation, 0.008 for the thickness and 0.000 for the mesh, which combine as √(0.000² + 0.008² + 0.000²) = 0.008. The mesh's was found on (100), and is taken for every face. The error bars cover further relaxation, the thickness and the mesh. They don't cover the functional's own error.

The least work that parts the crystal along (3 1 −1) is that of making two faces, 2γ = 1.132 J/m². A real crack takes more.

### Result

Of the 3 faces calculated in r²SCAN+rVV10, the lowest is (3 1 −1) at 0.57 ± 0.01 J/m², with O, Ba, Pb, Hg and Sr outermost on top and O, Hg, Sr, Pb and Ba below. Its cut breaks 1 Pb–O bond, 2 Sr–O bonds and 2 Ba–O bonds in each surface cell. Making two such faces takes 2γ = 1.13 J/m², or 71 meV/Å². Next come (100) at 0.64 ± 0.01 and (111) at 0.82 ± 0.01 J/m². PET-MAD gives 0.55, 0.63 and 0.80 for these. The error bars cover further relaxation, the thickness and the mesh. They don't cover the functional's own error. In PET-MAD the 13 faces run from 0.55 to 1.17 J/m².

By PET-MAD's energies the equilibrium crystal has the most area on (3 1 −1) (54% of its area), (100) (19%) and (111) (16%), with a mean of 0.64 J/m².

### Limits

The faces are clean, in vacuum and at 0 K, and have the crystal's own composition. A rearrangement that one shake missed, a reconstruction in a larger cell, another termination or adsorbed molecules could lower them. The two sides of (3 1 −1) differ, so its energy is their mean. The two sides of (100) differ, so its energy is their mean. The two sides of (111) differ, so its energy is their mean. In PET-MAD an atom moves over 2 Å on (101), which may be a reaction. DFT didn't check that, and the ranking depends on it. Spin–orbit coupling is left out, though it is strong in Hg and Pb.

On (111) the slab's unlike sides leave an electric field in its middle, so γ in DFT may change with the thickness by more than PET-MAD's test and the ± show.

Further known sources of error: the slab's atoms that were held still; the cell's limited size.

## Adsorption of small molecules on BaSrHgPbO₄, polymorph F1

### Set-up

The slabs are cut from F1-1, the ordering of polymorph F1 that stands for the most weight at 300 K, 99%. Its indices are those of the surface energies.

The adsorption energy is E = E_both − E_slab − E_molecule, which is negative where the molecule binds. It bears on how the crystal takes to air, and on its use as a sensor or a catalyst.

The face is (−3 1 1), on its best cut. It is the upper side of the (3 1 −1) slab, whose other side differs and isn't searched. It is in a slab of 40 atoms whose surface cell is 7.34 by 7.72 Å at 73.0°, with one molecule in it. The sites are searched in PET-MAD, an open machine-learned potential trained on r²SCAN, with the D3 dispersion correction added. In each try the molecule is turned at random, lowered at a random place until it touches, and relaxed together with 16 of the slab's atoms. Those over 4 Å under the top are held. Water is also started split, as OH and H. A molecule counts as split if its own bonds have changed. After each try the molecule is taken away and the face relaxed again. If that lies over 0.05 eV under the clean face, the molecule has also set off a change of the face, and E_slab is the changed face's energy. A try doesn't count if it gains over 6 eV, if it only swaps an H with the slab, or if the molecule or a piece of it ends over 4.5 Å from the slab.

### The search

PET-MAD returned −231.3654 eV for the clean slab, and the following for the molecules alone.

| Molecule | Energy (eV) | Bonds (Å) |
| --- | --- | --- |
| H₂O | −15.3019 | O–H 0.96, O–H 0.96 |
| CO₂ | −24.7570 | C–O 1.16, C–O 1.16 |
| CO | −16.0395 | O–C 1.13 |
| NH₃ | −20.7768 | N–H 1.01, N–H 1.01, N–H 1.01 |

#### H₂O

The contacts are the shortest distance from each of the molecule's elements to the slab, and name the molecule's atom first. The height is its mean above the face's outermost atom.

| Started | Ended | Energy (eV) | E_slab (eV) | Adsorption energy (eV) | Its bonds (Å) | Closest contacts (Å) | Height (Å) | Face's largest move (Å) | Counts |
| --- | --- | --- | --- | --- | --- | --- | --- | --- | --- |
| split | split | −248.0253 | −231.3654 | −1.358 | O–H 0.96 | H–O 0.96, O–Pb 2.26 | 1.15 | 0.77 | yes |
| split | split | −247.9181 | −231.3654 | −1.251 | O–H 0.96 | H–O 0.96, O–Pb 2.22 | 0.74 | 0.78 | yes |
| split | split | −247.9135 | −231.3654 | −1.246 | O–H 0.96 | H–O 0.96, O–Pb 2.22 | 0.76 | 0.81 | yes |
| whole | whole | −247.5638 | −231.3654 | −0.897 | O–H 0.96, O–H 1.05 | H–O 1.47, O–O 2.50 | 1.65 | 0.11 | yes |
| split | whole | −247.5609 | −231.3654 | −0.894 | O–H 0.96, O–H 1.04 | H–O 1.49, O–O 2.51 | 1.69 | 0.15 | yes |
| whole | whole | −247.5580 | −231.3654 | −0.891 | O–H 0.96, O–H 1.04 | H–O 1.49, O–O 2.51 | 1.73 | 0.13 | yes |
| whole | whole | −247.5347 | −231.3654 | −0.867 | O–H 0.96, O–H 1.04 | H–O 1.48, O–O 2.48 | 1.52 | 0.11 | yes |
| split | whole | −247.5342 | −231.3654 | −0.867 | O–H 0.96, O–H 1.04 | H–O 1.48, O–O 2.48 | 1.54 | 0.11 | yes |
| whole | whole | −247.5340 | −231.3654 | −0.867 | O–H 0.96, O–H 1.04 | H–O 1.47, O–O 2.48 | 1.51 | 0.13 | yes |
| split | whole | −247.5336 | −231.3654 | −0.866 | O–H 0.96, O–H 1.04 | H–O 1.47, O–O 2.48 | 1.56 | 0.11 | yes |
| whole | whole | −247.4449 | −231.3654 | −0.778 | O–H 0.96, O–H 1.03 | H–O 1.54, O–O 2.50 | 2.04 | 0.42 | yes |
| whole | whole | −247.4411 | −231.3654 | −0.774 | O–H 0.96, O–H 1.03 | H–O 1.53, O–O 2.49 | 2.03 | 0.47 | yes |
| whole | whole | −247.4393 | −231.3654 | −0.772 | O–H 0.96, O–H 1.02 | H–O 1.58, O–O 2.53 | 2.04 | 0.43 | yes |
| whole | whole | −247.3863 | −231.3654 | −0.719 | O–H 0.96, O–H 1.04 | H–O 1.48, O–O 2.49 | 1.68 | 0.57 | yes |
| whole | whole | −247.3857 | −231.3654 | −0.718 | O–H 0.96, O–H 1.04 | H–O 1.49, O–O 2.49 | 1.68 | 0.57 | yes |
| whole | whole | −247.3783 | −231.3654 | −0.711 | O–H 0.96, O–H 1.02 | H–O 1.58, O–O 2.54 | 2.23 | 0.41 | yes |
| whole | whole | −247.3739 | −231.3654 | −0.707 | O–H 0.96, O–H 1.02 | H–O 1.58, O–O 2.54 | 2.23 | 0.42 | yes |
| whole | whole | −247.3689 | −231.3654 | −0.702 | O–H 0.96, O–H 1.01 | H–O 1.61, O–O 2.57 | 2.33 | 0.30 | yes |
| split | whole | −247.3595 | −231.3654 | −0.692 | O–H 0.96, O–H 1.01 | H–O 1.61, O–O 2.59 | 1.71 | 0.15 | yes |
| split | split | −247.3514 | −231.3654 | −0.684 | O–H 0.96 | H–O 0.96, O–Pb 2.30 | 1.20 | 1.42 | yes |
| split | split | −247.1984 | −231.3654 | −0.531 | O–H 0.96 | H–O 0.97, O–Sr 2.52 | 1.14 | 0.56 | yes |
| split | split | −247.1884 | −231.3654 | −0.521 | O–H 0.96 | H–O 0.97, O–Sr 2.53 | 0.55 | 0.61 | yes |
| whole | whole | −247.1288 | −231.3654 | −0.462 | O–H 0.96, O–H 0.96 | O–Ba 2.93, H–Ba 3.44 | 2.60 | 0.05 | yes |
| whole | whole | −247.1086 | −231.3654 | −0.441 | O–H 0.96, O–H 0.96 | O–Ba 2.99, H–Ba 3.59 | 2.81 | 0.07 | yes |
| split | split | −246.6647 | −231.3654 | 0.003 | O–H 0.97 | H–O 0.98, O–Pb 2.43 | 1.07 | 0.61 | yes, though still falling |
| split | split | −245.0457 | −231.3654 | 1.622 | O–H 0.96 | H–Pb 1.78, O–Pb 2.17 | 0.91 | 1.68 | yes |
| split | split | −244.0693 | −231.3654 | 2.598 | H–H 0.75 | O–O 1.53, H–Sr 2.84 | 1.82 | 0.78 | yes |
| split | split | −243.1264 | −231.3654 | 3.541 | O–H 0.97 | O–Sr 2.64, H–Sr 2.69 | 2.22 | 0.89 | yes, though still falling |

#### CO₂

| Started | Ended | Energy (eV) | E_slab (eV) | Adsorption energy (eV) | Its bonds (Å) | Closest contacts (Å) | Height (Å) | Face's largest move (Å) | Counts |
| --- | --- | --- | --- | --- | --- | --- | --- | --- | --- |
| whole | whole | −257.4322 | −231.3654 | −1.310 | C–O 1.24, C–O 1.24 | C–O 1.44, O–O 2.24 | 1.45 | 0.58 | yes |
| whole | whole | −257.4295 | −231.3654 | −1.307 | C–O 1.24, C–O 1.24 | C–O 1.44, O–O 2.24 | 1.42 | 0.48 | yes |
| whole | whole | −256.8024 | −231.3654 | −0.680 | C–O 1.17, C–O 1.17 | C–O 2.36, O–Sr 2.75 | 2.08 | 0.17 | yes, though still falling |
| whole | whole | −256.6920 | −231.3654 | −0.570 | C–O 1.16, C–O 1.16 | O–Sr 2.91, C–O 3.01 | 2.02 | 0.19 | yes |
| whole | whole | −256.6875 | −231.3654 | −0.565 | C–O 1.16, C–O 1.16 | O–Sr 2.84, C–O 3.17 | 2.12 | 0.13 | yes |
| whole | whole | −256.6766 | −231.3654 | −0.554 | C–O 1.16, C–O 1.16 | C–O 2.66, O–O 2.93 | 2.49 | 0.05 | yes |
| whole | whole | −256.6753 | −231.3654 | −0.553 | C–O 1.16, C–O 1.16 | C–O 2.85, O–Sr 2.86 | 2.33 | 0.06 | yes |
| whole | whole | −256.6714 | −231.3654 | −0.549 | C–O 1.16, C–O 1.16 | O–Sr 2.83, C–O 2.88 | 2.39 | 0.13 | yes |
| whole | whole | −256.6686 | −231.3654 | −0.546 | C–O 1.16, C–O 1.16 | C–O 2.77, O–Sr 2.84 | 2.43 | 0.07 | yes |
| whole | whole | −256.6322 | −231.3654 | −0.510 | C–O 1.16, C–O 1.17 | C–O 2.73, O–O 2.97 | 2.76 | 0.13 | yes |
| whole | whole | −256.5635 | −231.3654 | −0.441 | C–O 1.16, C–O 1.17 | O–Ba 3.22, C–Ba 4.15 | 3.49 | 0.13 | yes |
| whole | whole | −256.5463 | −231.3654 | −0.424 | C–O 1.16, C–O 1.16 | C–O 2.74, O–O 2.93 | 2.76 | 0.09 | yes |
| whole | whole | −256.5131 | −231.3654 | −0.391 | C–O 1.16, C–O 1.17 | O–Ba 3.14, C–Ba 4.07 | 3.68 | 0.11 | yes |
| whole | whole | −256.5115 | −231.3654 | −0.389 | C–O 1.16, C–O 1.17 | O–Ba 3.59, C–Ba 3.81 | 3.60 | 0.06 | yes |

#### CO

| Started | Ended | Energy (eV) | E_slab (eV) | Adsorption energy (eV) | Its bonds (Å) | Closest contacts (Å) | Height (Å) | Face's largest move (Å) | Counts |
| --- | --- | --- | --- | --- | --- | --- | --- | --- | --- |
| whole | whole | −247.7156 | −231.3654 | −0.311 | O–C 1.13 | C–O 2.78, O–O 3.24 | 2.35 | 0.08 | yes |
| whole | whole | −247.7150 | −231.3654 | −0.310 | O–C 1.13 | C–O 2.78, O–O 3.24 | 2.35 | 0.06 | yes |
| whole | whole | −247.7144 | −231.3654 | −0.310 | O–C 1.13 | C–O 2.66, O–O 3.11 | 2.29 | 0.13 | yes |
| whole | whole | −247.6746 | −231.3654 | −0.270 | O–C 1.13 | C–O 2.93, O–O 3.44 | 2.68 | 0.07 | yes |
| whole | whole | −247.6723 | −231.3654 | −0.267 | O–C 1.13 | C–O 3.07, O–Sr 3.10 | 2.01 | 0.07 | yes |
| whole | whole | −247.6715 | −231.3654 | −0.267 | O–C 1.13 | C–Sr 2.97, O–O 3.93 | 2.83 | 0.05 | yes |
| whole | whole | −247.6446 | −231.3654 | −0.240 | O–C 1.13 | C–O 3.09, O–O 3.57 | 2.36 | 0.06 | yes |
| whole | whole | −247.6294 | −231.3654 | −0.225 | O–C 1.13 | C–Ba 3.35, O–Ba 4.46 | 3.33 | 0.06 | yes |
| whole | whole | −247.6258 | −231.3654 | −0.221 | O–C 1.13 | C–Ba 3.37, O–Pb 4.37 | 3.25 | 0.07 | yes |
| whole | whole | −247.5930 | −231.3654 | −0.188 | O–C 1.13 | C–O 2.91, O–Sr 3.10 | 2.44 | 0.07 | yes |
| whole | whole | −247.5920 | −231.3654 | −0.187 | O–C 1.13 | C–O 2.92, O–Sr 3.08 | 2.45 | 0.05 | yes |
| whole | whole | −247.5568 | −231.3654 | −0.152 | O–C 1.13 | C–O 3.32, O–O 3.65 | 2.54 | 0.13 | yes |
| whole | whole | −247.5406 | −231.3654 | −0.136 | O–C 1.13 | C–O 2.87, O–O 3.19 | 2.96 | 0.16 | yes |
| whole | whole | −247.5076 | −231.3654 | −0.103 | O–C 1.13 | C–Ba 3.82, O–Ba 3.86 | 3.56 | 0.06 | yes |

#### NH₃

| Started | Ended | Energy (eV) | E_slab (eV) | Adsorption energy (eV) | Its bonds (Å) | Closest contacts (Å) | Height (Å) | Face's largest move (Å) | Counts |
| --- | --- | --- | --- | --- | --- | --- | --- | --- | --- |
| whole | whole | −252.7541 | −231.3654 | −0.612 | N–H 1.01, N–H 1.01, N–H 1.02 | H–O 2.26, N–Sr 2.71 | 2.25 | 0.15 | yes |
| whole | whole | −252.7523 | −231.3654 | −0.610 | N–H 1.01, N–H 1.02, N–H 1.02 | H–O 2.23, N–Sr 2.71 | 2.24 | 0.20 | yes |
| whole | whole | −252.7509 | −231.3654 | −0.609 | N–H 1.01, N–H 1.02, N–H 1.02 | H–O 2.37, N–Sr 2.71 | 2.19 | 0.13 | yes |
| whole | whole | −252.7428 | −231.3654 | −0.601 | N–H 1.01, N–H 1.01, N–H 1.02 | H–O 2.13, N–Sr 2.72 | 2.15 | 0.11 | yes |
| whole | whole | −252.7400 | −231.3654 | −0.598 | N–H 1.01, N–H 1.02, N–H 1.03 | H–O 2.19, N–Sr 2.72 | 2.43 | 0.39 | yes, though still falling |
| whole | whole | −252.7114 | −231.3654 | −0.569 | N–H 1.01, N–H 1.01, N–H 1.02 | H–O 2.18, N–Sr 2.76 | 2.29 | 0.08 | yes |
| whole | whole | −252.7035 | −231.3654 | −0.561 | N–H 1.01, N–H 1.01, N–H 1.03 | H–O 1.97, N–O 2.93 | 2.30 | 0.12 | yes |
| whole | whole | −252.6501 | −231.3654 | −0.508 | N–H 1.01, N–H 1.01, N–H 1.01 | N–Sr 2.79, H–Sr 3.18 | 2.24 | 0.08 | yes |
| whole | whole | −252.6145 | −231.3654 | −0.472 | N–H 1.01, N–H 1.01, N–H 1.02 | H–O 2.16, N–Ba 3.01 | 2.77 | 0.09 | yes |
| whole | whole | −252.6082 | −231.3654 | −0.466 | N–H 1.01, N–H 1.01, N–H 1.02 | H–O 2.17, N–Ba 2.99 | 2.74 | 0.15 | yes |
| whole | whole | −252.6048 | −231.3654 | −0.463 | N–H 1.01, N–H 1.01, N–H 1.02 | H–O 2.22, N–Ba 3.00 | 2.74 | 0.13 | yes |
| whole | whole | −252.5904 | −231.3654 | −0.448 | N–H 1.01, N–H 1.01, N–H 1.03 | H–O 2.04, N–O 2.95 | 2.74 | 0.40 | yes |
| whole | whole | −252.5892 | −231.3654 | −0.447 | N–H 1.01, N–H 1.01, N–H 1.03 | H–O 1.92, N–Pb 2.77 | 1.80 | 0.23 | yes |
| whole | whole | −252.4087 | −231.3654 | −0.267 | N–H 1.01, N–H 1.01, N–H 1.02 | H–O 2.07, N–O 3.05 | 2.06 | 0.07 | yes |

For the most strongly bound try, H₂O, split, E = −248.0253 − (−231.3654) − (−15.3019) = −1.358 eV. The whole search took 3 minutes on a machine with 60 CPU cores.

### The check in DFT

These lowest tries are run as they are in r²SCAN+rVV10, with a dipole correction, a 600 eV cutoff and a 2×2×1 mesh. Forces remain, since DFT relaxes nothing here and the held atoms never moved. For the clean slab VASP printed:

```
       N       E                     dE             d eps       ncg     rms          rms(c)
DAV:   1    -0.946496359605E+03   -0.94650E+03   -0.90747E+00  2768   0.167E+01    0.206E+01
DAV:   2    -0.946477439076E+03    0.18921E-01   -0.89473E-01  3320   0.533E+00    0.117E+01
DAV:   3    -0.946469939167E+03    0.74999E-02   -0.45056E-01  3392   0.328E+00    0.163E+00
DAV:   4    -0.946450854934E+03    0.19084E-01   -0.10398E-01  3240   0.170E+00    0.801E-01
DAV:   5    -0.946450399891E+03    0.45504E-03   -0.38096E-02  3488   0.703E-01    0.481E-01
DAV:   6    -0.946450310408E+03    0.89483E-04   -0.30695E-03  3080   0.340E-01    0.352E-01
DAV:   7    -0.946450642378E+03   -0.33197E-03   -0.15721E-03  3136   0.154E-01    0.181E-01
DAV:   8    -0.946450701791E+03   -0.59412E-04   -0.26653E-04  2056   0.123E-01    0.556E-02
DAV:   9    -0.946450808183E+03   -0.10639E-03   -0.90683E-05  1592   0.542E-02    0.345E-02
DAV:  10    -0.946450952043E+03   -0.14386E-03   -0.57615E-05  1432   0.424E-02    0.217E-02
DAV:  11    -0.946451039456E+03   -0.87413E-04   -0.70640E-05  1512   0.402E-02    0.780E-03
DAV:  12    -0.946451118131E+03   -0.78675E-04   -0.39140E-05  1392   0.341E-02    0.432E-03
DAV:  13    -0.946451221211E+03   -0.10308E-03   -0.63532E-05  1512   0.310E-02    0.599E-03
DAV:  14    -0.946451254227E+03   -0.33016E-04   -0.19195E-05  1376   0.301E-02
   1 F= -.94645125E+03 E0= -.94645125E+03  d E =-.133518E-16

  FREE ENERGIE OF THE ION-ELECTRON SYSTEM (eV)
  ---------------------------------------------------
  free  energy   TOTEN  =      -946.45125423 eV

  energy  without entropy=     -946.45125423  energy(sigma->0) =     -946.45125423

 dipolmoment           0.000000      0.000000     -0.655318 electrons x Angstroem
```

With H₂O, split:

```
       N       E                     dE             d eps       ncg     rms          rms(c)
DAV:   1    -0.962859518650E+03   -0.96286E+03   -0.92400E+00  2800   0.167E+01    0.201E+01
DAV:   2    -0.962846013994E+03    0.13505E-01   -0.90677E-01  3528   0.523E+00    0.116E+01
DAV:   3    -0.962842713710E+03    0.33003E-02   -0.44411E-01  3496   0.309E+00    0.171E+00
DAV:   4    -0.962821755466E+03    0.20958E-01   -0.10460E-01  3528   0.163E+00    0.775E-01
DAV:   5    -0.962821740522E+03    0.14944E-04   -0.38190E-02  3544   0.675E-01    0.475E-01
DAV:   6    -0.962821488395E+03    0.25213E-03   -0.30088E-03  3184   0.331E-01    0.376E-01
DAV:   7    -0.962821624870E+03   -0.13648E-03   -0.18344E-03  3160   0.162E-01    0.185E-01
DAV:   8    -0.962821618028E+03    0.68427E-05   -0.22595E-04  2008   0.115E-01
   1 F= -.96282162E+03 E0= -.96282162E+03  d E =-.288905E-23

  FREE ENERGIE OF THE ION-ELECTRON SYSTEM (eV)
  ---------------------------------------------------
  free  energy   TOTEN  =      -962.82161803 eV

  energy  without entropy=     -962.82161803  energy(sigma->0) =     -962.82161803

 dipolmoment           0.000000      0.000000     -0.794804 electrons x Angstroem

 POSITION                                       TOTAL-FORCE (eV/Angst)
 -----------------------------------------------------------------------------------
      4.02465      4.17805     22.58927         0.023109     -0.045414      0.090924
      1.89083      0.44704     21.57348        -0.018305      0.013566      0.033856
      7.33558      5.39881      8.59963         0.013828     -0.072070      0.114628
      0.79816      1.86009      8.29462        -0.020924      0.017600      0.053148
      3.75735      4.45713      8.77803         0.065052      0.024209      0.071257
      5.24837      1.01828      8.97292         0.037200      0.023536      0.107519
      5.31236      6.99757     10.90733        -0.067024      0.040184      0.140192
      6.21298      3.48180     11.03270        -0.003249      0.001146      0.107170
      9.17576      6.16522     11.50022         0.019126      0.012544      0.031750
      3.20936      2.60169     11.92505         0.061864      0.024798      0.309239
      1.05549      1.19210     13.74153        -0.246552      0.239240      0.654645
      4.19471      5.08708     13.75250        -0.001849      0.009654      0.392394
      4.88470      0.31639     14.34285         0.035030      0.009827      0.532577
      8.54568      4.19902     14.72398        -0.001885      0.065763      0.519965
      6.42622      2.82524     16.71661        -0.028981      0.035769      0.289095
      2.22893      6.71426     16.64248         0.127719      0.074780      0.175756
      2.96475      1.86116     17.38405         0.010140     -0.011742      0.077516
      6.69220      5.79348     17.82344         0.011154      0.087452      0.151097
      4.07418      4.59375     19.02739        -0.168433      0.114087      0.318105
      5.35888      0.85415     19.61344         0.142836      0.058986      0.109405
      8.35977      3.49895     19.95231        -0.040049     -0.054893      0.093288
      2.29383      0.05719     20.79037        -0.009290     -0.022729      0.012215
      4.20095      4.17261     21.64339        -0.025551      0.051147      0.091861
      6.09523      3.26949      8.54622        -0.000079      0.000824     -0.047856
      4.07507      4.80320     11.26297        -0.019607      0.003497     -0.199021
      2.07491      6.38889     14.10340         0.043820      0.174183     -0.604823
      5.22810      0.61733     16.99537        -0.012561      0.040399     -0.226460
      3.34400      2.30448     19.81404        -0.033965     -0.055368     -0.154235
      2.17367      6.77500      8.59234         0.026092      0.013600     -0.022722
      5.25198      1.05995     11.51938         0.007766     -0.038690     -0.222401
      3.24482      2.66893     14.44125        -0.053929     -0.210231     -0.750142
      1.41048      4.29178     17.28851        -0.076431     -0.107689     -0.280694
      6.56707      5.75654     20.23234        -0.060859     -0.062568     -0.237318
      2.29829      3.12340      8.50567        -0.006611     -0.005032      0.015590
      7.69063      4.82695     11.19788         0.006702     -0.000288     -0.010920
      5.67294      6.36779     14.06664        -0.008303      0.128212     -0.307139
      1.47830      0.57272     16.99817        -0.133818      0.021521     -0.060736
      6.90884      2.11664     19.76989        -0.087594      0.052506     -0.103122
      5.87980      7.01664      8.60042        -0.026655     -0.012165     -0.037746
      1.58227      1.29545     11.41290         0.006870     -0.054338     -0.201094
      6.91168      2.89700     14.31329         0.339411     -0.342747     -0.482854
      5.09043      4.65114     16.94719         0.030971     -0.157006     -0.295574
      2.94338      5.65817     20.48661         0.143815     -0.086060     -0.248332
 -----------------------------------------------------------------------------------
    total drift:                                0.027534     -0.001085     -0.013910
```

For H₂O alone:

```
  FREE ENERGIE OF THE ION-ELECTRON SYSTEM (eV)
  ---------------------------------------------------
  free  energy   TOTEN  =       -15.06444121 eV

  energy  without entropy=      -15.06444121  energy(sigma->0) =      -15.06444121
```

So E = −962.8216 − (−946.4513) − (−15.0644) = −1.306 eV, against PET-MAD's −1.358. The largest force on the molecule's atoms is 0.11 eV/Å.

With CO₂:

```
       N       E                     dE             d eps       ncg     rms          rms(c)
DAV:   1    -0.973025476573E+03   -0.97303E+03   -0.95640E+00  2816   0.170E+01    0.204E+01
DAV:   2    -0.972972063094E+03    0.53413E-01   -0.91752E-01  3520   0.590E+00    0.117E+01
DAV:   3    -0.972970793977E+03    0.12691E-02   -0.46952E-01  3472   0.329E+00    0.167E+00
DAV:   4    -0.972948953046E+03    0.21841E-01   -0.11299E-01  3544   0.180E+00    0.850E-01
DAV:   5    -0.972949937611E+03   -0.98456E-03   -0.38706E-02  3608   0.673E-01    0.531E-01
DAV:   6    -0.972949475820E+03    0.46179E-03   -0.38426E-03  3344   0.354E-01    0.401E-01
DAV:   7    -0.972949850676E+03   -0.37486E-03   -0.20892E-03  3224   0.167E-01    0.170E-01
DAV:   8    -0.972949845424E+03    0.52516E-05   -0.34424E-04  2208   0.127E-01
   1 F= -.97294985E+03 E0= -.97294985E+03  d E =-.393652-140

  FREE ENERGIE OF THE ION-ELECTRON SYSTEM (eV)
  ---------------------------------------------------
  free  energy   TOTEN  =      -972.94984542 eV

  energy  without entropy=     -972.94984542  energy(sigma->0) =     -972.94984542

 dipolmoment           0.000000      0.000000      0.018573 electrons x Angstroem

 POSITION                                       TOTAL-FORCE (eV/Angst)
 -----------------------------------------------------------------------------------
      8.40689      3.79868     21.32911         0.052265     -0.017170     -0.024907
      7.33558      5.39881      8.59963         0.023105     -0.075409      0.123685
      0.79816      1.86009      8.29462        -0.023864      0.013857      0.052020
      3.75735      4.45713      8.77803         0.064487      0.029898      0.070364
      5.24837      1.01828      8.97292         0.043483      0.022297      0.108110
      5.31236      6.99757     10.90733        -0.064610      0.037594      0.119629
      6.21298      3.48180     11.03270         0.007884      0.014327      0.099384
      9.17576      6.16522     11.50022         0.044687      0.033734      0.193488
      3.20936      2.60169     11.92505         0.027373     -0.001560      0.147492
      1.05549      1.19210     13.74153        -0.375401      0.113106      0.675451
      4.19471      5.08708     13.75250        -0.073638      0.130740      0.378517
      4.88470      0.31639     14.34285         0.217336     -0.069169      0.506513
      8.54568      4.19902     14.72398         0.007573      0.282564      0.423567
      6.41467      2.75153     16.69826        -0.037652     -0.004301      0.259352
      2.29183      6.65366     17.05419         0.120062      0.110436      0.163838
      2.99562      1.98183     17.20730        -0.056745     -0.068215      0.073417
      6.59233      5.77187     17.71124        -0.013526      0.086834      0.026218
      4.11937      4.53462     19.13609        -0.051715     -0.026596      0.151185
      5.16885      0.85202     19.54085         0.205377      0.122327      0.049509
      8.19292      3.45052     19.94600        -0.050464     -0.137386      0.041697
      1.95883      0.20752     19.92063        -0.061332      0.099299     -0.002270
      7.42627      4.27367     21.91710        -0.081668     -0.016152      0.026572
      2.24087      3.61509     21.70472         0.039977      0.041063     -0.024251
      6.09523      3.26949      8.54622        -0.002601      0.000572     -0.051249
      4.07507      4.80320     11.26297        -0.003290     -0.019978     -0.195492
      2.07491      6.38889     14.10340         0.137937      0.131651     -0.563261
      5.16140      0.58221     16.96719         0.026326     -0.002498     -0.191157
      3.19701      2.29246     19.77056        -0.016338      0.046699     -0.033349
      2.17367      6.77500      8.59234         0.030738      0.019794     -0.033439
      5.25198      1.05995     11.51938        -0.027635     -0.008027     -0.225747
      3.24482      2.66893     14.44125         0.034341     -0.208239     -0.686776
      8.55760      4.20547     17.24059        -0.001786     -0.083437     -0.146251
      6.19801      5.97007     20.20124        -0.020264     -0.088862     -0.067591
      2.29829      3.12340      8.50567        -0.003891     -0.004878      0.014649
      7.69063      4.82695     11.19788        -0.028754     -0.030257     -0.022512
      5.67294      6.36779     14.06664        -0.058535      0.055818     -0.259975
      1.54463      0.60836     17.04229        -0.093067      0.050801     -0.093330
      6.68633      2.08786     19.73553        -0.154549      0.048071     -0.084274
      5.87980      7.01664      8.60042        -0.044054     -0.007598     -0.041688
      1.58227      1.29545     11.41290         0.040263     -0.030713     -0.217146
      6.91168      2.89700     14.31329         0.137120     -0.430435     -0.569941
      4.95913      4.55668     17.00057         0.063138     -0.084195     -0.120254
      2.67878      6.18970     19.63675         0.021906     -0.076403     -0.049793
 -----------------------------------------------------------------------------------
    total drift:                                0.024762     -0.004898     -0.013893
```

For CO₂ alone:

```
  FREE ENERGIE OF THE ION-ELECTRON SYSTEM (eV)
  ---------------------------------------------------
  free  energy   TOTEN  =       -25.19075556 eV

  energy  without entropy=      -25.19075556  energy(sigma->0) =      -25.19075556
```

So E = −972.9498 − (−946.4513) − (−25.1908) = −1.308 eV, against PET-MAD's −1.310. The largest force on the molecule's atoms is 0.09 eV/Å.

With H₂O:

```
       N       E                     dE             d eps       ncg     rms          rms(c)
DAV:   1    -0.962469069108E+03   -0.96247E+03   -0.91806E+00  2848   0.166E+01    0.207E+01
DAV:   2    -0.962451745648E+03    0.17323E-01   -0.88784E-01  3416   0.514E+00    0.120E+01
DAV:   3    -0.962444010844E+03    0.77348E-02   -0.43401E-01  3520   0.316E+00    0.180E+00
DAV:   4    -0.962424942435E+03    0.19068E-01   -0.10063E-01  3360   0.162E+00    0.770E-01
DAV:   5    -0.962424891240E+03    0.51195E-04   -0.34139E-02  3632   0.647E-01    0.467E-01
DAV:   6    -0.962424746608E+03    0.14463E-03   -0.27884E-03  3240   0.318E-01    0.367E-01
DAV:   7    -0.962425037297E+03   -0.29069E-03   -0.14019E-03  3184   0.143E-01    0.158E-01
DAV:   8    -0.962425107933E+03   -0.70635E-04   -0.24249E-04  2024   0.113E-01    0.495E-02
DAV:   9    -0.962425217229E+03   -0.10930E-03   -0.91612E-05  1648   0.509E-02    0.309E-02
DAV:  10    -0.962425382081E+03   -0.16485E-03   -0.59655E-05  1472   0.413E-02    0.196E-02
DAV:  11    -0.962425486175E+03   -0.10409E-03   -0.78592E-05  1624   0.394E-02    0.714E-03
DAV:  12    -0.962425587754E+03   -0.10158E-03   -0.45634E-05  1552   0.327E-02    0.474E-03
DAV:  13    -0.962425698326E+03   -0.11057E-03   -0.64009E-05  1616   0.290E-02    0.567E-03
DAV:  14    -0.962425723247E+03   -0.24921E-04   -0.17285E-05  1504   0.265E-02
   1 F= -.96242572E+03 E0= -.96242572E+03  d E =-.101200E-32

  FREE ENERGIE OF THE ION-ELECTRON SYSTEM (eV)
  ---------------------------------------------------
  free  energy   TOTEN  =      -962.42572325 eV

  energy  without entropy=     -962.42572325  energy(sigma->0) =     -962.42572325

 dipolmoment           0.000000      0.000000     -0.641723 electrons x Angstroem

 POSITION                                       TOTAL-FORCE (eV/Angst)
 -----------------------------------------------------------------------------------
      8.39167      4.14387     22.82874         0.008794     -0.049931     -0.022817
      8.35328      3.99416     21.20637         0.011254     -0.078662     -0.088484
      7.33558      5.39881      8.59963         0.017514     -0.072969      0.118489
      0.79816      1.86009      8.29462        -0.019412      0.015701      0.056606
      3.75735      4.45713      8.77803         0.061461      0.022639      0.070797
      5.24837      1.01828      8.97292         0.039222      0.021887      0.105630
      5.31236      6.99757     10.90733        -0.070799      0.042422      0.127475
      6.21298      3.48180     11.03270         0.002132      0.009659      0.097926
      9.17576      6.16522     11.50022         0.030161      0.018400      0.091307
      3.20936      2.60169     11.92505         0.036235      0.007219      0.213887
      1.05549      1.19210     13.74153        -0.278156      0.150581      0.726304
      4.19471      5.08708     13.75250         0.009261      0.060747      0.466984
      4.88470      0.31639     14.34285         0.104577     -0.030601      0.470250
      8.54568      4.19902     14.72398        -0.030357      0.115052      0.415173
      6.40290      2.77743     16.68812        -0.046909      0.043186      0.299244
      2.23724      6.67071     16.74750         0.155910      0.093442      0.193229
      2.94703      1.91381     17.24521        -0.035361     -0.056356      0.121253
      6.59229      5.78262     17.71643        -0.000133      0.099102      0.137419
      4.27629      4.44422     19.36355        -0.072743      0.054204      0.242139
      5.23412      0.87687     19.51870         0.181960      0.089036      0.089919
      8.28876      3.40358     19.85959        -0.051868     -0.056241      0.144833
      2.25417      0.04391     20.36411        -0.016180      0.033584      0.100794
      8.36166      4.65421     22.01730         0.014766      0.117727      0.133035
      6.09523      3.26949      8.54622        -0.002029      0.001216     -0.054144
      4.07507      4.80320     11.26297        -0.012799     -0.010820     -0.199879
      2.07491      6.38889     14.10340         0.074745      0.112147     -0.569507
      5.17080      0.57763     16.94452        -0.000806      0.045189     -0.223454
      3.15562      2.18429     19.71183        -0.013155      0.050245     -0.181248
      2.17367      6.77500      8.59234         0.024894      0.014353     -0.028163
      5.25198      1.05995     11.51938        -0.008332     -0.023111     -0.223662
      3.24482      2.66893     14.44125         0.001214     -0.128492     -0.732893
      8.60293      4.26403     17.26007        -0.050604     -0.125684     -0.241727
      6.53213      5.91813     20.23750        -0.047423     -0.100597     -0.225288
      2.29829      3.12340      8.50567        -0.003622     -0.002711      0.022903
      7.69063      4.82695     11.19788        -0.007462     -0.010152     -0.016614
      5.67294      6.36779     14.06664        -0.068097      0.030919     -0.231566
      1.47507      0.58797     16.95051        -0.126329      0.024406     -0.137501
      6.78483      2.10393     19.69109        -0.156259      0.035590     -0.115333
      5.87980      7.01664      8.60042        -0.034453     -0.010369     -0.040430
      1.58227      1.29545     11.41290         0.033389     -0.042902     -0.219183
      6.91168      2.89700     14.31329         0.184023     -0.317951     -0.607144
      4.97588      4.51932     17.09942         0.121136     -0.110142     -0.166712
      2.94646      6.14574     19.86327         0.040641     -0.080964     -0.119845
 -----------------------------------------------------------------------------------
    total drift:                               -0.002068      0.001968     -0.009250
```

So E = −962.4257 − (−946.4513) − (−15.0644) = −0.910 eV, against PET-MAD's −0.897. The largest force on the molecule's atoms is 0.18 eV/Å.

With NH₃:

```
       N       E                     dE             d eps       ncg     rms          rms(c)
DAV:   1    -0.967314525064E+03   -0.96731E+03   -0.92643E+00  2792   0.166E+01    0.202E+01
DAV:   2    -0.967295964167E+03    0.18561E-01   -0.89253E-01  3432   0.517E+00    0.115E+01
DAV:   3    -0.967292726565E+03    0.32376E-02   -0.43216E-01  3464   0.309E+00    0.165E+00
DAV:   4    -0.967273197460E+03    0.19529E-01   -0.99765E-02  3424   0.161E+00    0.766E-01
DAV:   5    -0.967272914456E+03    0.28300E-03   -0.40213E-02  3544   0.700E-01    0.511E-01
DAV:   6    -0.967272578260E+03    0.33620E-03   -0.32039E-03  3240   0.342E-01    0.364E-01
DAV:   7    -0.967272729769E+03   -0.15151E-03   -0.20878E-03  3112   0.171E-01    0.178E-01
DAV:   8    -0.967272678044E+03    0.51725E-04   -0.27070E-04  2112   0.126E-01    0.656E-02
DAV:   9    -0.967272714346E+03   -0.36302E-04   -0.11046E-04  1768   0.536E-02
   1 F= -.96727271E+03 E0= -.96727271E+03  d E =-.121938E-18

  FREE ENERGIE OF THE ION-ELECTRON SYSTEM (eV)
  ---------------------------------------------------
  free  energy   TOTEN  =      -967.27271435 eV

  energy  without entropy=     -967.27271435  energy(sigma->0) =     -967.27271435

 dipolmoment           0.000000      0.000000     -0.824552 electrons x Angstroem

 POSITION                                       TOTAL-FORCE (eV/Angst)
 -----------------------------------------------------------------------------------
      1.62410      3.14827     21.98558        -0.058982      0.061885     -0.125615
      2.07913      1.70300     22.57603         0.004211     -0.111895     -0.057027
      2.69008      3.06376     23.24649        -0.004873      0.058084      0.049658
      2.41910      2.63628     22.37136        -0.004364      0.010849      0.106721
      7.33558      5.39881      8.59963         0.019689     -0.073138      0.118130
      0.79816      1.86009      8.29462        -0.022095      0.013206      0.056346
      3.75735      4.45713      8.77803         0.062716      0.026782      0.072333
      5.24837      1.01828      8.97292         0.040915      0.021677      0.104215
      5.31236      6.99757     10.90733        -0.071796      0.040389      0.123953
      6.21298      3.48180     11.03270         0.001560      0.015071      0.088600
      9.17576      6.16522     11.50022         0.041875      0.027642      0.141707
      3.20936      2.60169     11.92505         0.028695      0.006120      0.187551
      1.05549      1.19210     13.74153        -0.286653      0.090587      0.742533
      4.19471      5.08708     13.75250        -0.028275      0.077993      0.460141
      4.88470      0.31639     14.34285         0.142554     -0.030006      0.493275
      8.54568      4.19902     14.72398         0.001720      0.166767      0.448107
      6.36936      2.81604     16.66672        -0.041696      0.012454      0.286602
      2.24063      6.67625     16.87643         0.135066      0.090056      0.221732
      2.93022      1.96285     17.23297        -0.026008     -0.042841      0.111436
      6.53508      5.83332     17.66304         0.030412      0.088691      0.162710
      4.19580      4.51174     19.26498        -0.072031      0.061950      0.264407
      5.18815      0.92187     19.53659         0.143901      0.081061      0.103922
      8.14485      3.56686     19.91824        -0.027188     -0.074484      0.155897
      2.17591      0.07658     20.29239        -0.033475      0.033850      0.099474
      6.09523      3.26949      8.54622        -0.002726      0.001260     -0.047661
      4.07507      4.80320     11.26297        -0.006754     -0.017394     -0.203316
      2.07491      6.38889     14.10340         0.054793      0.108424     -0.515744
      5.15498      0.63109     16.96482         0.024785      0.029954     -0.218329
      3.09707      2.27137     19.77229         0.026367     -0.009822     -0.254524
      2.17367      6.77500      8.59234         0.027225      0.016920     -0.030409
      5.25198      1.05995     11.51938        -0.012645     -0.011836     -0.217746
      3.24482      2.66893     14.44125        -0.029835     -0.149453     -0.738724
      8.55736      4.25612     17.27327        -0.080196     -0.113354     -0.281656
      6.46751      5.93178     20.12840        -0.018907     -0.113347     -0.182907
      2.29829      3.12340      8.50567        -0.003076     -0.003077      0.017400
      7.69063      4.82695     11.19788        -0.020647     -0.023652     -0.015349
      5.67294      6.36779     14.06664        -0.024887      0.069405     -0.239974
      1.47851      0.61391     16.98403        -0.119588      0.048301     -0.129329
      6.70185      2.20870     19.73596        -0.095354      0.025292     -0.096217
      5.87980      7.01664      8.60042        -0.034230     -0.009030     -0.042009
      1.58227      1.29545     11.41290         0.042506     -0.036020     -0.217991
      6.91168      2.89700     14.31329         0.155878     -0.280632     -0.681141
      4.92272      4.55707     17.03183         0.104345     -0.119899     -0.212500
      2.86055      6.19152     19.78090         0.037069     -0.064791     -0.108683
 -----------------------------------------------------------------------------------
    total drift:                                0.025711     -0.003677      0.007876
```

For NH₃ alone:

```
  FREE ENERGIE OF THE ION-ELECTRON SYSTEM (eV)
  ---------------------------------------------------
  free  energy   TOTEN  =       -20.19720939 eV

  energy  without entropy=      -20.19720939  energy(sigma->0) =      -20.19720939
```

So E = −967.2727 − (−946.4513) − (−20.1972) = −0.624 eV, against PET-MAD's −0.612. The largest force on the molecule's atoms is 0.15 eV/Å.

### Result

| Molecule | PET-MAD (eV) | DFT at that geometry, where checked (eV) | Closest contacts (Å) |
| --- | --- | --- | --- |
| H₂O, split | −1.36 | −1.31 | H–O 0.96, O–Pb 2.26 |
| CO₂ | −1.31 | −1.31 | C–O 1.44, O–O 2.24 |
| H₂O | −0.90 | −0.91 | H–O 1.47, O–O 2.50 |
| NH₃ | −0.61 | −0.62 | H–O 2.26, N–Sr 2.71 |
| CO | −0.31 |  | C–O 2.78, O–O 3.24 |

DFT differs from PET-MAD by +0.05, 0.00, −0.01 and −0.01 eV. The largest in size, 0.05 eV, is taken as PET-MAD's error bar for the molecules that were checked.

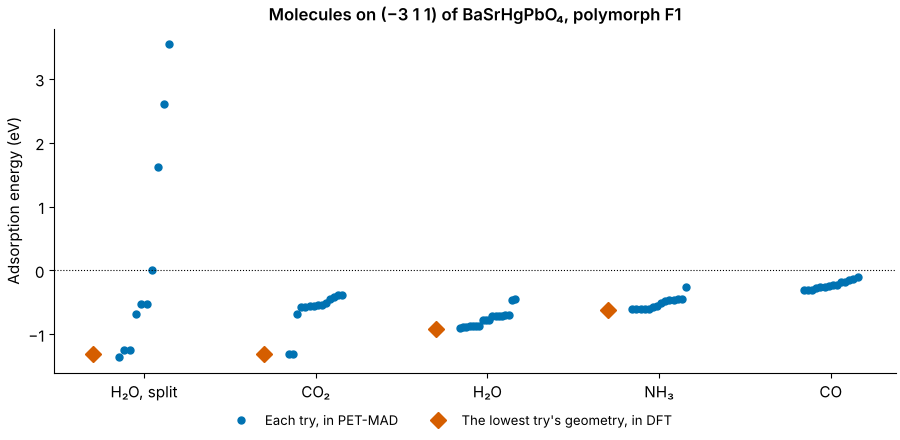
The adsorption energy at the end of each try that counts. Below zero the molecule is bound.

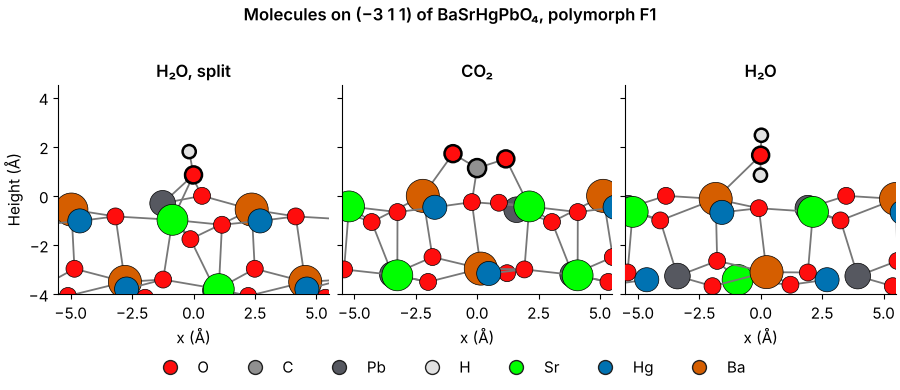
The geometries of the most strongly bound molecules in PET-MAD, seen along y, with a slice of the slab 7.2 Å deep. The molecule's atoms have heavy outlines and are drawn in front, and heights are from the face's outermost atom, which can lie outside the slice.

### Limits

These are static energies at 0 K for one molecule in each cell, with no zero-point energy or entropy. No barrier to splitting was calculated, and a search from random starts can miss the lowest site. Molecules with a spin, such as O₂, were left out, as PET-MAD has none. Spin–orbit coupling is left out, though it is strong in Hg and Pb.
